# Simulated properties of Be2VBr8, polymorph S69 (part 1 of 2)

The nominal charges in Be2VBr8 are Be +2, V +4 and Br -1. A structure search gave the polymorphs and their orderings their names. “The learned potential” is the interatomic potential of that search. PET-MAD and PET-OMat are open learned potentials, and are named wherever they're used. Our DFT code, like VASP, is a plane-wave DFT code. These logs supplement a report on the compound, whose other calculations supply the inputs that aren't derived here.

S69, an ordered state, as relaxed in r²SCAN+rVV10 with no U, in fractional coordinates:
C2; a 11.942, b 5.543, c 11.045, α 90.0, β 117.5, γ 90.0
Be 2b 0.000 0.491 0.500
Be 2b 0.000 0.990 0.500
V 2a 0.000 0.512 0.000
Br 4c 0.126 0.279 0.943
Br 4c 0.379 0.244 0.814
Br 4c 0.116 0.740 0.664
Br 4c 0.889 0.240 0.555
Be has 4 Br at 2.19 Å; V has 4 Br at 2.28 Å.
By those neighbours, the Be polyhedra share edges with one another and form chains; no two V share an anion. All the bonds between cations and anions together form isolated groups and chains.

A calculation below may use another cell or other axes, or relax the structure again.

## Magnetism of Be2VBr8, polymorph S69

The report has this polymorph's magnetic study, which fixed its Hubbard U as follows.

Our DFT code, linear response in r²SCAN+U, polymorph S69, in a first state, with U in = V 4.0 eV, cell repeated 2×1×1
Crystal: 22 atoms, lattice volume = 648.373 Å³
V (atom 2 and its equivalents): n₀ = 3.4237, χ₀ = -0.6572 eV⁻¹, χ = -0.1618 eV⁻¹, U = 4.658 eV

Our DFT code, linear response in r²SCAN+U, polymorph S69, in the lowest state of that study, with U in = V 4.66 eV, cell repeated 2×1×1
Crystal: 22 atoms, lattice volume = 648.373 Å³
V (atom 2 and its equivalents): n₀ = 3.4005, χ₀ = -0.6381 eV⁻¹, χ = -0.1608 eV⁻¹, U = 4.654 eV

U by element, polymorph S69. The U used comes from the state before the last search, as the mean over that element's sites, and the last column is how far it moves when recalculated in that search's lowest state
element  U used (eV)  from             change (eV)
V        4.66         linear response  -0.01

## Vibrations at the zone centre, in DFT: polymorph S69 of Be2VBr8

### The relaxed cell

A calculation with spin can converge on a state that isn't the lowest. With a U, here 4.66 eV on V, several fillings of a partly filled shell can each be self-consistent too. So a single point in r²SCAN+rVV10+U came before the relaxation, on a coarse k-mesh and with scf.lower_state_search set to standard. At that setting our DFT code can try other magnetic orders of the same cell and keep a lower one. It doesn't always try any, and no setting proves that a state is the lowest.

That run ended at an energy of -25442.0936 eV, with a net moment of 1.00 μB in its cell. The relaxed cell has a net moment of 1.00 μB, with only one atom with 0.3 μB or more (1.44 μB on V). The sizes of its atoms' moments differ from the single point's by up to 0.12 μB. The table has each atom that was given a starting moment or ended either run with at least 0.3 μB. These moments needn't add up to the cell's.

| Atom | Start (μB) | After the single point (μB) | Relaxed (μB) |
|---|---:|---:|---:|
| V1 | 0.97 | 1.32 | 1.44 |

Frequencies are curvatures of the energy at its minimum, and a low one moves a lot with a small error in the structure. So the cell and the atoms were relaxed again with the settings that give the forces: r²SCAN+rVV10 with a Hubbard U of 4.66 eV on V in our DFT code, with projector-augmented waves up to 500 eV and a mesh of 6×5×3 k-points through Γ. All the runs here are without spin–orbit coupling. Our DFT code's steps follow, between which the energy can also shift slightly as the basis follows the cell. The aim was forces under 0.004 eV/Å and stresses under 0.01 GPa.

| Step | Energy above the lowest (meV/atom) | Largest force component (eV/Å) | Pressure (GPa) |
| --- | --- | --- | --- |
| 1 | 3.061 | 0.3849 | 0.585 |
| 2 | 0.042 | 0.0193 | 0.046 |
| 3 | 0.019 | 0.0078 | -0.003 |
| 4 | 0.010 | 0.0046 | -0.008 |
| 5 | 0.000 | 0.0021 | 0.000 |
| 6 | 0.010 | 0.0021 | -0.001 |

The volume went from 29.472 to 29.399 Å³ per atom. The total energy at rest is -2312.9206 eV per atom, which compares only with runs of the same build and settings and the same U. The space group is C2 and the point group 2. The gap on this mesh is 1.33 eV. The primitive cell that it returned, averaged over that symmetry, has these vectors, as rows in Å. They fix the Cartesian axes x, y and z of every tensor below:

```
 0.0000  -5.5226   0.0000
-5.9685   2.7613   0.0128
-0.8479   2.7613  -9.8091
```

The conventional cell, to whose axes a, b and c the modes' labels refer, is:

```
11.9370   0.0000  -0.0256
 0.0000   5.5226   0.0000
-5.1206   0.0000   9.8219
```

| Atom | Fractional coordinates in the primitive cell | Moment (μB) |
| --- | --- | --- |
| Be1 | 0.50925 0.50000 0.50000 | 0.00 |
| Be2 | 0.00925 0.50000 0.50000 | 0.00 |
| V1 | 0.48834 0.00000 0.00000 | 1.44 |
| Br1 | 0.59540 0.68499 0.05829 | -0.11 |
| Br2 | 0.37605 0.05340 0.19016 | -0.11 |
| Br3 | 0.85212 0.31501 0.94171 | -0.11 |
| Br4 | 0.13249 0.94660 0.80984 | -0.11 |
| Br5 | 0.14228 0.42964 0.33631 | 0.00 |
| Br6 | 0.87019 0.77743 0.44415 | 0.00 |
| Br7 | 0.37633 0.57036 0.66369 | 0.00 |
| Br8 | 0.64861 0.22257 0.55585 | 0.00 |

The spins are collinear and parallel, with 1.0 μB in the cell: only one atom with 0.3 μB or more (1.44 μB on V); the lowest order of the magnetic calculations needs a larger cell.

The U is the same as in the magnetic calculations, where it is calculated by linear response. A U belongs to its program's projectors, so this one is our DFT code's alone.

### Displaced cells and force constants

Each atom that symmetry doesn't relate to an earlier one was moved by 0.015 Å, in as many directions as its site's symmetry needs, and in both senses unless symmetry turns one into the other. That takes 36 cells, where there would be 66 without symmetry. Our DFT code returned these energies in eV (at zero smearing) and forces along x, y and z in eV/Å, with the shifts in Å:

```
at rest; energy -25442.127110
Be1 0.00000 0.00156 0.00000
Be2 0.00000 -0.00150 0.00000
V1 0.00000 0.00010 0.00000
Br1 0.00022 0.00010 0.00021
Br2 0.00061 -0.00056 -0.00068
Br3 -0.00021 0.00010 -0.00021
Br4 -0.00061 -0.00056 0.00068
Br5 0.00056 0.00009 -0.00210
Br6 -0.00071 0.00028 -0.00041
Br7 -0.00056 0.00009 0.00210
Br8 0.00071 0.00028 0.00041

Be1 moved by -0.01361 0.00630 0.00003; energy -25442.126371
Be1 0.08493 -0.05094 0.00205
Be2 0.02461 0.01684 0.00036
V1 -0.00086 0.00093 0.00095
Br1 0.00095 -0.00032 0.00000
Br2 0.00021 -0.00110 -0.00110
Br3 0.00002 0.00018 -0.00053
Br4 -0.00120 -0.00071 0.00017
Br5 -0.00928 0.00282 -0.00220
Br6 -0.03134 -0.00938 0.00640
Br7 -0.01773 0.01586 -0.02066
Br8 -0.05029 0.02583 0.01456

Be1 moved by 0.01361 -0.00630 -0.00003; energy -25442.126328
Be1 -0.08830 0.05771 0.00057
Be2 -0.02466 -0.01984 -0.00031
V1 0.00088 -0.00073 -0.00096
Br1 -0.00052 0.00051 0.00042
Br2 0.00102 0.00000 -0.00029
Br3 -0.00046 0.00001 0.00013
Br4 -0.00004 -0.00040 0.00121
Br5 0.01026 -0.00295 -0.00249
Br6 0.02962 0.00937 -0.00704
Br7 0.01661 -0.01501 0.02400
Br8 0.05560 -0.02868 -0.01526

Be1 moved by -0.00124 0.00405 -0.01439; energy -25442.126349
Be1 0.00972 -0.03568 0.09598
Be2 0.00266 0.01029 0.02854
V1 -0.00058 0.00065 -0.00835
Br1 -0.00047 0.00087 0.00055
Br2 0.00180 -0.00217 0.00268
Br3 -0.00123 -0.00090 0.00007
Br4 0.00045 0.00061 0.00399
Br5 -0.01077 -0.01382 -0.04176
Br6 0.01456 0.01107 -0.01682
Br7 -0.01758 0.02805 -0.05431
Br8 0.00144 0.00103 -0.01057

Be1 moved by 0.00124 -0.00405 0.01439; energy -25442.126355
Be1 -0.00813 0.03420 -0.09353
Be2 -0.00264 -0.01329 -0.02850
V1 0.00057 -0.00043 0.00833
Br1 0.00092 -0.00069 -0.00014
Br2 -0.00056 0.00106 -0.00406
Br3 0.00078 0.00109 -0.00047
Br4 -0.00168 -0.00171 -0.00260
Br5 0.01234 0.01525 0.03857
Br6 -0.01620 -0.01069 0.01583
Br7 0.01509 -0.02464 0.05499
Br8 -0.00048 -0.00016 0.01157

Be2 moved by -0.01361 0.00630 0.00003; energy -25442.126325
Be1 0.02466 0.01990 0.00030
Be2 0.08882 -0.05781 -0.00117
V1 -0.00070 -0.00091 0.00076
Br1 0.00033 0.00000 0.00007
Br2 0.00022 -0.00036 -0.00120
Br3 0.00036 0.00052 -0.00027
Br4 -0.00079 0.00003 0.00039
Br5 -0.01656 0.01522 -0.02409
Br6 -0.05608 0.02958 0.01555
Br7 -0.01034 0.00278 0.00244
Br8 -0.02995 -0.00894 0.00723

Be2 moved by 0.01361 -0.00630 -0.00003; energy -25442.126367
Be1 -0.02461 -0.01678 -0.00034
Be2 -0.08543 0.05115 -0.00146
V1 0.00068 0.00108 -0.00075
Br1 0.00012 0.00018 0.00032
Br2 0.00101 -0.00073 -0.00019
Br3 -0.00080 -0.00033 -0.00014
Br4 -0.00043 -0.00111 0.00102
Br5 0.01768 -0.01570 0.02074
Br6 0.05076 -0.02559 -0.01485
Br7 0.00935 -0.00227 0.00224
Br8 0.03167 0.01008 -0.00659

Be2 moved by -0.00124 0.00405 -0.01439; energy -25442.126356
Be1 0.00266 0.01335 0.02850
Be2 0.00755 -0.03424 0.09343
V1 -0.00072 -0.00053 -0.00811
Br1 -0.00076 0.00102 0.00055
Br2 0.00161 -0.00201 0.00259
Br3 -0.00090 -0.00062 0.00017
Br4 0.00053 0.00139 0.00409
Br5 -0.01469 0.02423 -0.05496
Br6 0.00048 0.00083 -0.01171
Br7 -0.01204 -0.01469 -0.03851
Br8 0.01629 0.01127 -0.01603

Be2 moved by 0.00124 -0.00405 0.01439; energy -25442.126350
Be1 -0.00268 -0.01023 -0.02854
Be2 -0.00914 0.03584 -0.09588
V1 0.00073 0.00072 0.00813
Br1 0.00121 -0.00083 -0.00014
Br2 -0.00040 0.00092 -0.00398
Br3 0.00044 0.00081 -0.00059
Br4 -0.00175 -0.00249 -0.00271
Br5 0.01720 -0.02728 0.05427
Br6 -0.00143 -0.00058 0.01072
Br7 0.01047 0.01363 0.04170
Br8 -0.01465 -0.01052 0.01703

V1 moved by -0.01361 0.00630 0.00003; energy -25442.125452
Be1 -0.00087 0.00237 -0.00049
Be2 -0.00069 -0.00246 -0.00065
V1 0.20351 -0.08301 -0.02368
Br1 -0.11597 0.08207 0.03949
Br2 -0.01657 0.03582 -0.04847
Br3 -0.06430 -0.04255 0.02189
Br4 -0.00370 0.00622 0.01131
Br5 -0.00097 0.00047 -0.00074
Br6 -0.00067 0.00024 -0.00167
Br7 -0.00151 0.00026 0.00331
Br8 0.00175 0.00057 -0.00030

V1 moved by 0.01361 -0.00630 -0.00003; energy -25442.125402
Be1 0.00089 0.00074 0.00044
Be2 0.00070 -0.00053 0.00060
V1 -0.21050 0.09090 0.02821
Br1 0.12441 -0.08800 -0.04219
Br2 0.01804 -0.03617 0.04560
Br3 0.06234 0.04068 -0.02175
Br4 0.00273 -0.00760 -0.01042
Br5 0.00214 -0.00029 -0.00347
Br6 -0.00077 0.00033 0.00085
Br7 0.00035 -0.00006 0.00096
Br8 -0.00034 0.00000 0.00117

V1 moved by -0.00124 0.00405 -0.01439; energy -25442.125090
Be1 0.00090 0.00211 -0.00850
Be2 0.00071 -0.00215 -0.00828
V1 -0.00651 -0.06061 0.26575
Br1 0.00935 -0.00362 -0.01133
Br2 -0.02741 0.08784 -0.13578
Br3 0.04476 0.03138 -0.02421
Br4 -0.01779 -0.05621 -0.09112
Br5 0.00029 0.00044 0.00397
Br6 -0.00297 0.00040 0.00008
Br7 -0.00046 0.00011 0.00809
Br8 -0.00087 0.00030 0.00132

V1 moved by 0.00124 -0.00405 0.01439; energy -25442.125127
Be1 -0.00091 0.00107 0.00845
Be2 -0.00071 -0.00091 0.00823
V1 0.00920 0.05128 -0.26057
Br1 -0.00891 0.00382 0.01184
Br2 0.02622 -0.08243 0.12597
Br3 -0.04656 -0.03185 0.02339
Br4 0.01766 0.05877 0.09605
Br5 0.00087 -0.00024 -0.00818
Br6 0.00150 0.00015 -0.00097
Br7 -0.00069 0.00009 -0.00381
Br8 0.00234 0.00024 -0.00040

Br1 moved by 0.00000 -0.01500 0.00000; energy -25442.126612
Be1 -0.00027 0.00199 0.00096
Be2 -0.00028 -0.00193 0.00089
V1 0.06837 -0.05101 -0.02393
Br1 -0.07042 0.06615 0.02188
Br2 0.00451 -0.00712 0.00038
Br3 -0.00286 -0.00390 0.00140
Br4 0.00040 -0.00396 0.00011
Br5 0.00039 -0.00084 -0.00206
Br6 -0.00078 0.00028 -0.00157
Br7 -0.00045 0.00006 0.00158
Br8 0.00138 0.00027 0.00037

Br1 moved by 0.00000 0.01500 0.00000; energy -25442.126609
Be1 0.00027 0.00112 -0.00095
Be2 0.00028 -0.00106 -0.00088
V1 -0.07107 0.05227 0.02497
Br1 0.07375 -0.06700 -0.02236
Br2 -0.00351 0.00609 -0.00202
Br3 0.00245 0.00394 -0.00178
Br4 -0.00166 0.00291 0.00139
Br5 0.00076 0.00101 -0.00219
Br6 -0.00064 0.00029 0.00077
Br7 -0.00069 0.00013 0.00261
Br8 0.00004 0.00029 0.00046

Br1 moved by -0.01361 0.00630 0.00003; energy -25442.125881
Be1 0.00061 0.00086 -0.00124
Be2 0.00047 -0.00079 -0.00118
V1 -0.12497 0.08619 0.04595
Br1 0.13749 -0.09647 -0.04000
Br2 -0.00658 0.00487 -0.00314
Br3 -0.00539 0.00397 -0.00145
Br4 -0.00072 0.00036 -0.00124
Br5 0.00108 -0.00001 -0.00148
Br6 -0.00079 0.00050 0.00065
Br7 -0.00083 0.00029 0.00243
Br8 -0.00038 0.00024 0.00070

Br1 moved by 0.01361 -0.00630 -0.00003; energy -25442.125936
Be1 -0.00059 0.00227 0.00124
Be2 -0.00045 -0.00221 0.00118
V1 0.11715 -0.08019 -0.04247
Br1 -0.12900 0.09041 0.03730
Br2 0.00777 -0.00543 0.00108
Br3 0.00456 -0.00419 0.00107
Br4 -0.00037 -0.00112 0.00284
Br5 0.00008 0.00016 -0.00274
Br6 -0.00065 0.00007 -0.00143
Br7 -0.00030 -0.00009 0.00179
Br8 0.00179 0.00032 0.00014

Br1 moved by -0.00124 0.00405 -0.01439; energy -25442.126980
Be1 -0.00017 0.00128 0.00000
Be2 0.00002 -0.00130 0.00006
V1 0.00628 -0.00226 -0.01105
Br1 -0.00224 -0.00242 0.01747
Br2 -0.00493 0.00364 -0.00019
Br3 -0.00065 -0.00019 -0.00087
Br4 0.00243 -0.00069 0.00018
Br5 0.00067 0.00110 -0.00339
Br6 -0.00133 0.00031 -0.00353
Br7 -0.00086 0.00012 0.00069
Br8 0.00077 0.00041 0.00062

Br1 moved by 0.00124 -0.00405 0.01439; energy -25442.126987
Be1 0.00017 0.00185 -0.00001
Be2 -0.00001 -0.00171 -0.00006
V1 -0.00549 0.00202 0.01068
Br1 0.00194 0.00301 -0.01661
Br2 0.00609 -0.00462 -0.00121
Br3 0.00027 0.00026 0.00047
Br4 -0.00372 -0.00042 0.00125
Br5 0.00048 -0.00087 -0.00087
Br6 -0.00013 0.00025 0.00255
Br7 -0.00026 0.00006 0.00360
Br8 0.00066 0.00016 0.00021

Br2 moved by 0.00000 -0.01500 0.00000; energy -25442.126628
Be1 -0.00022 0.00235 -0.00145
Be2 -0.00021 -0.00232 -0.00177
V1 0.01652 -0.05136 0.07428
Br1 0.00301 -0.00661 0.00247
Br2 -0.01909 0.06493 -0.07591
Br3 0.00046 -0.00339 0.00085
Br4 -0.00017 -0.00097 -0.00250
Br5 -0.00021 -0.00192 -0.00098
Br6 -0.00097 -0.00119 0.00032
Br7 -0.00025 0.00014 0.00340
Br8 0.00113 0.00035 0.00127

Br2 moved by 0.00000 0.01500 0.00000; energy -25442.126616
Be1 0.00023 0.00077 0.00141
Be2 0.00022 -0.00069 0.00174
V1 -0.01582 0.05073 -0.07152
Br1 -0.00230 0.00660 -0.00202
Br2 0.01951 -0.06508 0.07165
Br3 -0.00104 0.00347 -0.00118
Br4 -0.00103 0.00004 0.00394
Br5 0.00125 0.00212 -0.00324
Br6 -0.00044 0.00178 -0.00119
Br7 -0.00087 0.00005 0.00083
Br8 0.00029 0.00021 -0.00042

Br2 moved by -0.01361 0.00630 0.00003; energy -25442.126762
Be1 -0.00039 0.00103 0.00168
Be2 -0.00019 -0.00091 0.00175
V1 -0.01723 0.03643 -0.04998
Br1 -0.00634 0.00634 -0.00435
Br2 0.02958 -0.04488 0.05232
Br3 -0.00031 0.00057 0.00252
Br4 -0.00162 -0.00069 0.00045
Br5 -0.00279 0.00073 -0.00337
Br6 -0.00052 0.00094 -0.00049
Br7 -0.00065 0.00017 0.00063
Br8 0.00047 0.00027 -0.00118

Br2 moved by 0.01361 -0.00630 -0.00003; energy -25442.126786
Be1 0.00040 0.00208 -0.00171
Be2 0.00020 -0.00207 -0.00178
V1 0.01693 -0.03668 0.05113
Br1 0.00690 -0.00647 0.00492
Br2 -0.02811 0.04446 -0.05495
Br3 -0.00027 -0.00041 -0.00293
Br4 0.00040 -0.00032 0.00099
Br5 0.00398 -0.00050 -0.00091
Br6 -0.00090 -0.00039 -0.00034
Br7 -0.00048 0.00002 0.00358
Br8 0.00095 0.00029 0.00200

Br2 moved by -0.00124 0.00405 -0.01439; energy -25442.125943
Be1 -0.00048 0.00120 0.00384
Be2 -0.00041 -0.00107 0.00394
V1 -0.02377 0.07865 -0.12801
Br1 -0.00241 0.00313 0.00008
Br2 0.03080 -0.08747 0.13375
Br3 -0.00296 0.00144 -0.00071
Br4 -0.00244 0.00269 0.00036
Br5 0.00144 0.00036 -0.00664
Br6 0.00115 0.00047 -0.00221
Br7 -0.00096 0.00015 -0.00074
Br8 0.00004 0.00044 -0.00366

Br2 moved by 0.00124 -0.00405 0.01439; energy -25442.125883
Be1 0.00045 0.00193 -0.00388
Be2 0.00038 -0.00194 -0.00396
V1 0.02564 -0.08413 0.13617
Br1 0.00344 -0.00343 -0.00001
Br2 -0.03183 0.09254 -0.14301
Br3 0.00222 -0.00152 0.00029
Br4 0.00134 -0.00363 0.00128
Br5 -0.00030 -0.00013 0.00244
Br6 -0.00253 0.00012 0.00133
Br7 -0.00016 0.00005 0.00497
Br8 0.00136 0.00013 0.00438

Br5 moved by 0.00000 -0.01500 0.00000; energy -25442.126464
Be1 -0.00727 -0.02081 -0.02158
Be2 0.00687 -0.02237 0.01930
V1 0.00013 -0.00052 0.00015
Br1 -0.00032 -0.00082 0.00105
Br2 0.00041 -0.00259 -0.00094
Br3 -0.00042 0.00007 -0.00023
Br4 -0.00072 -0.00053 0.00064
Br5 0.00192 0.08601 -0.00042
Br6 -0.00082 -0.02010 -0.00040
Br7 -0.00052 0.00253 0.00231
Br8 0.00074 -0.02088 0.00012

Br5 moved by 0.00000 0.01500 0.00000; energy -25442.126467
Be1 0.00666 0.02284 0.01981
Be2 -0.00748 0.02047 -0.02105
V1 -0.00011 0.00073 -0.00017
Br1 0.00072 0.00101 -0.00058
Br2 0.00093 0.00148 -0.00036
Br3 -0.00003 0.00012 -0.00020
Br4 -0.00051 -0.00058 0.00074
Br5 0.00045 -0.08582 -0.00009
Br6 -0.00092 0.02067 -0.00060
Br7 -0.00052 -0.00235 0.00215
Br8 0.00081 0.02144 0.00036

Br5 moved by -0.01361 0.00630 0.00003; energy -25442.126745
Be1 -0.01048 0.00286 -0.00307
Be2 -0.01647 0.01566 -0.02056
V1 -0.00131 0.00102 -0.00008
Br1 0.00087 0.00030 -0.00013
Br2 -0.00300 -0.00037 0.00045
Br3 -0.00036 -0.00002 -0.00042
Br4 -0.00052 -0.00081 0.00044
Br5 0.03667 -0.03579 0.03028
Br6 -0.00797 0.00898 -0.00510
Br7 0.00100 -0.00094 -0.00796
Br8 0.00157 0.00912 0.00616

Br5 moved by 0.01361 -0.00630 -0.00003; energy -25442.126760
Be1 0.01062 0.00044 0.00340
Be2 0.01651 -0.01796 0.01958
V1 0.00128 -0.00082 0.00004
Br1 -0.00041 -0.00010 0.00054
Br2 0.00416 -0.00080 -0.00171
Br3 -0.00008 0.00021 0.00001
Br4 -0.00070 -0.00028 0.00097
Br5 -0.03575 0.03503 -0.03383
Br6 0.00657 -0.00809 0.00415
Br7 -0.00203 0.00111 0.01224
Br8 -0.00016 -0.00874 -0.00540

Br5 moved by -0.00124 0.00405 -0.01439; energy -25442.126136
Be1 -0.01143 -0.01963 -0.04239
Be2 -0.01577 0.03232 -0.05456
V1 0.00120 0.00011 0.00582
Br1 0.00108 0.00039 -0.00126
Br2 -0.00045 0.00099 -0.00468
Br3 -0.00008 0.00060 -0.00179
Br4 -0.00156 -0.00183 -0.00172
Br5 0.03884 -0.02422 0.12824
Br6 -0.00382 0.00585 0.00046
Br7 -0.01127 -0.00066 -0.02426
Br8 0.00325 0.00608 -0.00386

Br5 moved by 0.00124 -0.00405 0.01439; energy -25442.126102
Be1 0.01093 0.02142 0.04137
Be2 0.01438 -0.03219 0.05115
V1 -0.00120 0.00005 -0.00588
Br1 -0.00069 -0.00024 0.00174
Br2 0.00171 -0.00210 0.00332
Br3 -0.00036 -0.00041 0.00146
Br4 0.00035 0.00076 0.00315
Br5 -0.03564 0.02243 -0.12771
Br6 0.00250 -0.00520 -0.00119
Br7 0.00985 0.00082 0.02784
Br8 -0.00185 -0.00534 0.00474

Br6 moved by 0.00000 -0.01500 0.00000; energy -25442.126469
Be1 -0.01928 -0.01915 0.00680
Be2 0.02129 -0.02352 -0.00738
V1 -0.00019 -0.00021 0.00006
Br1 0.00046 0.00007 0.00019
Br2 0.00064 -0.00201 -0.00090
Br3 -0.00018 0.00007 -0.00033
Br4 -0.00063 -0.00045 0.00054
Br5 0.00071 -0.02029 -0.00202
Br6 -0.00271 0.08520 0.00068
Br7 -0.00052 -0.02107 0.00195
Br8 0.00040 0.00136 0.00041

Br6 moved by 0.00000 0.01500 0.00000; energy -25442.126477
Be1 0.02104 0.02334 -0.00741
Be2 -0.01953 0.01944 0.00678
V1 0.00017 0.00041 -0.00007
Br1 -0.00001 0.00011 0.00020
Br2 0.00055 0.00091 -0.00040
Br3 -0.00027 0.00012 -0.00008
Br4 -0.00058 -0.00064 0.00087
Br5 0.00077 0.02048 -0.00206
Br6 -0.00241 -0.08464 -0.00024
Br7 -0.00042 0.02125 0.00193
Br8 0.00069 -0.00079 0.00048

Br6 moved by -0.01361 0.00630 0.00003; energy -25442.126228
Be1 -0.03304 -0.01342 0.00825
Be2 -0.04879 0.03032 0.01365
V1 0.00060 0.00134 -0.00191
Br1 0.00003 0.00005 -0.00036
Br2 0.00067 -0.00020 0.00111
Br3 -0.00104 -0.00049 0.00013
Br4 -0.00066 -0.00100 0.00026
Br5 -0.00671 0.00856 -0.00445
Br6 0.11369 -0.03413 -0.03161
Br7 0.00028 0.00896 0.00447
Br8 -0.02501 0.00000 0.01045

Br6 moved by 0.01361 -0.00630 -0.00003; energy -25442.126179
Be1 0.03342 0.01726 -0.00851
Be2 0.05260 -0.03661 -0.01521
V1 -0.00063 -0.00108 0.00188
Br1 0.00041 0.00012 0.00075
Br2 0.00056 -0.00089 -0.00242
Br3 0.00061 0.00067 -0.00054
Br4 -0.00057 -0.00011 0.00112
Br5 0.00774 -0.00865 0.00027
Br6 -0.11954 0.03752 0.03274
Br7 -0.00145 -0.00887 -0.00020
Br8 0.02684 0.00064 -0.00987

Br6 moved by -0.00124 0.00405 -0.01439; energy -25442.126825
Be1 0.01319 0.01454 -0.01547
Be2 0.00212 -0.00283 -0.01184
V1 -0.00095 0.00094 0.00057
Br1 0.00070 -0.00102 -0.00317
Br2 0.00087 0.00050 -0.00202
Br3 -0.00001 0.00008 0.00002
Br4 -0.00196 -0.00146 -0.00305
Br5 -0.00492 0.00563 -0.00108
Br6 -0.02371 -0.02247 0.03580
Br7 0.00561 0.00603 -0.00257
Br8 0.00905 0.00005 0.00281

Br6 moved by 0.00124 -0.00405 0.01439; energy -25442.126808
Be1 -0.01285 -0.01117 0.01566
Be2 -0.00245 0.00003 0.01202
V1 0.00097 -0.00064 -0.00061
Br1 -0.00032 0.00119 0.00373
Br2 0.00038 -0.00165 0.00072
Br3 -0.00038 0.00005 -0.00041
Br4 0.00064 0.00034 0.00429
Br5 0.00607 -0.00559 -0.00319
Br6 0.02233 0.02254 -0.03705
Br7 -0.00666 -0.00564 0.00672
Br8 -0.00773 0.00053 -0.00188
```

The force constants are Φ(iα, jβ) = −ΔF(jβ)/Δu(iα), with the forces at rest taken off. In the first cell the force on Be1 changes by -0.09912 eV/Å along its shift, so its spring that way is 0.09912/0.015 = 6.608 eV/Å² from this one sense. The two senses are averaged, and symmetry supplies the other atoms.

An exact Φ is symmetric, and each row sums to zero over the atoms, since moving the whole crystal costs nothing. The raw one is asymmetric by 0.0012 eV/Å² in root mean square and 0.0064 at most, and its sums miss zero by up to 0.00043. Both faults were taken out. That repair, weighted by the masses and applied to a mode's eigenvector, measures the mode's noise, which is taken as no less than the root-mean-square asymmetry divided by the mode's mean mass, weighted by the squared displacements. For the lowest mode its size is 6.36e-05 eV/Å²/amu, which is worth 521.47 × √6.36e-05 = 4.2 cm⁻¹. A mode whose frequency is under its own noise can't be told from zero.

Each site's own block of Φ gives the springs that hold it when all other atoms stand still, and the frequencies at which it would rattle alone:

| Site | Atoms | Principal springs (eV/Å²) | Lone frequencies (cm⁻¹) |
| --- | --- | --- | --- |
| Be1 | 1 | 6.34 6.60 8.63 | 437 446 510 |
| Be2 | 1 | 6.40 6.58 8.65 | 439 446 511 |
| V1 | 1 | 13.81 14.35 19.30 | 271 277 321 |
| Br1 | 2 | 0.92 1.13 11.74 | 56 62 200 |
| Br2 | 2 | 0.89 1.15 11.91 | 55 63 201 |
| Br5 | 2 | 1.86 5.73 9.51 | 80 140 180 |
| Br6 | 2 | 1.92 5.66 9.38 | 81 139 179 |

### The modes

Dividing Φ by the square roots of the two masses gives the dynamical matrix, whose eigenvalues are the squared frequencies. Three are the crystal's rigid translations, which leaves 30 optical modes. The matrix was first split by the point group's representations, so that each mode has a label however close two frequencies lie. By symmetry the optical modes are 14A + 16B, allowed in both Raman and infrared spectra.

For the highest mode the eigenvalue is 1.3154 eV/Å²/amu, and 521.47 × √1.3154 = 598.1 cm⁻¹. These are transverse frequencies, without the field of a long polar wave. The number of atoms that take part is the inverse of the sum of the squares of their shares of the kinetic energy.

| Mode | cm⁻¹ | THz | Symmetry | Allowed in | Atoms taking part | Kinetic energy and motion |
| --- | --- | --- | --- | --- | --- | --- |
| 1 | 28.7 | 0.86 | A | Raman and infrared | 8.8 | Br 94% |
| 2 | 31.9 | 0.96 | B | Raman and infrared | 7.4 | Br 90% |
| 3 | 35.9 | 1.08 | A | Raman and infrared | 8.5 | Br 96% |
| 4 | 44.8 | 1.34 | B | Raman and infrared | 2.9 | Br 99% |
| 5 | 50.7 | 1.52 | B | Raman and infrared | 7.9 | Br 93% |
| 6 | 50.9 | 1.53 | A | Raman and infrared | 7.9 | Br 100% |
| 7 | 54.7 | 1.64 | B | Raman and infrared | 5.0 | Br 97% |
| 8 | 68.2 | 2.04 | A | Raman and infrared | 3.9 | Br 97% |
| 9 | 73.4 | 2.20 | A | Raman and infrared | 3.5 | Br 92% |
| 10 | 75.7 | 2.27 | B | Raman and infrared | 5.0 | Br 82%, V 18% |
| 11 | 78.2 | 2.34 | A | Raman and infrared | 5.0 | Br 92% |
| 12 | 91.8 | 2.75 | B | Raman and infrared | 5.0 | Br 87% |
| 13 | 94.0 | 2.82 | A | Raman and infrared | 4.9 | Br 100% |
| 14 | 105.7 | 3.17 | B | Raman and infrared | 4.2 | Br 98% |
| 15 | 108.2 | 3.24 | B | Raman and infrared | 4.2 | Br 98% |
| 16 | 109.8 | 3.29 | B | Raman and infrared | 4.3 | Br 95% |
| 17 | 111.8 | 3.35 | B | Raman and infrared | 4.3 | Br 95% |
| 18 | 168.0 | 5.04 | A | Raman and infrared | 4.2 | Br 97% |
| 19 | 170.9 | 5.12 | A | Raman and infrared | 4.0 | Br 100% |
| 20 | 202.3 | 6.06 | A | Raman and infrared | 6.6 | Br 100% |
| 21 | 203.6 | 6.11 | A | Raman and infrared | 6.6 | Br 100% |
| 22 | 330.3 | 9.90 | A | Raman and infrared | 2.1 | V 66%, Br 34%; stretches V–Br |
| 23 | 334.3 | 10.02 | B | Raman and infrared | 2.1 | V 67%, Br 33%; stretches V–Br |
| 24 | 373.1 | 11.19 | B | Raman and infrared | 1.9 | V 72%, Br 27%; stretches V–Br |
| 25 | 380.0 | 11.39 | B | Raman and infrared | 2.2 | Be 95%; stretches Be–Br |
| 26 | 381.8 | 11.45 | B | Raman and infrared | 2.2 | Be 95%; stretches Be–Br |
| 27 | 427.3 | 12.81 | A | Raman and infrared | 2.2 | Be 95%; stretches Be–Br |
| 28 | 516.4 | 15.48 | B | Raman and infrared | 2.3 | Be 92%; stretches Be–Br |
| 29 | 529.5 | 15.88 | B | Raman and infrared | 2.4 | Be 92%; stretches Be–Br |
| 30 | 598.1 | 17.93 | A | Raman and infrared | 2.1 | Be 97%; stretches Be–Br |

The eigenvectors of the lowest and highest modes follow, weighted by mass and of unit length, with one partner of any degenerate set:

| Atom | 29 cm⁻¹ (A) | 32 cm⁻¹ (B) | 36 cm⁻¹ (A) | 530 cm⁻¹ (B) | 598 cm⁻¹ (A) |
| --- | --- | --- | --- | --- | --- |
| Be1 | 0.000 -0.090 0.000 | -0.116 0.000 0.018 | 0.000 -0.078 0.000 | 0.113 0.000 0.670 | 0.000 -0.696 0.000 |
| Be2 | 0.000 -0.089 0.000 | -0.117 0.000 0.013 | 0.000 -0.077 0.000 | 0.107 0.000 0.668 | 0.000 0.699 0.000 |
| V1 | 0.000 0.210 0.000 | 0.262 0.000 -0.038 | 0.000 0.161 0.000 | 0.000 0.000 -0.070 | 0.000 0.010 0.000 |
| Br1 | 0.077 0.272 0.226 | 0.421 0.120 -0.059 | -0.078 0.221 -0.268 | -0.007 0.006 0.003 | 0.002 -0.002 0.000 |
| Br2 | 0.204 0.206 -0.094 | 0.176 -0.005 -0.009 | -0.302 0.196 0.078 | 0.006 -0.013 0.024 | 0.001 -0.003 0.001 |
| Br3 | -0.077 0.272 -0.226 | 0.421 -0.120 -0.059 | 0.078 0.221 0.268 | -0.007 -0.006 0.003 | -0.002 -0.002 0.000 |
| Br4 | -0.204 0.206 0.094 | 0.176 0.005 -0.009 | 0.302 0.196 -0.078 | 0.006 0.013 0.024 | -0.001 -0.003 -0.001 |
| Br5 | 0.221 -0.263 -0.077 | -0.304 0.015 0.031 | -0.239 -0.223 0.081 | -0.056 -0.001 -0.179 | 0.026 0.000 0.079 |
| Br6 | 0.076 -0.269 0.210 | -0.359 -0.002 0.047 | -0.078 -0.232 -0.212 | 0.019 0.000 -0.045 | 0.079 0.000 -0.029 |
| Br7 | -0.221 -0.263 0.077 | -0.304 -0.015 0.031 | 0.239 -0.223 -0.081 | -0.056 0.001 -0.179 | -0.026 0.000 -0.079 |
| Br8 | -0.076 -0.269 -0.210 | -0.359 0.002 0.047 | 0.078 -0.232 0.212 | 0.019 0.000 -0.045 | -0.079 0.000 0.029 |

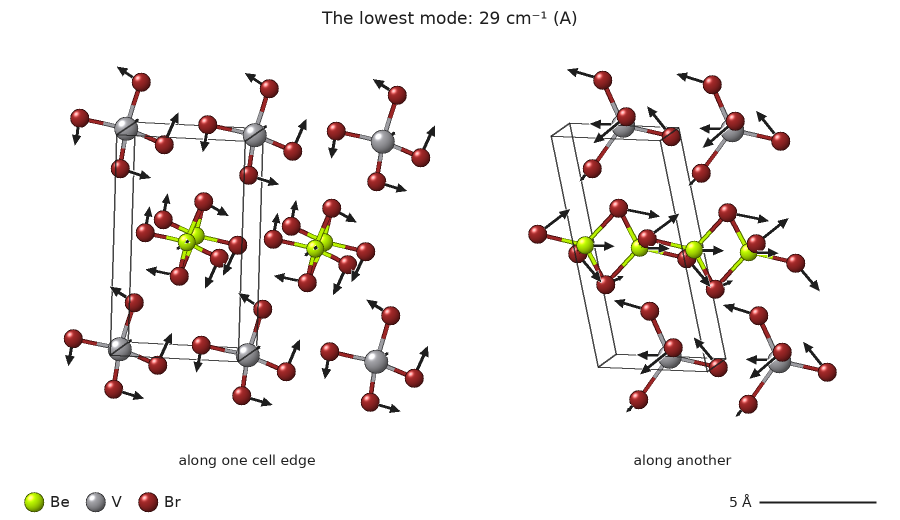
The lowest mode of polymorph S69 of Be2VBr8, at 29 cm⁻¹ (A). Its kinetic energy and motion: Br 94%. The arrows give the atoms' displacements, much enlarged and seen along two edges of the cell. Those under 15% of the largest are left out.

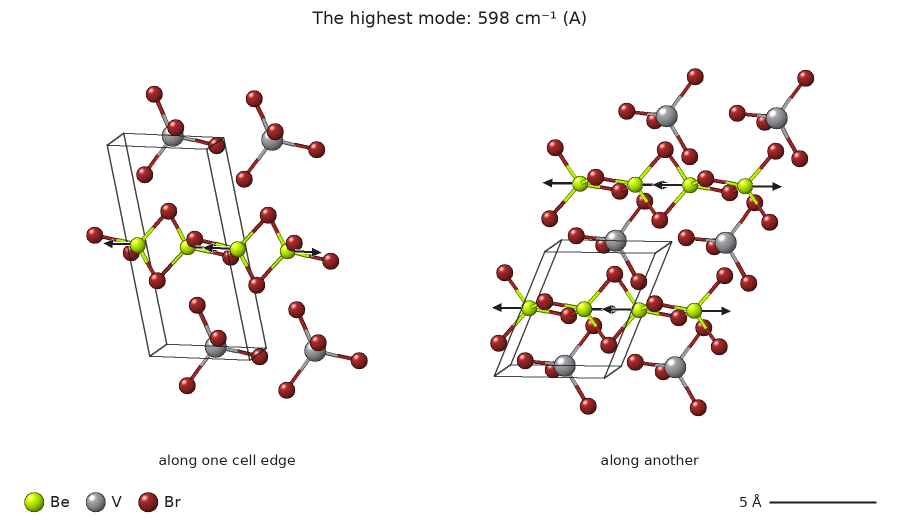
The highest mode of polymorph S69 of Be2VBr8, at 598 cm⁻¹ (A). Its kinetic energy and motion: Be 97%; stretches Be–Br. The arrows give the atoms' displacements, much enlarged and seen along two edges of the cell. Those under 15% of the largest are left out.

### Convergence and error bars

To test the settings, a mode was frozen in, by 0.03 Å for the atom that moves most, in both senses. The table has its normal coordinate Q in Å √amu, and the returned forces projected on it, in eV/(Å √amu). The frequency is 521.47 times the root of (F₋ − F₊)/2Q.

| Mode | k-mesh | Cutoff (eV) | Q | F₊ | F₋ | cm⁻¹ |
| --- | --- | --- | --- | --- | --- | --- |
| 427 cm⁻¹ (A) | 6×5×3 | 500 | 0.13066 | -0.087632 | 0.087633 | 427.05 |
| 427 cm⁻¹ (A) | 9×7×5 | 500 | 0.13066 | -0.087632 | 0.087633 | 427.05 |
| 427 cm⁻¹ (A) | 6×5×3 | 650 | 0.13066 | -0.087693 | 0.087687 | 427.20 |
| 598 cm⁻¹ (A) | 6×5×3 | 500 | 0.12892 | -0.170374 | 0.168870 | 598.16 |
| 598 cm⁻¹ (A) | 9×7×5 | 500 | 0.12892 | -0.170375 | 0.168869 | 598.16 |
| 598 cm⁻¹ (A) | 6×5×3 | 650 | 0.12892 | -0.170413 | 0.168914 | 598.23 |

So the mode at 427 cm⁻¹ (A) moves by 0.00 for the finer mesh, 0.14 for the higher cutoff, 0.21 for freezing the mode in place of single atoms and 0.05 for the noise in the force constants, which add in quadrature to ±0.3 cm⁻¹.

So the mode at 598 cm⁻¹ (A) moves by 0.00 for the finer mesh, 0.07 for the higher cutoff, 0.08 for freezing the mode in place of single atoms and 0.05 for the noise in the force constants, which add in quadrature to ±0.2 cm⁻¹.

The error bars are numerical, and rounded up. They leave out the functional's own error, which is usually the larger, and all effects of temperature.

### Against the learned potential

The search for structures calculated the same modes in its learned interatomic potential, which is neither PET-MAD nor PET-OMat, and returned the frequencies in the last column.

| Place | DFT (cm⁻¹) | Potential (cm⁻¹) |
| --- | --- | --- |
| 1 | 29 | 26 |
| 2 | 32 | 30 |
| 3 | 36 | 32 |
| 4 | 45 | 45 |
| 5 | 51 | 49 |
| 6 | 51 | 50 |
| 7 | 55 | 53 |
| 8 | 68 | 54 |
| 9 | 73 | 80 |
| 10 | 76 | 81 |
| 11 | 78 | 85 |
| 12 | 92 | 92 |
| 13 | 94 | 97 |
| 14 | 106 | 106 |
| 15 | 108 | 108 |
| 16 | 110 | 110 |
| 17 | 112 | 112 |
| 18 | 168 | 171 |
| 19 | 171 | 173 |
| 20 | 202 | 205 |
| 21 | 204 | 233 |
| 22 | 330 | 356 |
| 23 | 334 | 373 |
| 24 | 373 | 392 |
| 25 | 380 | 394 |
| 26 | 382 | 398 |
| 27 | 427 | 445 |
| 28 | 516 | 528 |
| 29 | 530 | 544 |
| 30 | 598 | 620 |

Paired in order of frequency, the learned potential's 30 optical modes differ from DFT's by 13 cm⁻¹ in root mean square, and by 38 at most. Above 100 cm⁻¹ the potential is 2.7% higher at the median. Its lowest is 26 cm⁻¹ and its highest 620. Each method is on its own relaxed cell.

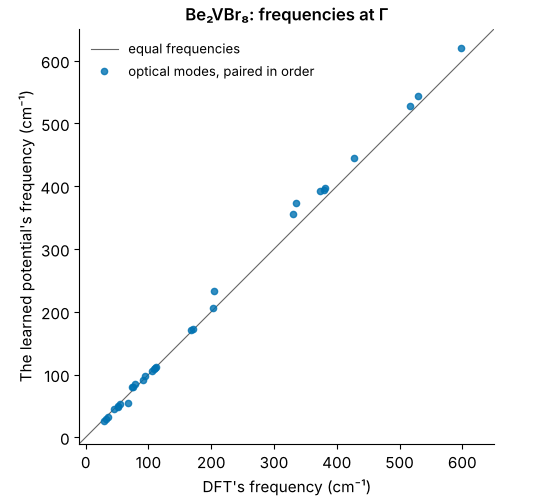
The optical frequencies at Γ of polymorph S69 of Be2VBr8, in the learned potential against DFT, paired in order of frequency and not by symmetry. An imaginary frequency is drawn as negative.

```
Our DFT code, r²SCAN+rVV10+U with spin, the search for a lower electronic state: 11 atoms (C2 at rest), 4×3×2 k-points, 500 eV, 19 s on one NVIDIA GB200 GPU
Our DFT code, r²SCAN+rVV10+U with spin, a relaxation of the cell and the atoms: 11 atoms (C2 at rest), 6×5×3 k-points, 500 eV, 34 s on one NVIDIA GB200 GPU
Our DFT code, r²SCAN+rVV10+U with spin, the forces and stress at rest: 11 atoms (C2 at rest), 6×5×3 k-points, 500 eV, 6 s on one NVIDIA GB200 GPU
Our DFT code, r²SCAN+rVV10+U with spin, the forces of a displaced cell: 11 atoms (C2 at rest), 6×5×3 k-points, 500 eV, 6 s (median of 36 runs) on one NVIDIA GB200 GPU
Our DFT code, r²SCAN+rVV10+U with spin, the forces of a frozen mode: 11 atoms (C2 at rest), 6×5×3 k-points, 500 eV, 6 s (median of 4 runs) on one NVIDIA GB200 GPU
Our DFT code, r²SCAN+rVV10+U with spin, the forces of a frozen mode: 11 atoms (C2 at rest), 9×7×5 k-points, 500 eV, 12 s (median of 4 runs) on one NVIDIA GB200 GPU
Our DFT code, r²SCAN+rVV10+U with spin, the forces of a frozen mode: 11 atoms (C2 at rest), 6×5×3 k-points, 650 eV, 7 s (median of 4 runs) on one NVIDIA GB200 GPU
```

### Limits

Only Γ was calculated, so these modes say nothing of distortions that enlarge the cell. They are harmonic, at 0 K.

## The vibrations under pressure: polymorph S69 of Be2VBr8

The modes are from r²SCAN+rVV10 with a Hubbard U of 4.66 eV on V, in our DFT code. The log of the vibrations tells of the spins and the U.

Pressure shortens bonds and usually raises their frequencies, and a mode that falls instead may point to a coming distortion. The elastic constants and the atoms' shifts under strain, from strained cells, gave the cell and the atoms for a small pressure of each sign. Each of those cells then had its force constants calculated as the relaxed one had, by displacements of 0.015 Å in r²SCAN+rVV10 with a Hubbard U of 4.66 eV on V, in our DFT code.

### The squeezed cell

Its vectors, as rows in Å, are:

```
 0.0000  -5.5110   0.0000
-5.9398   2.7555   0.0114
-0.8461   2.7555  -9.7594
```

It returned this stress in GPa, positive in tension:

```
-0.1278   0.0000   0.0042
 0.0000  -0.1276   0.0000
 0.0042   0.0000  -0.1239
```

So its pressure is +0.1270 GPa from the relaxed cell's -0.0005, at a volume -1.20% from it. The largest force left on an atom is 2.5 meV/Å. Its displaced cells returned these forces in eV/Å, with the shifts in Å:

```
at rest
Be1 0.00000 0.00160 0.00000
Be2 0.00000 -0.00155 0.00000
V1 0.00000 0.00013 0.00000
Br1 -0.00015 0.00015 0.00027
Br2 0.00076 -0.00061 -0.00029
Br3 0.00015 0.00015 -0.00027
Br4 -0.00076 -0.00061 0.00029
Br5 0.00038 0.00006 -0.00251
Br6 -0.00024 0.00032 -0.00054
Br7 -0.00038 0.00006 0.00251
Br8 0.00024 0.00032 0.00054

Be1 moved by -0.01361 0.00631 0.00003
Be1 0.08526 -0.05124 0.00209
Be2 0.02453 0.01684 0.00037
V1 -0.00088 0.00096 0.00097
Br1 0.00059 -0.00028 0.00005
Br2 0.00033 -0.00114 -0.00073
Br3 0.00039 0.00019 -0.00059
Br4 -0.00136 -0.00075 -0.00024
Br5 -0.00939 0.00279 -0.00258
Br6 -0.03092 -0.00950 0.00629
Br7 -0.01752 0.01598 -0.02045
Br8 -0.05103 0.02615 0.01481

Be1 moved by 0.01361 -0.00631 -0.00003
Be1 -0.08866 0.05811 0.00055
Be2 -0.02459 -0.01996 -0.00032
V1 0.00089 -0.00071 -0.00097
Br1 -0.00089 0.00058 0.00048
Br2 0.00119 -0.00007 0.00012
Br3 -0.00010 0.00010 0.00007
Br4 -0.00016 -0.00047 0.00083
Br5 0.01000 -0.00299 -0.00293
Br6 0.03014 0.00955 -0.00719
Br7 0.01678 -0.01520 0.02460
Br8 0.05541 -0.02894 -0.01525

Be1 moved by -0.00125 0.00406 -0.01439
Be1 0.00980 -0.03590 0.09640
Be2 0.00267 0.01028 0.02849
V1 -0.00061 0.00067 -0.00847
Br1 -0.00084 0.00094 0.00060
Br2 0.00196 -0.00220 0.00309
Br3 -0.00087 -0.00091 0.00000
Br4 0.00033 0.00056 0.00362
Br5 -0.01104 -0.01405 -0.04229
Br6 0.01517 0.01121 -0.01692
Br7 -0.01752 0.02833 -0.05418
Br8 0.00095 0.00106 -0.01035

Be1 moved by 0.00125 -0.00406 0.01439
Be1 -0.00819 0.03447 -0.09392
Be2 -0.00265 -0.01340 -0.02845
V1 0.00060 -0.00040 0.00846
Br1 0.00056 -0.00066 -0.00007
Br2 -0.00044 0.00098 -0.00369
Br3 0.00115 0.00119 -0.00052
Br4 -0.00185 -0.00177 -0.00302
Br5 0.01224 0.01542 0.03828
Br6 -0.01586 -0.01076 0.01567
Br7 0.01538 -0.02497 0.05565
Br8 -0.00094 -0.00011 0.01161

Be2 moved by -0.01361 0.00631 0.00003
Be1 0.02459 0.02000 0.00031
Be2 0.08921 -0.05824 -0.00117
V1 -0.00071 -0.00086 0.00076
Br1 -0.00004 0.00008 0.00015
Br2 0.00035 -0.00047 -0.00081
Br3 0.00075 0.00060 -0.00034
Br4 -0.00095 -0.00006 -0.00004
Br5 -0.01672 0.01533 -0.02469
Br6 -0.05591 0.02993 0.01556
Br7 -0.01008 0.00274 0.00288
Br8 -0.03049 -0.00906 0.00738

Be2 moved by 0.01361 -0.00631 -0.00003
Be1 -0.02453 -0.01680 -0.00035
Be2 -0.08580 0.05145 -0.00149
V1 0.00069 0.00110 -0.00076
Br1 -0.00025 0.00021 0.00037
Br2 0.00117 -0.00075 0.00022
Br3 -0.00044 -0.00030 -0.00020
Br4 -0.00056 -0.00115 0.00064
Br5 0.01747 -0.01589 0.02053
Br6 0.05152 -0.02585 -0.01511
Br7 0.00947 -0.00230 0.00263
Br8 0.03127 0.01028 -0.00649

Be2 moved by -0.00125 0.00406 -0.01439
Be1 0.00266 0.01344 0.02844
Be2 0.00760 -0.03453 0.09383
V1 -0.00076 -0.00050 -0.00823
Br1 -0.00112 0.00112 0.00061
Br2 0.00177 -0.00210 0.00301
Br3 -0.00054 -0.00058 0.00010
Br4 0.00040 0.00133 0.00372
Br5 -0.01498 0.02448 -0.05563
Br6 0.00094 0.00085 -0.01175
Br7 -0.01193 -0.01492 -0.03822
Br8 0.01596 0.01141 -0.01588

Be2 moved by 0.00125 -0.00406 0.01439
Be1 -0.00268 -0.01024 -0.02849
Be2 -0.00921 0.03605 -0.09630
V1 0.00077 0.00076 0.00825
Br1 0.00085 -0.00083 -0.00008
Br2 -0.00027 0.00089 -0.00362
Br3 0.00081 0.00087 -0.00064
Br4 -0.00191 -0.00254 -0.00313
Br5 0.01713 -0.02761 0.05414
Br6 -0.00094 -0.00053 0.01049
Br7 0.01072 0.01379 0.04223
Br8 -0.01526 -0.01060 0.01714

V1 moved by -0.01361 0.00631 0.00003
Be1 -0.00087 0.00244 -0.00049
Be2 -0.00069 -0.00254 -0.00067
V1 0.20306 -0.08357 -0.02408
Br1 -0.11650 0.08254 0.03976
Br2 -0.01623 0.03590 -0.04817
Br3 -0.06354 -0.04260 0.02186
Br4 -0.00364 0.00627 0.01114
Br5 -0.00123 0.00042 -0.00112
Br6 -0.00024 0.00028 -0.00183
Br7 -0.00140 0.00025 0.00377
Br8 0.00128 0.00061 -0.00018

V1 moved by 0.01361 -0.00631 -0.00003
Be1 0.00089 0.00077 0.00044
Be2 0.00070 -0.00057 0.00061
V1 -0.21006 0.09152 0.02860
Br1 0.12409 -0.08841 -0.04235
Br2 0.01802 -0.03633 0.04615
Br3 0.06243 0.04081 -0.02184
Br4 0.00236 -0.00775 -0.01111
Br5 0.00203 -0.00031 -0.00392
Br6 -0.00026 0.00036 0.00074
Br7 0.00060 -0.00013 0.00134
Br8 -0.00081 0.00003 0.00133

V1 moved by -0.00125 0.00406 -0.01439
Be1 0.00092 0.00217 -0.00862
Be2 0.00072 -0.00223 -0.00840
V1 -0.00702 -0.06099 0.26596
Br1 0.00897 -0.00352 -0.01114
Br2 -0.02713 0.08821 -0.13553
Br3 0.04548 0.03159 -0.02424
Br4 -0.01779 -0.05650 -0.09145
Br5 0.00006 0.00041 0.00360
Br6 -0.00255 0.00042 -0.00013
Br7 -0.00032 0.00008 0.00855
Br8 -0.00135 0.00036 0.00139

V1 moved by 0.00125 -0.00406 0.01439
Be1 -0.00093 0.00110 0.00857
Be2 -0.00073 -0.00096 0.00834
V1 0.00971 0.05168 -0.26075
Br1 -0.00933 0.00381 0.01176
Br2 0.02625 -0.08285 0.12657
Br3 -0.04648 -0.03198 0.02331
Br4 0.01735 0.05897 0.09551
Br5 0.00072 -0.00028 -0.00864
Br6 0.00202 0.00020 -0.00103
Br7 -0.00046 0.00005 -0.00344
Br8 0.00188 0.00026 -0.00019

Br1 moved by 0.00000 -0.01500 0.00000
Be1 -0.00026 0.00205 0.00100
Be2 -0.00028 -0.00200 0.00091
V1 0.06869 -0.05135 -0.02404
Br1 -0.07094 0.06692 0.02204
Br2 0.00454 -0.00719 0.00071
Br3 -0.00254 -0.00414 0.00134
Br4 0.00023 -0.00396 -0.00023
Br5 0.00020 -0.00098 -0.00248
Br6 -0.00033 0.00032 -0.00174
Br7 -0.00025 0.00004 0.00197
Br8 0.00093 0.00030 0.00052

Br1 moved by 0.00000 0.01500 0.00000
Be1 0.00027 0.00114 -0.00098
Be2 0.00028 -0.00110 -0.00091
V1 -0.07139 0.05249 0.02507
Br1 0.07358 -0.06761 -0.02241
Br2 -0.00328 0.00608 -0.00156
Br3 0.00282 0.00435 -0.00184
Br4 -0.00175 0.00281 0.00095
Br5 0.00058 0.00110 -0.00261
Br6 -0.00014 0.00032 0.00068
Br7 -0.00051 0.00009 0.00303
Br8 -0.00046 0.00033 0.00057

Br1 moved by -0.01361 0.00631 0.00003
Be1 0.00061 0.00088 -0.00127
Be2 0.00047 -0.00083 -0.00120
V1 -0.12504 0.08662 0.04618
Br1 0.13753 -0.09691 -0.04004
Br2 -0.00664 0.00476 -0.00259
Br3 -0.00511 0.00418 -0.00157
Br4 -0.00090 0.00023 -0.00179
Br5 0.00091 -0.00001 -0.00186
Br6 -0.00029 0.00054 0.00049
Br7 -0.00067 0.00026 0.00281
Br8 -0.00087 0.00028 0.00084

Br1 moved by 0.01361 -0.00631 -0.00003
Be1 -0.00059 0.00231 0.00127
Be2 -0.00046 -0.00228 0.00120
V1 0.11722 -0.08066 -0.04266
Br1 -0.12973 0.09098 0.03746
Br2 0.00810 -0.00542 0.00131
Br3 0.00498 -0.00426 0.00106
Br4 -0.00045 -0.00110 0.00259
Br5 -0.00013 0.00009 -0.00319
Br6 -0.00019 0.00010 -0.00152
Br7 -0.00007 -0.00013 0.00223
Br8 0.00132 0.00035 0.00026

Br1 moved by -0.00125 0.00406 -0.01439
Be1 -0.00017 0.00131 -0.00003
Be2 0.00001 -0.00134 0.00004
V1 0.00623 -0.00225 -0.01092
Br1 -0.00246 -0.00254 0.01805
Br2 -0.00471 0.00350 0.00019
Br3 -0.00037 -0.00004 -0.00096
Br4 0.00230 -0.00067 -0.00025
Br5 0.00051 0.00113 -0.00389
Br6 -0.00092 0.00034 -0.00392
Br7 -0.00072 0.00010 0.00093
Br8 0.00029 0.00045 0.00075

Br1 moved by 0.00125 -0.00406 0.01439
Be1 0.00017 0.00190 0.00002
Be2 -0.00001 -0.00178 -0.00005
V1 -0.00547 0.00197 0.01055
Br1 0.00149 0.00329 -0.01704
Br2 0.00613 -0.00462 -0.00083
Br3 0.00067 0.00027 0.00044
Br4 -0.00383 -0.00057 0.00090
Br5 0.00026 -0.00096 -0.00118
Br6 0.00042 0.00028 0.00268
Br7 -0.00002 0.00002 0.00419
Br8 0.00018 0.00019 0.00032

Br2 moved by 0.00000 -0.01500 0.00000
Be1 -0.00022 0.00240 -0.00144
Be2 -0.00023 -0.00238 -0.00179
V1 0.01650 -0.05156 0.07465
Br1 0.00255 -0.00656 0.00245
Br2 -0.01891 0.06550 -0.07575
Br3 0.00092 -0.00329 0.00070
Br4 -0.00031 -0.00114 -0.00291
Br5 -0.00042 -0.00214 -0.00139
Br6 -0.00049 -0.00133 0.00023
Br7 -0.00007 0.00011 0.00382
Br8 0.00067 0.00040 0.00143

Br2 moved by 0.00000 0.01500 0.00000
Be1 0.00023 0.00080 0.00140
Be2 0.00023 -0.00073 0.00175
V1 -0.01585 0.05094 -0.07187
Br1 -0.00253 0.00671 -0.00184
Br2 0.01961 -0.06579 0.07225
Br3 -0.00076 0.00348 -0.00115
Br4 -0.00117 0.00010 0.00356
Br5 0.00109 0.00227 -0.00365
Br6 0.00003 0.00198 -0.00136
Br7 -0.00068 0.00002 0.00123
Br8 -0.00020 0.00024 -0.00032

Br2 moved by -0.01361 0.00631 0.00003
Be1 -0.00041 0.00107 0.00171
Be2 -0.00020 -0.00097 0.00178
V1 -0.01700 0.03657 -0.05008
Br1 -0.00690 0.00634 -0.00418
Br2 0.03021 -0.04523 0.05275
Br3 -0.00008 0.00066 0.00247
Br4 -0.00178 -0.00070 0.00007
Br5 -0.00330 0.00078 -0.00380
Br6 -0.00007 0.00105 -0.00058
Br7 -0.00046 0.00014 0.00102
Br8 -0.00003 0.00031 -0.00117

Br2 moved by 0.01361 -0.00631 -0.00003
Be1 0.00043 0.00211 -0.00173
Be2 0.00021 -0.00213 -0.00181
V1 0.01669 -0.03681 0.05123
Br1 0.00670 -0.00635 0.00488
Br2 -0.02844 0.04471 -0.05458
Br3 0.00024 -0.00039 -0.00300
Br4 0.00028 -0.00042 0.00056
Br5 0.00412 -0.00061 -0.00130
Br6 -0.00041 -0.00043 -0.00051
Br7 -0.00030 -0.00002 0.00402
Br8 0.00049 0.00033 0.00224

Br2 moved by -0.00125 0.00406 -0.01439
Be1 -0.00050 0.00125 0.00387
Be2 -0.00042 -0.00113 0.00397
V1 -0.02363 0.07899 -0.12817
Br1 -0.00264 0.00310 0.00012
Br2 0.03087 -0.08788 0.13479
Br3 -0.00278 0.00142 -0.00075
Br4 -0.00261 0.00273 -0.00001
Br5 0.00127 0.00037 -0.00716
Br6 0.00173 0.00055 -0.00246
Br7 -0.00076 0.00012 -0.00036
Br8 -0.00055 0.00048 -0.00383

Br2 moved by 0.00125 -0.00406 0.01439
Be1 0.00047 0.00197 -0.00390
Be2 0.00040 -0.00200 -0.00400
V1 0.02550 -0.08450 0.13640
Br1 0.00291 -0.00331 0.00005
Br2 -0.03160 0.09290 -0.14324
Br3 0.00280 -0.00139 0.00021
Br4 0.00120 -0.00375 0.00082
Br5 -0.00051 -0.00022 0.00213
Br6 -0.00217 0.00011 0.00130
Br7 0.00000 0.00002 0.00542
Br8 0.00099 0.00017 0.00482

Br5 moved by 0.00000 -0.01500 0.00000
Be1 -0.00735 -0.02090 -0.02184
Be2 0.00695 -0.02255 0.01954
V1 0.00010 -0.00053 0.00016
Br1 -0.00070 -0.00090 0.00114
Br2 0.00056 -0.00282 -0.00055
Br3 -0.00006 0.00012 -0.00029
Br4 -0.00086 -0.00057 0.00024
Br5 0.00177 0.08667 -0.00084
Br6 -0.00034 -0.02010 -0.00053
Br7 -0.00034 0.00247 0.00273
Br8 0.00027 -0.02090 0.00024

Br5 moved by 0.00000 0.01500 0.00000
Be1 0.00674 0.02301 0.02007
Be2 -0.00757 0.02053 -0.02130
V1 -0.00009 0.00080 -0.00018
Br1 0.00037 0.00118 -0.00055
Br2 0.00108 0.00159 0.00003
Br3 0.00034 0.00017 -0.00026
Br4 -0.00065 -0.00066 0.00035
Br5 0.00022 -0.08655 -0.00049
Br6 -0.00045 0.02074 -0.00073
Br7 -0.00033 -0.00235 0.00255
Br8 0.00034 0.02154 0.00049

Br5 moved by -0.01361 0.00631 0.00003
Be1 -0.01039 0.00293 -0.00305
Be2 -0.01647 0.01571 -0.02078
V1 -0.00138 0.00109 -0.00010
Br1 0.00052 0.00042 -0.00005
Br2 -0.00319 -0.00042 0.00089
Br3 -0.00001 0.00004 -0.00053
Br4 -0.00065 -0.00091 0.00005
Br5 0.03720 -0.03616 0.02994
Br6 -0.00783 0.00904 -0.00520
Br7 0.00117 -0.00096 -0.00751
Br8 0.00103 0.00920 0.00633

Br5 moved by 0.01361 -0.00631 -0.00003
Be1 0.01053 0.00045 0.00338
Be2 0.01650 -0.01812 0.01979
V1 0.00133 -0.00085 0.00007
Br1 -0.00080 -0.00011 0.00059
Br2 0.00463 -0.00088 -0.00136
Br3 0.00031 0.00026 0.00000
Br4 -0.00085 -0.00030 0.00056
Br5 -0.03665 0.03533 -0.03430
Br6 0.00739 -0.00809 0.00399
Br7 -0.00182 0.00106 0.01260
Br8 -0.00057 -0.00875 -0.00532

Br5 moved by -0.00125 0.00406 -0.01439
Be1 -0.01148 -0.01973 -0.04250
Be2 -0.01589 0.03251 -0.05485
V1 0.00125 0.00012 0.00586
Br1 0.00074 0.00046 -0.00132
Br2 -0.00035 0.00100 -0.00438
Br3 0.00026 0.00064 -0.00202
Br4 -0.00173 -0.00187 -0.00214
Br5 0.03877 -0.02451 0.12866
Br6 -0.00336 0.00591 0.00026
Br7 -0.01103 -0.00069 -0.02374
Br8 0.00282 0.00615 -0.00383

Br5 moved by 0.00125 -0.00406 0.01439
Be1 0.01098 0.02159 0.04148
Be2 0.01448 -0.03248 0.05141
V1 -0.00127 0.00008 -0.00593
Br1 -0.00108 -0.00020 0.00193
Br2 0.00191 -0.00223 0.00381
Br3 0.00005 -0.00036 0.00158
Br4 0.00024 0.00069 0.00279
Br5 -0.03592 0.02265 -0.12893
Br6 0.00299 -0.00519 -0.00124
Br7 0.00999 0.00078 0.02814
Br8 -0.00237 -0.00533 0.00496

Br6 moved by 0.00000 -0.01500 0.00000
Be1 -0.01953 -0.01923 0.00689
Be2 0.02156 -0.02370 -0.00748
V1 -0.00020 -0.00017 0.00004
Br1 0.00010 0.00015 0.00027
Br2 0.00079 -0.00227 -0.00049
Br3 0.00019 0.00013 -0.00040
Br4 -0.00078 -0.00053 0.00012
Br5 0.00053 -0.02036 -0.00243
Br6 -0.00224 0.08590 0.00058
Br7 -0.00034 -0.02116 0.00236
Br8 -0.00008 0.00123 0.00053

Br6 moved by 0.00000 0.01500 0.00000
Be1 0.02129 0.02350 -0.00750
Be2 -0.01979 0.01952 0.00687
V1 0.00017 0.00043 -0.00006
Br1 -0.00039 0.00014 0.00025
Br2 0.00070 0.00104 0.00000
Br3 0.00010 0.00016 -0.00013
Br4 -0.00073 -0.00069 0.00049
Br5 0.00059 0.02048 -0.00248
Br6 -0.00193 -0.08528 -0.00039
Br7 -0.00024 0.02128 0.00234
Br8 0.00022 -0.00059 0.00061

Br6 moved by -0.01361 0.00631 0.00003
Be1 -0.03308 -0.01348 0.00828
Be2 -0.04909 0.03051 0.01377
V1 0.00059 0.00139 -0.00193
Br1 -0.00034 0.00005 -0.00039
Br2 0.00080 -0.00014 0.00161
Br3 -0.00068 -0.00049 0.00009
Br4 -0.00082 -0.00104 -0.00023
Br5 -0.00724 0.00856 -0.00484
Br6 0.11494 -0.03446 -0.03180
Br7 0.00040 0.00897 0.00493
Br8 -0.02548 0.00011 0.01051

Br6 moved by 0.01361 -0.00631 -0.00003
Be1 0.03346 0.01740 -0.00854
Be2 0.05293 -0.03693 -0.01534
V1 -0.00062 -0.00109 0.00189
Br1 0.00006 0.00023 0.00090
Br2 0.00071 -0.00106 -0.00215
Br3 0.00096 0.00077 -0.00062
Br4 -0.00069 -0.00019 0.00083
Br5 0.00789 -0.00872 -0.00016
Br6 -0.11985 0.03793 0.03268
Br7 -0.00121 -0.00895 0.00016
Br8 0.02635 0.00060 -0.00967

Br6 moved by -0.00125 0.00406 -0.01439
Be1 0.01334 0.01469 -0.01543
Be2 0.00210 -0.00290 -0.01175
V1 -0.00097 0.00091 0.00052
Br1 0.00031 -0.00100 -0.00338
Br2 0.00105 0.00055 -0.00174
Br3 0.00034 0.00012 -0.00002
Br4 -0.00220 -0.00151 -0.00374
Br5 -0.00511 0.00562 -0.00156
Br6 -0.02319 -0.02265 0.03647
Br7 0.00585 0.00604 -0.00226
Br8 0.00849 0.00013 0.00291

Br6 moved by 0.00125 -0.00406 0.01439
Be1 -0.01298 -0.01125 0.01563
Be2 -0.00243 -0.00001 0.01193
V1 0.00099 -0.00066 -0.00055
Br1 -0.00057 0.00133 0.00408
Br2 0.00044 -0.00182 0.00118
Br3 -0.00008 0.00017 -0.00051
Br4 0.00064 0.00028 0.00421
Br5 0.00588 -0.00564 -0.00352
Br6 0.02277 0.02279 -0.03796
Br7 -0.00652 -0.00570 0.00723
Br8 -0.00813 0.00052 -0.00173
```

### The stretched cell

Its vectors, as rows in Å, are:

```
 0.0000  -5.5343   0.0000
-5.9972   2.7671   0.0142
-0.8498   2.7671  -9.8588
```

It returned this stress in GPa, positive in tension:

```
0.1167  0.0000  0.0042
0.0000  0.1168  0.0000
0.0042  0.0000  0.1205
```

So its pressure is -0.1174 GPa from the relaxed cell's -0.0005, at a volume +1.20% from it. The largest force left on an atom is 2.5 meV/Å. Its displaced cells returned these forces in eV/Å, with the shifts in Å:

```
at rest
Be1 0.00000 0.00152 0.00000
Be2 0.00000 -0.00143 0.00000
V1 0.00000 0.00010 0.00000
Br1 -0.00014 0.00011 0.00028
Br2 0.00078 -0.00055 -0.00022
Br3 0.00014 0.00011 -0.00028
Br4 -0.00078 -0.00055 0.00022
Br5 0.00036 0.00010 -0.00246
Br6 -0.00023 0.00025 -0.00052
Br7 -0.00036 0.00010 0.00246
Br8 0.00023 0.00025 0.00052

Be1 moved by -0.01362 0.00628 0.00003
Be1 0.08459 -0.05064 0.00201
Be2 0.02467 0.01683 0.00035
V1 -0.00088 0.00087 0.00093
Br1 0.00060 -0.00033 0.00005
Br2 0.00041 -0.00104 -0.00063
Br3 0.00037 0.00018 -0.00058
Br4 -0.00134 -0.00066 -0.00026
Br5 -0.00956 0.00282 -0.00258
Br6 -0.03082 -0.00927 0.00625
Br7 -0.01755 0.01572 -0.02011
Br8 -0.05051 0.02551 0.01457

Be1 moved by 0.01362 -0.00628 -0.00003
Be1 -0.08794 0.05731 0.00059
Be2 -0.02473 -0.01971 -0.00030
V1 0.00090 -0.00071 -0.00093
Br1 -0.00087 0.00054 0.00051
Br2 0.00115 -0.00002 0.00015
Br3 -0.00012 0.00003 0.00004
Br4 -0.00023 -0.00041 0.00073
Br5 0.01012 -0.00294 -0.00283
Br6 0.03005 0.00919 -0.00712
Br7 0.01684 -0.01486 0.02417
Br8 0.05483 -0.02841 -0.01502

Be1 moved by -0.00124 0.00404 -0.01439
Be1 0.00965 -0.03547 0.09556
Be2 0.00265 0.01031 0.02859
V1 -0.00060 0.00063 -0.00826
Br1 -0.00081 0.00084 0.00063
Br2 0.00196 -0.00215 0.00314
Br3 -0.00085 -0.00087 0.00002
Br4 0.00026 0.00064 0.00351
Br5 -0.01089 -0.01362 -0.04200
Br6 0.01491 0.01093 -0.01697
Br7 -0.01725 0.02775 -0.05366
Br8 0.00098 0.00101 -0.01055

Be1 moved by 0.00124 -0.00404 0.01439
Be1 -0.00807 0.03392 -0.09312
Be2 -0.00263 -0.01318 -0.02854
V1 0.00060 -0.00041 0.00825
Br1 0.00055 -0.00064 -0.00007
Br2 -0.00039 0.00106 -0.00358
Br3 0.00112 0.00108 -0.00057
Br4 -0.00184 -0.00173 -0.00305
Br5 0.01205 0.01505 0.03808
Br6 -0.01559 -0.01061 0.01575
Br7 0.01518 -0.02434 0.05509
Br8 -0.00097 -0.00020 0.01178

Be2 moved by -0.01362 0.00628 0.00003
Be1 0.02473 0.01979 0.00029
Be2 0.08843 -0.05737 -0.00118
V1 -0.00071 -0.00086 0.00073
Br1 -0.00003 0.00003 0.00018
Br2 0.00040 -0.00039 -0.00070
Br3 0.00074 0.00054 -0.00037
Br4 -0.00093 -0.00002 -0.00008
Br5 -0.01678 0.01507 -0.02425
Br6 -0.05528 0.02923 0.01530
Br7 -0.01020 0.00279 0.00278
Br8 -0.03036 -0.00881 0.00730

Be2 moved by 0.01362 -0.00628 -0.00003
Be1 -0.02467 -0.01675 -0.00033
Be2 -0.08506 0.05086 -0.00143
V1 0.00069 0.00105 -0.00073
Br1 -0.00025 0.00018 0.00038
Br2 0.00116 -0.00070 0.00026
Br3 -0.00044 -0.00033 -0.00020
Br4 -0.00063 -0.00106 0.00053
Br5 0.01749 -0.01554 0.02018
Br6 0.05095 -0.02532 -0.01484
Br7 0.00963 -0.00228 0.00262
Br8 0.03113 0.00989 -0.00643

Be2 moved by -0.00124 0.00404 -0.01439
Be1 0.00265 0.01326 0.02854
Be2 0.00750 -0.03393 0.09302
V1 -0.00075 -0.00051 -0.00803
Br1 -0.00110 0.00102 0.00065
Br2 0.00177 -0.00201 0.00304
Br3 -0.00052 -0.00059 0.00009
Br4 0.00035 0.00136 0.00361
Br5 -0.01479 0.02396 -0.05505
Br6 0.00097 0.00081 -0.01191
Br7 -0.01176 -0.01449 -0.03801
Br8 0.01567 0.01112 -0.01595

Be2 moved by 0.00124 -0.00404 0.01439
Be1 -0.00267 -0.01023 -0.02858
Be2 -0.00908 0.03564 -0.09545
V1 0.00075 0.00068 0.00804
Br1 0.00085 -0.00082 -0.00009
Br2 -0.00021 0.00095 -0.00352
Br3 0.00076 0.00079 -0.00065
Br4 -0.00191 -0.00243 -0.00315
Br5 0.01688 -0.02698 0.05361
Br6 -0.00098 -0.00062 0.01068
Br7 0.01060 0.01345 0.04193
Br8 -0.01499 -0.01044 0.01717

V1 moved by -0.01362 0.00628 0.00003
Be1 -0.00087 0.00232 -0.00048
Be2 -0.00068 -0.00238 -0.00064
V1 0.20393 -0.08247 -0.02332
Br1 -0.11626 0.08168 0.03936
Br2 -0.01656 0.03571 -0.04784
Br3 -0.06423 -0.04244 0.02178
Br4 -0.00409 0.00613 0.01056
Br5 -0.00110 0.00048 -0.00113
Br6 -0.00016 0.00020 -0.00176
Br7 -0.00124 0.00023 0.00363
Br8 0.00127 0.00053 -0.00017

V1 moved by 0.01362 -0.00628 -0.00003
Be1 0.00089 0.00072 0.00044
Be2 0.00070 -0.00048 0.00059
V1 -0.21089 0.09030 0.02785
Br1 0.12394 -0.08756 -0.04192
Br2 0.01838 -0.03603 0.04595
Br3 0.06301 0.04059 -0.02179
Br4 0.00276 -0.00748 -0.01065
Br5 0.00186 -0.00030 -0.00380
Br6 -0.00033 0.00030 0.00071
Br7 0.00049 -0.00003 0.00136
Br8 -0.00081 -0.00003 0.00127

V1 moved by -0.00124 0.00404 -0.01439
Be1 0.00087 0.00206 -0.00840
Be2 0.00069 -0.00207 -0.00818
V1 -0.00615 -0.06020 0.26551
Br1 0.00898 -0.00364 -0.01138
Br2 -0.02732 0.08743 -0.13510
Br3 0.04489 0.03121 -0.02429
Br4 -0.01809 -0.05596 -0.09167
Br5 0.00012 0.00044 0.00358
Br6 -0.00245 0.00038 0.00003
Br7 -0.00022 0.00010 0.00841
Br8 -0.00133 0.00026 0.00149

V1 moved by 0.00124 -0.00404 0.01439
Be1 -0.00088 0.00103 0.00835
Be2 -0.00069 -0.00085 0.00813
V1 0.00884 0.05084 -0.26035
Br1 -0.00932 0.00388 0.01204
Br2 0.02648 -0.08201 0.12627
Br3 -0.04592 -0.03164 0.02332
Br4 0.01760 0.05855 0.09565
Br5 0.00062 -0.00022 -0.00851
Br6 0.00194 0.00011 -0.00114
Br7 -0.00052 0.00010 -0.00342
Br8 0.00184 0.00022 -0.00034

Br1 moved by 0.00000 -0.01500 0.00000
Be1 -0.00027 0.00193 0.00092
Be2 -0.00028 -0.00185 0.00086
V1 0.06804 -0.05082 -0.02381
Br1 -0.07060 0.06549 0.02183
Br2 0.00478 -0.00703 0.00091
Br3 -0.00247 -0.00360 0.00136
Br4 0.00027 -0.00393 -0.00043
Br5 0.00019 -0.00073 -0.00243
Br6 -0.00028 0.00023 -0.00166
Br7 -0.00026 0.00006 0.00196
Br8 0.00089 0.00024 0.00047

Br1 moved by 0.00000 0.01500 0.00000
Be1 0.00028 0.00109 -0.00092
Be2 0.00028 -0.00101 -0.00086
V1 -0.07071 0.05192 0.02481
Br1 0.07326 -0.06626 -0.02216
Br2 -0.00347 0.00605 -0.00163
Br3 0.00271 0.00369 -0.00188
Br4 -0.00183 0.00292 0.00102
Br5 0.00055 0.00092 -0.00255
Br6 -0.00018 0.00027 0.00062
Br7 -0.00047 0.00015 0.00296
Br8 -0.00042 0.00025 0.00059

Br1 moved by -0.01362 0.00628 0.00003
Be1 0.00061 0.00083 -0.00122
Be2 0.00047 -0.00074 -0.00116
V1 -0.12488 0.08569 0.04572
Br1 0.13674 -0.09599 -0.03984
Br2 -0.00622 0.00499 -0.00281
Br3 -0.00494 0.00380 -0.00143
Br4 -0.00086 0.00050 -0.00157
Br5 0.00085 -0.00004 -0.00187
Br6 -0.00034 0.00046 0.00054
Br7 -0.00059 0.00029 0.00283
Br8 -0.00084 0.00021 0.00082

Br1 moved by 0.01362 -0.00628 -0.00003
Be1 -0.00059 0.00220 0.00121
Be2 -0.00045 -0.00213 0.00115
V1 0.11701 -0.07979 -0.04225
Br1 -0.12892 0.09005 0.03733
Br2 0.00772 -0.00557 0.00171
Br3 0.00483 -0.00393 0.00088
Br4 -0.00052 -0.00129 0.00222
Br5 -0.00012 0.00020 -0.00306
Br6 -0.00014 0.00004 -0.00155
Br7 -0.00011 -0.00008 0.00212
Br8 0.00129 0.00029 0.00024

Br1 moved by -0.00124 0.00404 -0.01439
Be1 -0.00017 0.00126 0.00002
Be2 0.00001 -0.00126 0.00007
V1 0.00626 -0.00232 -0.01115
Br1 -0.00267 -0.00227 0.01705
Br2 -0.00483 0.00376 0.00025
Br3 -0.00023 -0.00029 -0.00087
Br4 0.00228 -0.00070 -0.00026
Br5 0.00045 0.00105 -0.00365
Br6 -0.00079 0.00027 -0.00341
Br7 -0.00061 0.00012 0.00122
Br8 0.00030 0.00037 0.00073

Br1 moved by 0.00124 -0.00404 0.01439
Be1 0.00016 0.00178 -0.00003
Be2 -0.00001 -0.00162 -0.00008
V1 -0.00550 0.00196 0.01078
Br1 0.00176 0.00292 -0.01603
Br2 0.00629 -0.00472 -0.00076
Br3 0.00049 0.00043 0.00032
Br4 -0.00385 -0.00037 0.00079
Br5 0.00029 -0.00080 -0.00132
Br6 0.00029 0.00022 0.00222
Br7 -0.00009 0.00007 0.00379
Br8 0.00017 0.00013 0.00032

Br2 moved by 0.00000 -0.01500 0.00000
Be1 -0.00021 0.00230 -0.00146
Be2 -0.00020 -0.00224 -0.00176
V1 0.01652 -0.05123 0.07392
Br1 0.00279 -0.00652 0.00265
Br2 -0.01898 0.06431 -0.07522
Br3 0.00068 -0.00337 0.00085
Br4 -0.00030 -0.00088 -0.00294
Br5 -0.00039 -0.00175 -0.00133
Br6 -0.00050 -0.00107 0.00018
Br7 -0.00004 0.00015 0.00375
Br8 0.00063 0.00030 0.00136

Br2 moved by 0.00000 0.01500 0.00000
Be1 0.00022 0.00074 0.00142
Be2 0.00021 -0.00064 0.00173
V1 -0.01583 0.05059 -0.07118
Br1 -0.00279 0.00656 -0.00204
Br2 0.01974 -0.06447 0.07192
Br3 -0.00055 0.00348 -0.00131
Br4 -0.00123 -0.00005 0.00343
Br5 0.00103 0.00195 -0.00361
Br6 0.00004 0.00159 -0.00128
Br7 -0.00068 0.00005 0.00120
Br8 -0.00017 0.00019 -0.00028

Br2 moved by -0.01362 0.00628 0.00003
Be1 -0.00036 0.00098 0.00168
Be2 -0.00017 -0.00084 0.00174
V1 -0.01735 0.03625 -0.04981
Br1 -0.00650 0.00644 -0.00439
Br2 0.02925 -0.04458 0.05269
Br3 0.00009 0.00058 0.00240
Br4 -0.00177 -0.00073 -0.00001
Br5 -0.00271 0.00067 -0.00372
Br6 -0.00002 0.00084 -0.00062
Br7 -0.00046 0.00018 0.00101
Br8 0.00000 0.00024 -0.00097

Br2 moved by 0.01362 -0.00628 -0.00003
Be1 0.00038 0.00204 -0.00169
Be2 0.00019 -0.00201 -0.00176
V1 0.01705 -0.03657 0.05097
Br1 0.00634 -0.00652 0.00509
Br2 -0.02744 0.04419 -0.05436
Br3 0.00007 -0.00038 -0.00298
Br4 0.00021 -0.00025 0.00050
Br5 0.00348 -0.00043 -0.00128
Br6 -0.00045 -0.00035 -0.00044
Br7 -0.00026 0.00002 0.00393
Br8 0.00046 0.00025 0.00202

Br2 moved by -0.00124 0.00404 -0.01439
Be1 -0.00045 0.00116 0.00383
Be2 -0.00039 -0.00100 0.00391
V1 -0.02381 0.07824 -0.12779
Br1 -0.00291 0.00320 0.00014
Br2 0.03102 -0.08704 0.13358
Br3 -0.00247 0.00152 -0.00081
Br4 -0.00261 0.00266 -0.00012
Br5 0.00121 0.00031 -0.00691
Br6 0.00152 0.00039 -0.00222
Br7 -0.00077 0.00015 -0.00035
Br8 -0.00034 0.00040 -0.00325

Br2 moved by 0.00124 -0.00404 0.01439
Be1 0.00043 0.00189 -0.00386
Be2 0.00037 -0.00188 -0.00394
V1 0.02572 -0.08378 0.13603
Br1 0.00318 -0.00345 0.00006
Br2 -0.03172 0.09214 -0.14190
Br3 0.00247 -0.00155 0.00022
Br4 0.00115 -0.00357 0.00077
Br5 -0.00048 -0.00008 0.00198
Br6 -0.00195 0.00013 0.00111
Br7 0.00006 0.00006 0.00531
Br8 0.00078 0.00011 0.00421

Br5 moved by 0.00000 -0.01500 0.00000
Be1 -0.00719 -0.02072 -0.02132
Be2 0.00678 -0.02218 0.01906
V1 0.00014 -0.00054 0.00015
Br1 -0.00064 -0.00073 0.00107
Br2 0.00058 -0.00238 -0.00050
Br3 -0.00007 0.00006 -0.00028
Br4 -0.00088 -0.00048 0.00019
Br5 0.00168 0.08534 -0.00078
Br6 -0.00035 -0.02010 -0.00052
Br7 -0.00032 0.00257 0.00267
Br8 0.00026 -0.02085 0.00025

Br5 moved by 0.00000 0.01500 0.00000
Be1 0.00658 0.02266 0.01956
Be2 -0.00739 0.02041 -0.02081
V1 -0.00014 0.00072 -0.00017
Br1 0.00035 0.00092 -0.00047
Br2 0.00109 0.00131 0.00011
Br3 0.00032 0.00014 -0.00029
Br4 -0.00068 -0.00059 0.00028
Br5 0.00028 -0.08514 -0.00047
Br6 -0.00043 0.02060 -0.00071
Br7 -0.00031 -0.00238 0.00251
Br8 0.00033 0.02135 0.00047

Br5 moved by -0.01362 0.00628 0.00003
Be1 -0.01057 0.00278 -0.00310
Be2 -0.01647 0.01561 -0.02034
V1 -0.00125 0.00103 -0.00005
Br1 0.00048 0.00029 -0.00004
Br2 -0.00253 -0.00045 0.00088
Br3 0.00003 0.00003 -0.00048
Br4 -0.00070 -0.00085 -0.00006
Br5 0.03581 -0.03545 0.02985
Br6 -0.00717 0.00891 -0.00523
Br7 0.00123 -0.00094 -0.00765
Br8 0.00115 0.00904 0.00621

Br5 moved by 0.01362 -0.00628 -0.00003
Be1 0.01071 0.00044 0.00343
Be2 0.01651 -0.01778 0.01937
V1 0.00121 -0.00086 0.00002
Br1 -0.00073 -0.00007 0.00060
Br2 0.00403 -0.00070 -0.00122
Br3 0.00024 0.00019 -0.00008
Br4 -0.00085 -0.00022 0.00053
Br5 -0.03529 0.03470 -0.03413
Br6 0.00672 -0.00810 0.00406
Br7 -0.00184 0.00113 0.01265
Br8 -0.00070 -0.00873 -0.00522

Br5 moved by -0.00124 0.00404 -0.01439
Be1 -0.01137 -0.01953 -0.04227
Be2 -0.01565 0.03213 -0.05426
V1 0.00118 0.00005 0.00580
Br1 0.00069 0.00036 -0.00110
Br2 -0.00024 0.00099 -0.00414
Br3 0.00030 0.00058 -0.00169
Br4 -0.00172 -0.00177 -0.00215
Br5 0.03852 -0.02395 0.12707
Br6 -0.00332 0.00579 0.00041
Br7 -0.01112 -0.00066 -0.02402
Br8 0.00273 0.00601 -0.00364

Br5 moved by 0.00124 -0.00404 0.01439
Be1 0.01088 0.02124 0.04126
Be2 0.01427 -0.03189 0.05088
V1 -0.00120 0.00007 -0.00586
Br1 -0.00099 -0.00018 0.00172
Br2 0.00184 -0.00207 0.00370
Br3 -0.00003 -0.00038 0.00121
Br4 0.00018 0.00074 0.00267
Br5 -0.03574 0.02219 -0.12728
Br6 0.00296 -0.00520 -0.00137
Br7 0.01011 0.00083 0.02831
Br8 -0.00228 -0.00534 0.00474

Br6 moved by 0.00000 -0.01500 0.00000
Be1 -0.01903 -0.01907 0.00672
Be2 0.02103 -0.02332 -0.00729
V1 -0.00019 -0.00020 0.00007
Br1 0.00010 0.00009 0.00027
Br2 0.00081 -0.00186 -0.00044
Br3 0.00017 0.00010 -0.00040
Br4 -0.00079 -0.00047 0.00008
Br5 0.00051 -0.02025 -0.00239
Br6 -0.00221 0.08451 0.00054
Br7 -0.00032 -0.02100 0.00232
Br8 -0.00007 0.00148 0.00053

Br6 moved by 0.00000 0.01500 0.00000
Be1 0.02078 0.02318 -0.00732
Be2 -0.01927 0.01938 0.00668
V1 0.00017 0.00038 -0.00009
Br1 -0.00037 0.00012 0.00027
Br2 0.00073 0.00078 0.00007
Br3 0.00010 0.00011 -0.00015
Br4 -0.00076 -0.00060 0.00040
Br5 0.00056 0.02045 -0.00242
Br6 -0.00194 -0.08402 -0.00033
Br7 -0.00022 0.02119 0.00230
Br8 0.00021 -0.00098 0.00059

Br6 moved by -0.01362 0.00628 0.00003
Be1 -0.03301 -0.01336 0.00822
Be2 -0.04849 0.03013 0.01353
V1 0.00063 0.00128 -0.00189
Br1 -0.00035 0.00006 -0.00023
Br2 0.00087 -0.00023 0.00147
Br3 -0.00068 -0.00049 0.00007
Br4 -0.00083 -0.00093 -0.00012
Br5 -0.00660 0.00853 -0.00482
Br6 0.11341 -0.03380 -0.03166
Br7 0.00054 0.00892 0.00478
Br8 -0.02550 -0.00010 0.01065

Br6 moved by 0.01362 -0.00628 -0.00003
Be1 0.03338 0.01711 -0.00848
Be2 0.05228 -0.03627 -0.01508
V1 -0.00066 -0.00104 0.00185
Br1 0.00009 0.00013 0.00077
Br2 0.00070 -0.00084 -0.00187
Br3 0.00095 0.00069 -0.00063
Br4 -0.00073 -0.00016 0.00057
Br5 0.00722 -0.00860 -0.00008
Br6 -0.11830 0.03712 0.03256
Br7 -0.00130 -0.00882 0.00021
Br8 0.02638 0.00068 -0.00983

Br6 moved by -0.00124 0.00404 -0.01439
Be1 0.01305 0.01439 -0.01550
Be2 0.00214 -0.00275 -0.01192
V1 -0.00091 0.00085 0.00064
Br1 0.00039 -0.00097 -0.00286
Br2 0.00099 0.00047 -0.00148
Br3 0.00033 0.00011 -0.00006
Br4 -0.00203 -0.00138 -0.00324
Br5 -0.00512 0.00561 -0.00138
Br6 -0.02326 -0.02229 0.03493
Br7 0.00576 0.00599 -0.00210
Br8 0.00866 -0.00003 0.00295

Br6 moved by 0.00124 -0.00404 0.01439
Be1 -0.01271 -0.01112 0.01569
Be2 -0.00247 0.00009 0.01210
V1 0.00093 -0.00065 -0.00068
Br1 -0.00066 0.00121 0.00358
Br2 0.00056 -0.00160 0.00108
Br3 -0.00006 0.00010 -0.00051
Br4 0.00042 0.00028 0.00357
Br5 0.00585 -0.00555 -0.00361
Br6 0.02284 0.02229 -0.03640
Br7 -0.00640 -0.00559 0.00697
Br8 -0.00830 0.00054 -0.00181
```

### The modes' shifts

Each relaxed mode's eigenvector was applied to the two cells' dynamical matrices, which gives its frequency in each to first order and keeps the modes paired. The bulk modulus from the two cells is 0.2444/0.02400 = 10.2 GPa. For the highest mode the slope is (599.21 − 596.92)/0.2444 = 9.37 cm⁻¹ per GPa, and its Grüneisen parameter, the modulus times the slope over the frequency, is 10.2 × 9.37/598.1 = 0.16. An error bar is half the difference between the slopes from squeezing and from stretching, so it holds both the noise and the curvature.

| cm⁻¹ | Symmetry | Squeezed | Stretched | Slope (cm⁻¹ per GPa) | Grüneisen parameter | Kinetic energy and motion |
| --- | --- | --- | --- | --- | --- | --- |
| 28.66 | A | 29.92 | 27.34 | 10.57 ± 0.67 | 3.76 | Br 94% |
| 31.89 | B | 33.03 | 30.79 | 9.16 ± 0.24 | 2.92 | Br 90% |
| 35.88 | A | 37.34 | 34.47 | 11.73 ± 0.21 | 3.33 | Br 96% |
| 44.82 | B | 46.27 | 43.47 | 11.44 ± 0.10 | 2.60 | Br 99% |
| 50.74 | B | 53.00 | 48.59 | 18.03 ± 0.25 | 3.62 | Br 93% |
| 50.88 | A | 52.87 | 48.95 | 16.05 ± 0.34 | 3.21 | Br 100% |
| 54.69 | B | 56.65 | 52.85 | 15.54 ± 0.12 | 2.89 | Br 97% |
| 68.17 | A | 68.61 | 67.24 | 5.62 ± 2.20 | 0.84 | Br 97% |
| 73.40 | A | 73.67 | 73.08 | 2.40 ± 0.29 | 0.33 | Br 92% |
| 75.72 | B | 75.73 | 75.67 | 0.21 ± 0.17 | 0.03 | Br 82%, V 18% |
| 78.17 | A | 78.87 | 77.37 | 6.11 ± 0.63 | 0.80 | Br 92% |
| 91.79 | B | 92.18 | 91.44 | 3.06 ± 0.04 | 0.34 | Br 87% |
| 93.96 | A | 95.41 | 92.59 | 11.52 ± 0.16 | 1.25 | Br 100% |
| 105.71 | B | 106.54 | 104.93 | 6.59 ± 0.08 | 0.64 | Br 98% |
| 108.22 | B | 109.29 | 107.22 | 8.47 ± 0.07 | 0.80 | Br 98% |
| 109.82 | B | 110.06 | 109.60 | 1.89 ± 0.01 | 0.18 | Br 95% |
| 111.78 | B | 112.12 | 111.46 | 2.70 ± 0.01 | 0.25 | Br 95% |
| 167.96 | A | 168.13 | 167.81 | 1.33 ± 0.03 | 0.08 | Br 97% |
| 170.91 | A | 171.36 | 170.46 | 3.67 ± 0.14 | 0.22 | Br 100% |
| 202.29 | A | 202.69 | 201.88 | 3.33 ± 0.13 | 0.17 | Br 100% |
| 203.65 | A | 203.96 | 203.32 | 2.61 ± 0.16 | 0.13 | Br 100% |
| 330.26 | A | 331.04 | 329.49 | 6.31 ± 0.26 | 0.19 | V 66%, Br 34%; stretches V–Br |
| 334.29 | B | 334.14 | 334.36 | -0.92 ± 0.28 | -0.03 | V 67%, Br 33%; stretches V–Br |
| 373.13 | B | 373.56 | 372.71 | 3.49 ± 0.10 | 0.10 | V 72%, Br 27%; stretches V–Br |
| 379.97 | B | 381.48 | 378.48 | 12.26 ± 0.42 | 0.33 | Be 95%; stretches Be–Br |
| 381.80 | B | 383.27 | 380.34 | 11.97 ± 0.41 | 0.32 | Be 95%; stretches Be–Br |
| 427.27 | A | 428.53 | 426.00 | 10.32 ± 0.44 | 0.25 | Be 95%; stretches Be–Br |
| 516.40 | B | 517.25 | 515.54 | 6.99 ± 0.32 | 0.14 | Be 92%; stretches Be–Br |
| 529.54 | B | 530.43 | 528.62 | 7.40 ± 0.42 | 0.14 | Be 92%; stretches Be–Br |
| 598.08 | A | 599.21 | 596.92 | 9.37 ± 0.54 | 0.16 | Be 97%; stretches Be–Br |

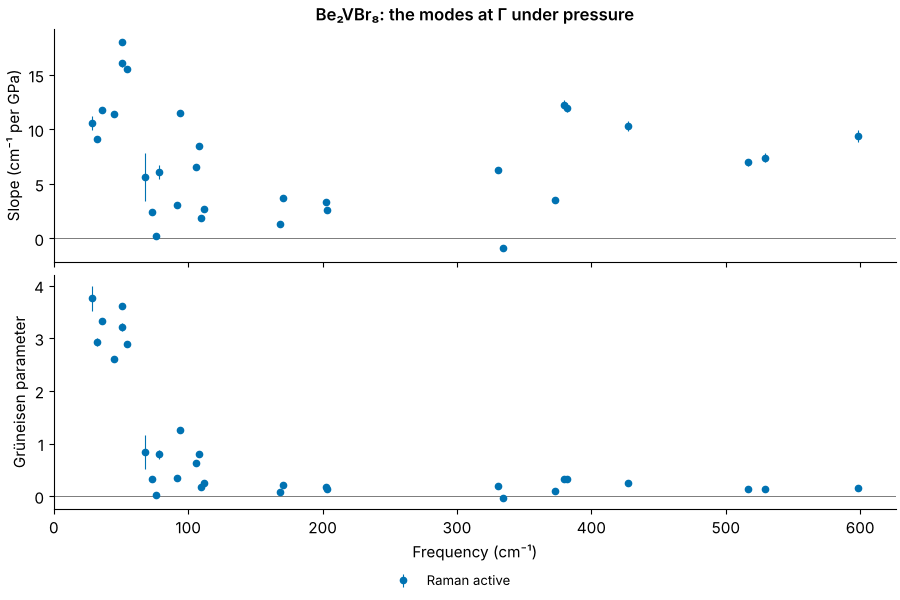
The slope with pressure (top) and the Grüneisen parameter (bottom) of each mode at Γ of polymorph S69 of Be2VBr8. An error bar is half the difference between the slopes from squeezing and from stretching.

The error bars are numerical, and rounded up. They leave out the functional's own error, which is usually the larger, and all effects of temperature.

```
Our DFT code, r²SCAN+rVV10+U with spin, the forces in the squeezed cell: 11 atoms (C2 at rest), 6×5×3 k-points, 500 eV, 7 s (median of 37 runs) on one NVIDIA GB200 GPU
Our DFT code, r²SCAN+rVV10+U with spin, the forces in the stretched cell: 11 atoms (C2 at rest), 6×5×3 k-points, 500 eV, 7 s (median of 37 runs) on one NVIDIA GB200 GPU
```

## The linear electro-optic effect: polymorph S69 of Be2VBr8

The modes are from r²SCAN+rVV10 with a Hubbard U of 4.66 eV on V, and the response to a field from HSE06, in our DFT code. The log of the vibrations tells of the spins and the U.

A field changes the inverse of ε∞ by r times the field, which is the linear electro-optic effect. In a field too fast for the crystal to change its shape, r has two parts. The electrons' is −4d/n⁴ along a principal axis, from the second-harmonic tensor d that was calculated for the second harmonics, in HSE06. In pm/V, with the light's pairs xx, yy, zz, yz, xz and xy as rows and the field along x, y and z as columns, it is:

```
 0.000   3.660   0.000
 0.000   0.473   0.000
 0.000  -1.855   0.000
-1.168   0.000  -1.785
 0.000  -1.168   0.000
 3.600   0.000  -1.088
```

The ions' part comes from modes that both carry a dipole p and have a Raman tensor R. A field E moves the mode by p·E/ω², which changes ε∞ by 4πR/V times that. The dipoles and tensors are those calculated for the infrared and Raman spectra. Each mode gives the following to r₁₂, the largest entry of the whole, and to its own largest entry, in pm/V:

| cm⁻¹ | Symmetry | Size of p (e/√amu) | Size of R (Å²/√amu) | To r₁₂ | Its largest |
| --- | --- | --- | --- | --- | --- |
| 28.7 | A | 0.0005 | 0.102 | -0.0032 | 0.0044 |
| 31.9 | B | 0.0034 | 0.156 | 0.0000 | 0.0302 |
| 35.9 | A | 0.0001 | 0.080 | -0.0002 | 0.0002 |
| 44.8 | B | 0.0032 | 0.132 | 0.0000 | 0.0126 |
| 50.7 | B | 0.0095 | 0.170 | 0.0000 | 0.0274 |
| 50.9 | A | 0.0020 | 0.225 | -0.0150 | 0.0150 |
| 54.7 | B | 0.0161 | 0.223 | 0.0000 | 0.0776 |
| 68.2 | A | 0.0264 | 1.222 | -0.0951 | 0.4052 |
| 73.4 | A | 0.0473 | 1.716 | 0.6786 | 0.7281 |
| 75.7 | B | 0.0718 | 1.572 | 0.0000 | 0.9404 |
| 78.2 | A | 0.0504 | 1.952 | 1.0062 | 1.0755 |
| 91.8 | B | 0.0221 | 1.317 | 0.0000 | 0.1901 |
| 94.0 | A | 0.0043 | 1.643 | -0.0282 | 0.0476 |
| 105.7 | B | 0.0193 | 0.147 | 0.0000 | 0.0148 |
| 108.2 | B | 0.0101 | 0.147 | 0.0000 | 0.0060 |
| 109.8 | B | 0.0031 | 0.315 | 0.0000 | 0.0045 |
| 111.8 | B | 0.0039 | 0.536 | 0.0000 | 0.0080 |
| 168.0 | A | 0.0018 | 0.669 | 0.0019 | 0.0022 |
| 170.9 | A | 0.0027 | 0.109 | 0.0001 | 0.0008 |
| 202.3 | A | 0.0101 | 0.964 | 0.0174 | 0.0174 |
| 203.6 | A | 0.0010 | 4.829 | 0.0080 | 0.0080 |
| 330.3 | A | 0.4743 | 0.375 | -0.0497 | 0.0857 |
| 334.3 | B | 0.5240 | 0.636 | 0.0000 | 0.1642 |
| 373.1 | B | 0.4424 | 0.107 | 0.0000 | 0.0188 |
| 380.0 | B | 0.0165 | 0.596 | 0.0000 | 0.0039 |
| 381.8 | B | 0.0023 | 0.794 | 0.0000 | 0.0007 |
| 427.3 | A | 1.1057 | 0.077 | -0.0172 | 0.0382 |
| 516.4 | B | 0.6372 | 0.238 | 0.0000 | 0.0274 |
| 529.5 | B | 0.6606 | 0.790 | 0.0000 | 0.1092 |
| 598.1 | A | 0.0104 | 0.341 | -0.0003 | 0.0008 |

Together with the electrons' part, the tensor at zero strain is:

```
 0.000   5.163   0.000
 0.000   0.416   0.000
 0.000  -3.116   0.000
-2.205   0.000  -2.294
 0.000  -1.989   0.000
 4.755   0.000  -0.573
```

So r₁₂ is 3.660 from the electrons plus 1.503 from the ions, or 5.163 pm/V. The estimate for d gives an error of 0.002, an error of 0.617 Å² in each atom's Raman slopes 0.152, the tests of the frequencies 0.002 and the error of ε∞ 0.071, which is 0.168 in quadrature. A slow field also strains the crystal, which adds a part that isn't included. The light's frequency is taken as zero.

The error bars are numerical, and rounded up. They leave out the functional's own error, which is usually the larger, and all effects of temperature.

## Thermal expansion and heat capacity of polymorph S69

The phonons here are calculated in the learned interatomic potential that was used for the structure search.

A harmonic crystal doesn't expand. A real one does because its frequencies change with strain, so that straining it can lower the phonons' free energy at the cost of some elastic energy. Two routes are taken. The first expands to first order about the static structure, which gives every direction. The second finds the least of the free energy over several volumes, which also gives the bulk modulus against temperature, but it keeps the static shape of the cell at each volume. Neither includes the change of frequency that the phonons' own amplitudes bring.

### Polymorph S69

The structure (C2, 11 atoms) was taken from DFT and relaxed again in the learned potential, since phonons need a structure at rest in the forces that are used. Its volume went from 29.471 to 28.921 Å³ per atom, a change of −1.9%, and the furthest that an atom moved within the cell was 0.024 Å. The conventional cell is then a = 11.851, b = 5.512 and c = 10.992 Å, with α = 90.0°, β = 117.6° and γ = 90.0°.

The force constants come from moving each of the 11 atoms of the primitive cell by ±0.02 Å along three axes, in a supercell of 1320 atoms whose shortest repeat is 36.0 Å. On a mesh of 16×12×8 wave vectors, which avoids Γ, the frequencies reach 18.84 THz and average 5.63 THz. The lowest is 0.08 THz, so none is imaginary.

The mesh's modes are spread as follows, per atom of the crystal. Each mode is divided among the elements by their shares of its kinetic energy.

| Frequency (THz) | All | Be | V | Br |
| --- | --- | --- | --- | --- |
| 0.00 to 0.63 | 0.0438 | 0.0010 | 0.0030 | 0.0398 |
| 0.63 to 1.26 | 0.4858 | 0.0059 | 0.0240 | 0.4559 |
| 1.26 to 1.88 | 0.4022 | 0.0032 | 0.0129 | 0.3861 |
| 1.88 to 2.51 | 0.4027 | 0.0070 | 0.0239 | 0.3718 |
| 2.51 to 3.14 | 0.2852 | 0.0043 | 0.0162 | 0.2646 |
| 3.14 to 3.77 | 0.1303 | 0.0043 | 0.0000 | 0.1259 |
| 3.77 to 4.40 | 0.1136 | 0.0027 | 0.0000 | 0.1109 |
| 4.40 to 5.02 | 0.0341 | 0.0007 | 0.0000 | 0.0334 |
| 5.02 to 5.65 | 0.0568 | 0.0006 | 0.0000 | 0.0562 |
| 5.65 to 6.28 | 0.1364 | 0.0004 | 0.0000 | 0.1360 |
| 6.28 to 6.91 | 0.0893 | 0.0000 | 0.0000 | 0.0892 |
| 6.91 to 7.54 | 0.0017 | 0.0000 | 0.0000 | 0.0017 |
| 10.68 to 11.31 | 0.1539 | 0.0005 | 0.1063 | 0.0471 |
| 11.31 to 11.93 | 0.0549 | 0.0217 | 0.0226 | 0.0107 |
| 11.93 to 12.56 | 0.2457 | 0.1516 | 0.0630 | 0.0312 |
| 13.19 to 13.82 | 0.0189 | 0.0179 | 0.0000 | 0.0010 |
| 13.82 to 14.45 | 0.0122 | 0.0114 | 0.0001 | 0.0007 |
| 14.45 to 15.07 | 0.0156 | 0.0147 | 0.0001 | 0.0008 |
| 15.07 to 15.70 | 0.0175 | 0.0165 | 0.0001 | 0.0010 |
| 15.70 to 16.33 | 0.1468 | 0.1355 | 0.0003 | 0.0110 |
| 16.33 to 16.96 | 0.0576 | 0.0536 | 0.0001 | 0.0039 |
| 16.96 to 17.59 | 0.0206 | 0.0198 | 0.0000 | 0.0008 |
| 17.59 to 18.21 | 0.0241 | 0.0233 | 0.0000 | 0.0008 |
| 18.21 to 18.84 | 0.0502 | 0.0488 | 0.0000 | 0.0014 |

#### Heat capacity and entropy

With x = hν/kT, a mode adds k·x²eˣ/(eˣ − 1)² to the heat capacity, k[x/(eˣ − 1) − ln(1 − e⁻ˣ)] to the entropy, and hν/2 + kT ln(1 − e⁻ˣ) to the free energy. These are averaged over the mesh, and given per atom. The mean square frequency is 60.30 THz², which corresponds to a Debye temperature of (h/k)·√(5⟨ν²⟩/3) = 481 K.

| T (K) | Free energy (meV) | Energy (meV) | Entropy (k) | Cv (k) | Cv (J/(g K)) |
| --- | --- | --- | --- | --- | --- |
| 0 | 34.95 | 34.95 | 0.0000 | 0.0000 | 0.0000 |
| 30 | 34.44 | 35.95 | 0.5845 | 0.9280 | 0.1198 |
| 40 | 33.80 | 36.87 | 0.8902 | 1.1963 | 0.1545 |
| 50 | 32.91 | 37.99 | 1.1796 | 1.3955 | 0.1802 |
| 75 | 29.66 | 41.38 | 1.8129 | 1.7208 | 0.2222 |
| 100 | 25.17 | 45.33 | 2.3387 | 1.9336 | 0.2497 |
| 125 | 19.64 | 49.68 | 2.7887 | 2.1004 | 0.2713 |
| 150 | 13.20 | 54.36 | 3.1842 | 2.2390 | 0.2891 |
| 200 | −2.02 | 64.49 | 3.8592 | 2.4504 | 0.3165 |
| 250 | −19.90 | 75.38 | 4.4225 | 2.5945 | 0.3351 |
| 300 | −40.02 | 86.78 | 4.9048 | 2.6929 | 0.3478 |
| 350 | −62.08 | 98.54 | 5.3254 | 2.7614 | 0.3566 |
| 400 | −85.84 | 110.55 | 5.6975 | 2.8102 | 0.3629 |
| 450 | −111.12 | 122.74 | 6.0306 | 2.8459 | 0.3675 |
| 500 | −137.76 | 135.06 | 6.3319 | 2.8726 | 0.3710 |
| 600 | −194.66 | 159.98 | 6.8592 | 2.9091 | 0.3757 |
| 700 | −255.76 | 185.16 | 7.3095 | 2.9321 | 0.3787 |
| 800 | −320.47 | 210.50 | 7.7020 | 2.9474 | 0.3806 |
| 900 | −388.37 | 235.94 | 8.0499 | 2.9581 | 0.3820 |
| 1000 | −459.11 | 261.47 | 8.3619 | 2.9658 | 0.3830 |

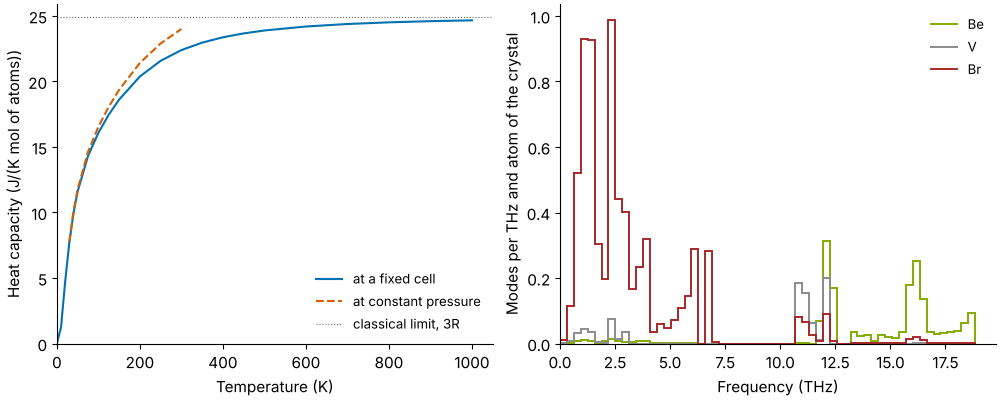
The lattice's heat capacity in S69 (left), and the density of the phonons from which it comes, divided among the elements by their shares of each mode's kinetic energy (right). The curve at constant pressure ends before the strain from warming passes 1.7% in the mean or 3% in one direction.

#### Stiffness

The cell was strained by ±0.6% in each of the six Voigt directions, with shears as engineering strains, and its atoms were relaxed each time. x, y and z are the Cartesian axes in which the conventional cell's unit vectors are a = (1.000, 0.000, −0.001), b = (0.000, 1.000, 0.000), c = (−0.463, 0.000, 0.886). Stresses are in GPa, and positive in tension.

| Strain | xx | yy | zz | yz | xz | xy | Energy (meV/atom) | Largest shift (Å) |
| --- | --- | --- | --- | --- | --- | --- | --- | --- |
| +xx | 0.092 | 0.035 | 0.027 | 0.000 | −0.010 | 0.000 | 0.051 | 0.010 |
| −xx | −0.100 | −0.041 | −0.027 | 0.000 | 0.013 | 0.000 | 0.053 | 0.011 |
| +yy | 0.037 | 0.203 | 0.024 | 0.000 | 0.011 | 0.000 | 0.110 | 0.006 |
| −yy | −0.039 | −0.208 | −0.026 | 0.000 | −0.011 | 0.000 | 0.112 | 0.006 |
| +zz | 0.026 | 0.024 | 0.099 | 0.000 | 0.009 | 0.000 | 0.054 | 0.009 |
| −zz | −0.028 | −0.027 | −0.108 | 0.000 | −0.010 | 0.000 | 0.058 | 0.009 |
| +yz | 0.000 | −0.001 | −0.001 | 0.032 | 0.000 | 0.006 | 0.017 | 0.009 |
| −yz | 0.000 | −0.001 | −0.001 | −0.032 | 0.000 | −0.006 | 0.017 | 0.009 |
| +xz | −0.012 | 0.010 | 0.009 | 0.000 | 0.030 | 0.000 | 0.016 | 0.006 |
| −xz | 0.011 | −0.012 | −0.011 | 0.000 | −0.030 | 0.000 | 0.016 | 0.006 |
| +xy | −0.001 | −0.002 | −0.001 | 0.006 | 0.000 | 0.038 | 0.021 | 0.009 |
| −xy | −0.001 | −0.002 | −0.001 | −0.006 | 0.000 | −0.038 | 0.020 | 0.009 |

Each column of the stiffness is the difference between two such stresses over 0.012. So C₁₁ = (0.092 − (−0.100))/0.012 = 16.0 GPa. Making the matrix symmetric and giving it the relaxed structure's symmetry changes no entry by more than 0.1 GPa.

| C (GPa) | xx | yy | zz | yz | xz | xy |
| --- | --- | --- | --- | --- | --- | --- |
| xx | 16.0 | 6.3 | 4.5 | 0.0 | −1.9 | 0.0 |
| yy | 6.3 | 34.2 | 4.2 | 0.0 | 1.9 | 0.0 |
| zz | 4.5 | 4.2 | 17.3 | 0.0 | 1.6 | 0.0 |
| yz | 0.0 | 0.0 | 0.0 | 5.3 | 0.0 | 0.9 |
| xz | −1.9 | 1.9 | 1.6 | 0.0 | 5.0 | 0.0 |
| xy | 0.0 | 0.0 | 0.0 | 0.9 | 0.0 | 6.4 |

Its least eigenvalue is 4.0 GPa, so it resists every strain. Its inverse is the compliance S, and one over the sum of S's upper left nine entries is the static bulk modulus under even pressure, 9.7 GPa.

#### Grüneisen parameters

The force constants were calculated again in each of the twelve strained cells. A mode with eigenvector e and angular frequency ω then has γᵢ = −⟨e|∂D/∂εᵢ|e⟩/(2ω²) = −∂ln ω/∂εᵢ, where D is the dynamical matrix, and its volume parameter is the mean of γ along x, y and z. The optical modes at Γ are these. Each tensor is given the relaxed structure's symmetry, since a supercell can have less. Modes within 0.005 THz share their mean. No separate long-range electric term is added to the phonons, so the splitting of longitudinal from transverse optical modes is missing at Γ and rough near it.

| Mode | THz | Mostly | γ xx | γ yy | γ zz | γ volume |
| --- | --- | --- | --- | --- | --- | --- |
| 4 | 0.76 | Br 95% | −3.40 | 11.84 | 0.41 | 2.95 |
| 5 | 0.91 | Br 90% | 3.16 | 3.64 | 3.00 | 3.27 |
| 6 | 1.00 | Br 96% | 1.76 | 4.38 | 4.36 | 3.50 |
| 7 | 1.31 | Br 99% | 2.07 | 4.86 | 3.31 | 3.41 |
| 8 | 1.45 | Br 100% | 1.56 | 3.12 | 3.01 | 2.56 |
| 9 | 1.48 | Br 93% | 1.69 | 1.75 | 6.67 | 3.37 |
| 10 | 1.52 | Br 100% | −12.58 | 17.04 | −3.84 | 0.21 |
| 11 | 1.61 | Br 98% | 3.59 | 3.90 | 2.40 | 3.30 |
| 12 | 2.29 | Br 98% | −1.68 | 2.46 | −0.53 | 0.09 |
| 13 | 2.44 | Br 83% | −1.35 | 1.30 | 0.02 | −0.01 |
| 14 | 2.53 | Br 85% | 2.62 | −1.16 | 0.55 | 0.67 |
| 15 | 2.80 | Br 100% | 0.67 | 2.12 | 1.25 | 1.35 |
| 16 | 2.89 | Br 87% | −0.43 | 1.09 | −0.48 | 0.06 |
| 17 | 3.18 | Br 98% | 0.26 | 1.14 | 0.75 | 0.72 |
| 18 | 3.25 | Br 98% | 1.02 | 0.93 | 0.38 | 0.78 |
| 19 | 3.31 | Br 95% | 0.21 | 0.40 | 0.00 | 0.21 |
| 20 | 3.36 | Br 95% | 0.32 | 0.31 | 0.23 | 0.29 |
| 21 | 5.12 | Br 97% | 0.18 | −0.21 | 0.14 | 0.04 |
| 22 | 5.21 | Br 100% | 0.09 | 0.65 | 0.14 | 0.29 |
| 23 | 6.17 | Br 100% | 0.19 | 0.36 | 0.14 | 0.23 |
| 24 | 6.99 | Br 100% | 0.13 | 0.25 | 0.03 | 0.14 |
| 25 | 10.73 | V 69% | −0.78 | 0.66 | 0.00 | −0.04 |
| 26 | 10.87 | V 69% | 1.27 | −0.89 | 0.39 | 0.26 |
| 27 | 11.87 | Be 92% | 0.25 | 0.87 | 0.12 | 0.42 |
| 28 | 11.92 | V 63% | −0.37 | 0.58 | −0.11 | 0.04 |
| 29 | 11.95 | Be 85% | 0.07 | 0.76 | 0.19 | 0.34 |
| 30 | 13.39 | Be 95% | 0.16 | 0.45 | 0.09 | 0.23 |
| 31 | 15.90 | Be 92% | −0.02 | 0.71 | 0.05 | 0.25 |
| 32 | 16.34 | Be 92% | 0.03 | 0.74 | 0.02 | 0.26 |
| 33 | 18.63 | Be 97% | 0.00 | 0.70 | 0.01 | 0.24 |

Over the whole mesh, with the branches numbered by frequency at each wave vector:

| Branch | Range (THz) | Mean γ | Its standard deviation | Heat capacity at 300 K (k) | Mostly |
| --- | --- | --- | --- | --- | --- |
| 1 | 0.08 to 0.91 | 2.73 | 0.80 | 0.996 | Br 93% |
| 2 | 0.12 to 1.06 | 2.83 | 0.57 | 0.999 | Br 92% |
| 3 | 0.21 to 1.10 | 2.95 | 0.39 | 0.998 | Br 94% |
| 4 | 0.65 to 1.18 | 2.90 | 0.36 | 0.998 | Br 94% |
| 5 | 0.77 to 1.28 | 2.88 | 0.35 | 0.997 | Br 94% |
| 6 | 1.00 to 1.32 | 2.92 | 0.30 | 0.997 | Br 94% |
| 7 | 1.10 to 1.45 | 2.70 | 0.52 | 0.996 | Br 95% |
| 8 | 1.26 to 1.52 | 2.81 | 0.30 | 0.996 | Br 95% |
| 9 | 1.37 to 1.69 | 2.21 | 0.58 | 0.995 | Br 96% |
| 10 | 1.45 to 2.12 | 2.04 | 0.70 | 0.994 | Br 98% |
| 11 | 1.58 to 2.27 | 1.19 | 0.82 | 0.992 | Br 97% |
| 12 | 2.17 to 2.36 | 0.32 | 0.38 | 0.989 | Br 97% |
| 13 | 2.19 to 2.46 | 0.25 | 0.36 | 0.988 | Br 89% |
| 14 | 2.30 to 2.53 | 0.67 | 0.16 | 0.987 | Br 90% |
| 15 | 2.39 to 2.80 | 0.75 | 0.38 | 0.986 | Br 93% |
| 16 | 2.46 to 2.92 | 0.56 | 0.27 | 0.985 | Br 90% |
| 17 | 2.52 to 3.15 | 0.76 | 0.40 | 0.983 | Br 95% |
| 18 | 2.87 to 3.20 | 0.28 | 0.19 | 0.981 | Br 91% |
| 19 | 3.30 to 3.91 | 0.31 | 0.09 | 0.973 | Br 97% |
| 20 | 3.36 to 3.97 | 0.40 | 0.05 | 0.971 | Br 97% |
| 21 | 3.96 to 5.08 | 0.21 | 0.12 | 0.959 | Br 98% |
| 22 | 5.25 to 5.94 | 0.20 | 0.02 | 0.935 | Br 99% |
| 23 | 5.99 to 6.17 | 0.21 | 0.01 | 0.924 | Br 100% |
| 24 | 6.76 to 6.97 | 0.10 | 0.01 | 0.907 | Br 100% |
| 25 | 10.74 to 11.11 | 0.06 | 0.10 | 0.781 | V 69% |
| 26 | 10.89 to 11.38 | 0.17 | 0.08 | 0.770 | V 69% |
| 27 | 11.87 to 12.01 | 0.15 | 0.19 | 0.744 | V 47% |
| 28 | 11.92 to 12.29 | 0.37 | 0.10 | 0.739 | Be 85% |
| 29 | 11.95 to 12.35 | 0.31 | 0.16 | 0.736 | Be 71% |
| 30 | 13.41 to 15.88 | 0.21 | 0.02 | 0.638 | Be 94% |
| 31 | 15.77 to 16.37 | 0.24 | 0.02 | 0.593 | Be 92% |
| 32 | 16.12 to 17.04 | 0.24 | 0.03 | 0.578 | Be 93% |
| 33 | 17.06 to 18.84 | 0.25 | 0.02 | 0.517 | Be 97% |

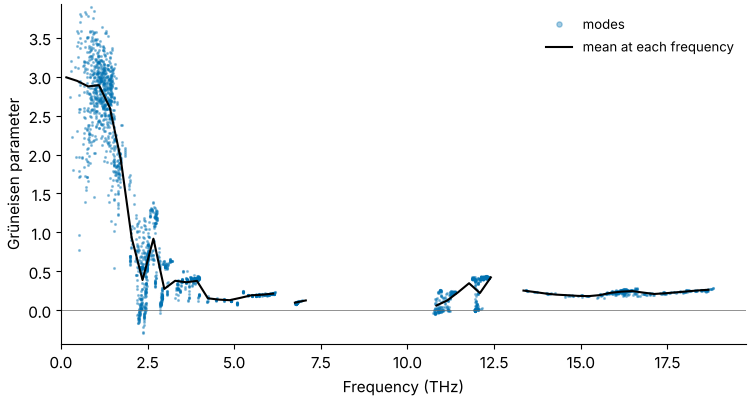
The volume Grüneisen parameters of 2,500 modes of S69 picked at random from the mesh, of which 8 lie outside the plot. A positive one softens as the crystal swells. Modes with a negative one hold 3.9% of the heat capacity at 300 K.

#### Expansion to first order

Warming at a fixed cell builds up a thermal pressure, positive in compression, whose slope with temperature is Σ c·γᵢ/V over the modes, where c is a mode's heat capacity. Letting the cell yield turns that into α = S·Σ c·γ/V. At 300 K, Cv = 2.6929 k per atom and V = 28.921 Å³ per atom, so Cv/V = 1.2856 MPa/K.

| Direction | γ, weighted by heat capacity | Thermal pressure's slope (MPa/K) | α (10⁻⁶/K) |
| --- | --- | --- | --- |
| xx | 0.528 | 0.679 | −23.53 |
| yy | 1.929 | 2.481 | 74.34 |
| zz | 1.017 | 1.308 | 75.46 |
| yz | 0.000 | 0.000 | 0.00 |
| xz | −0.256 | −0.330 | −126.08 |
| xy | 0.000 | 0.000 | 0.00 |

The first three add up to a volume coefficient of 126.3×10⁻⁶/K, and the shears are engineering strains. The tensor's principal values are −54.2, 74.3, 106.1×10⁻⁶/K. Zero-point motion alone swells the static cell by 0.61% in volume. The heat capacity at constant pressure adds T·V·α·C·α, which is 0.1940 k per atom at 300 K.

| T (K) | γ = αBV/Cv | α along a (10⁻⁶/K) | along b | along c | α volume | Volume over the static one (%) | Cp (J/(K mol of atoms)) |
| --- | --- | --- | --- | --- | --- | --- | --- |
| 30 | 1.861 | −12.03 | 43.92 | 73.13 | 84.56 | 0.734 | 7.782 |
| 40 | 1.656 | −15.97 | 52.64 | 84.29 | 97.02 | 0.826 | 10.067 |
| 50 | 1.527 | −18.34 | 57.93 | 90.70 | 104.33 | 0.927 | 11.781 |
| 75 | 1.345 | −21.05 | 64.47 | 98.21 | 113.38 | 1.201 | 14.629 |
| 100 | 1.241 | −22.02 | 67.43 | 101.30 | 117.54 | 1.490 | 16.540 |
| 125 | 1.167 | −22.48 | 69.22 | 102.91 | 120.02 | 1.787 | 18.068 |
| 150 | 1.110 | −22.75 | 70.52 | 103.89 | 121.74 | 2.089 | 19.362 |
| 200 | 1.033 | −23.09 | 72.34 | 105.01 | 123.99 | 2.704 | 21.408 |
| 250 | 0.987 | −23.31 | 73.53 | 105.62 | 125.37 | 3.328 | 22.896 |
| 300 | 0.958 | −23.45 | 74.34 | 105.98 | 126.27 | 3.957 | 24.003 |

Under 30 K the mesh is too coarse for the few modes that count. By 350 K the strain from warming has passed 1.7% in the mean or 3% in one direction, and a theory of first order gives no value.

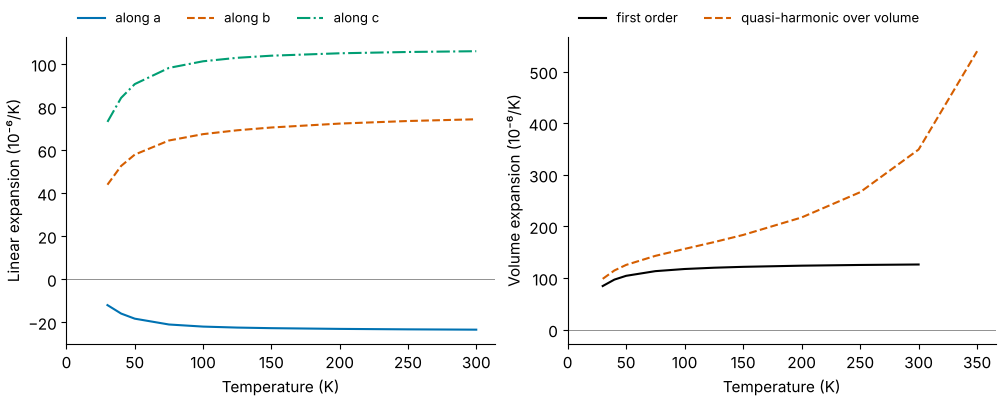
The coefficients of thermal expansion of S69, along the conventional cell's axes to first order (left) and of its volume (right). The first-order curves end before the strain from warming passes 1.7% in the mean or 3% in one direction. The quasi-harmonic curve ends where its least free energy leaves the volumes in the fit, or at 1,000 K.

#### The quasi-harmonic approximation over volume

At each of these volumes the cell's shape and the atoms were relaxed in the static potential, and the phonons were calculated again. Energies are in meV per atom, the static one being measured from the static minimum.

| Change (%) | Volume (Å³/atom) | Static energy | Static pressure (GPa) | Lowest mode (THz) | Mean (THz) | Phonons' free energy at 0 K | 300 K | 600 K | 900 K | In the fit |
| --- | --- | --- | --- | --- | --- | --- | --- | --- | --- | --- |
| −3.5 | 27.908 | 1.07 | 0.384 | 0.09 | 5.720 | 35.48 | −36.50 | −187.73 | −378.00 | no |
| −2.0 | 28.342 | 0.29 | 0.196 | 0.09 | 5.680 | 35.24 | −37.97 | −190.60 | −382.29 | no |
| −1.0 | 28.631 | 0.09 | 0.102 | 0.08 | 5.651 | 35.05 | −39.44 | −193.53 | −386.68 | yes |
| 0.0 | 28.921 | 0.00 | 0.000 | 0.08 | 5.634 | 34.95 | −40.02 | −194.66 | −388.36 | yes |
| 1.0 | 29.210 | 0.09 | −0.093 | 0.08 | 5.617 | 34.84 | −40.76 | −196.11 | −390.54 | yes |
| 2.0 | 29.499 | 0.33 | −0.179 | 0.07 | 5.600 | 34.74 | −41.49 | −197.57 | −392.72 | yes |
| 3.5 | 29.933 | 0.97 | −0.293 | 0.07 | 5.572 | 34.57 | −42.76 | −200.07 | −396.46 | yes |
| 5.0 | 30.367 | 1.90 | −0.390 | 0.06 | 5.547 | 34.41 | −44.03 | −202.59 | −400.23 | yes |
| 7.0 | 30.945 | 3.51 | −0.499 | 0.04 | 5.515 | 34.21 | −45.77 | −206.03 | −405.38 | yes |
| 9.5 | 31.668 | 6.01 | −0.603 | 0.04 | 5.481 | 34.00 | −47.82 | −210.09 | −411.46 | yes |

Modes that are imaginary or under 0.1 THz are left out of the sums, and take their entropy with them. So the fit uses the longest run of volumes round the static one in which a real lowest mode keeps a third of its frequency, the share that is left out changes by under 0.05%, the cell relaxed, and the results lie on smooth curves.

The static energy is fitted by a third-order Birch–Murnaghan curve, which gives the calculated pressures within 0.01 GPa, and the phonons' free energy by a parabola, which misses it at 300 K by at most 0.105 meV per atom. Their sum F is least at the equilibrium volume. There B = V·∂²F/∂V², α = (∂s/∂V)/B with s the entropy, and Cp = Cv + T·V·B·α².

| T (K) | Volume (Å³/atom) | B (GPa) | α volume (10⁻⁶/K) | The same to first order | Cp (J/(K mol of atoms)) |
| --- | --- | --- | --- | --- | --- |
| 0 | 29.1081 | 9.5 | 0.0 | 0.0 | 0.000 |
| 50 | 29.2152 | 9.0 | 125.4 | 104.3 | 11.783 |
| 75 | 29.3139 | 8.6 | 143.0 | 113.4 | 14.584 |
| 100 | 29.4240 | 8.2 | 156.5 | 117.5 | 16.473 |
| 125 | 29.5439 | 7.8 | 169.6 | 120.0 | 18.003 |
| 150 | 29.6745 | 7.4 | 183.5 | 121.7 | 19.325 |
| 200 | 29.9721 | 6.5 | 217.4 | 124.0 | 21.529 |
| 250 | 30.3342 | 5.5 | 266.3 | 125.4 | 23.408 |
| 300 | 30.7980 | 4.4 | 349.0 | 126.3 | 25.420 |
| 350 | 31.4638 | 3.0 | 539.6 | none | 28.808 |

By 400 K the least free energy has left the volumes in the fit, and no value is given.

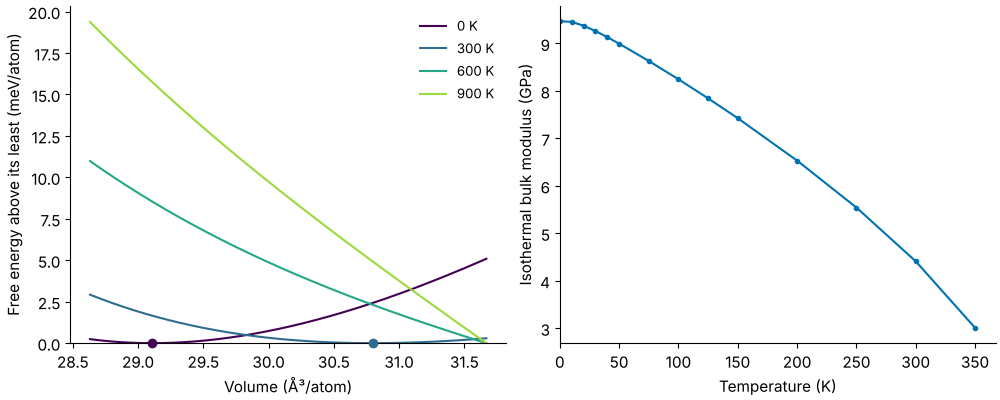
The fitted quasi-harmonic free energy of S69 against volume, each curve measured from its own lowest value, with a dot on each minimum that lies inside the range (left). The bulk modulus is the curvature at the minimum (right).

#### Error bars

The first-order calculation was repeated with a supercell of 671 atoms, a mesh of 12×10×6 and strains of ±1.0%. Its lowest mode is 0.11 THz. At 300 K the two runs give the following.

| Run | α along a (10⁻⁶/K) | along b | along c | α volume | γ = αBV/Cv | Static B (GPa) | Cp (J/(K mol of atoms)) | Entropy (J/(K mol of atoms)) |
| --- | --- | --- | --- | --- | --- | --- | --- | --- |
| Main | −23.45 | 74.34 | 105.98 | 126.27 | 0.96 | 9.75 | 24.00 | 40.78 |
| Repeated | 181.71 | −51.14 | 78.16 | 179.78 | 1.34 | 9.57 | 25.13 | 40.81 |

The fit over volume was repeated without an outer volume.

| Fit | B (GPa) | α volume (10⁻⁶/K) |
| --- | --- | --- |
| All volumes | 4.41 | 349.04 |
| Without the smallest | 4.97 | 306.30 |

The potential was tested against r²SCAN+rVV10 (with parallel spins, and U = 1.90 eV on V, from the calculation of U) in a cell of 22 atoms of S69, at rest and with every atom moved at random by about 0.06 Å along each axis, one way and then the opposite way. The part of the forces that changes sign is harmonic, and the part that keeps its sign is anharmonic.

| Part | DFT's rms force (eV/Å) | The potential's over DFT's, by least squares | Rms miss |
| --- | --- | --- | --- |
| Harmonic | 0.6527 | 0.97 | 6% |
| Anharmonic | 0.1602 | 0.96 | 24% |

Scaling each set of constants to match DFT gives a further row. The expansion goes as the cubic constants over the square of the harmonic ones, γ as their plain ratio, B as the harmonic ones, and the entropy as −1.5R times their logarithm.

| Value | Source | Arithmetic | Change |
| --- | --- | --- | --- |
| Volume expansion, first order (10⁻⁶/K) | supercell, mesh and strain | 179.78 − 126.27 | 53.51 |
| Volume expansion, first order (10⁻⁶/K) | the two theories | 349.04 − 126.27 | 222.77 |
| Volume expansion, first order (10⁻⁶/K) | the potential against DFT | 126.27 × (0.97²/0.96 − 1) | −2.51 |
| Volume expansion, quasi-harmonic over volume (10⁻⁶/K) | the two theories | 126.27 − 349.04 | −222.77 |
| Volume expansion, quasi-harmonic over volume (10⁻⁶/K) | the fit's range | 306.30 − 349.04 | −42.74 |
| Volume expansion, quasi-harmonic over volume (10⁻⁶/K) | the potential against DFT | 349.04 × (0.97²/0.96 − 1) | −6.94 |
| Grüneisen parameter, αBV/Cv | supercell, mesh and strain | 1.34 − 0.96 | 0.38 |
| Grüneisen parameter, αBV/Cv | the two theories | 222.77 × 0.0076, which is BV/Cv in 10⁶ K | 1.69 |
| Grüneisen parameter, αBV/Cv | the potential against DFT | 0.96 × (0.97/0.96 − 1) | 0.01 |
| Cp (J/(K mol of atoms)) | supercell, mesh and strain | 25.13 − 24.00 | 1.13 |
| Cp (J/(K mol of atoms)) | the expansion's bar | 2 × 229.12/234.63 × 1.61, which is Cp − Cv; 234.63 is the sum of the principal expansions without their signs | 3.14 |
| Vibrational entropy (J/(K mol of atoms)) | supercell, mesh and strain | 40.81 − 40.78 | 0.03 |
| Vibrational entropy (J/(K mol of atoms)) | the potential against DFT | 1.5R × ln 0.97 | −0.38 |
| Static bulk modulus (GPa) | supercell, mesh and strain | 9.57 − 9.75 | −0.18 |
| Static bulk modulus (GPa) | the potential against DFT | 9.75 × (1/0.97 − 1) | 0.30 |
| Bulk modulus, quasi-harmonic over volume (GPa) | the fit's range | 4.97 − 4.41 | 0.56 |
| Bulk modulus, quasi-harmonic over volume (GPa) | the potential against DFT | 4.41 × (1/0.97 − 1) | 0.14 |

A value's bar is the root of the sum of the squares of its changes, and at least one in the last place that is printed.

### The polymorph's values

| At 300 K | Value | Error bar | The bar covers |
| --- | --- | --- | --- |
| Volume expansion, first order (10⁻⁶/K) | 126.3 | ±229.1 | supercell, mesh and strain; the two theories; the potential against DFT |
| Volume expansion, quasi-harmonic over volume (10⁻⁶/K) | 349.0 | ±226.9 | the two theories; the fit's range; the potential against DFT |
| Grüneisen parameter, αBV/Cv | 0.96 | ±1.73 | supercell, mesh and strain; the two theories; the potential against DFT |
| Cp (J/(K mol of atoms)) | 24.00 | ±3.34 | supercell, mesh and strain; the expansion's bar |
| Vibrational entropy (J/(K mol of atoms)) | 40.78 | ±0.38 | supercell, mesh and strain; the potential against DFT |
| Static bulk modulus (GPa) | 9.7 | ±0.3 | supercell, mesh and strain; the potential against DFT |
| Bulk modulus, quasi-harmonic over volume (GPa) | 4.4 | ±0.6 | the fit's range; the potential against DFT |
| Cp (J/(g K)) | 0.373 | ±0.052 | supercell, mesh and strain; the expansion's bar |
| Debye temperature of the hot limit, from the mean square frequency (K) | 481 | not calculated | nothing |

The linear expansion of S69 at 300 K, to first order and in 10⁻⁶/K, is:

| Run | Along a | Along b | Along c | Least principal value | Middle | Greatest |
| --- | --- | --- | --- | --- | --- | --- |
| Main | −23.4 | 74.3 | 106.0 | −54.2 | 74.3 | 106.1 |
| Repeated with other settings | 181.7 | −51.1 | 78.2 | −51.1 | 49.2 | 181.7 |

As a test, six supercells were drawn from the harmonic phonons' own distribution of displacements, with zero-point motion. This is the rms force that the harmonic constants miss in them, as a share of the whole, at the first of 100, 300 and 600 K where it passes 40%. The test's supercell is smaller than the phonons', and has harmonic constants of its own. A large share need not shift an element's mean frequency much.

| T (K) | All atoms of S69 | Be | V | Br |
| --- | --- | --- | --- | --- |
| 600 | 51% | 37% | 50% | 54% |

No bar covers anharmonicity beyond the quasi-harmonic level or the functional's error. The test against DFT enters only as overall ratios of the forces in a fixed cell, and strains nothing, so the potential's error can be far over these bars, most of all in the bulk modulus. The two runs' linear values differ by over half of their range, so the anisotropy isn't resolved. The potential has no spins, so magnetic order, its heat capacity and its coupling to the lattice are left out. In S69 51% of the rms force at 600 K isn't harmonic, so its values at that temperature and above are rough. No separate long-range electric term is added to the phonons, so the splitting of longitudinal from transverse optical modes is missing at Γ and rough near it. Values above room temperature assume that the phase survives.

The route over volume fits a parabola to the phonons' free energy and entropy. On the same volumes, other polynomials give:

| T (K) | Fit | Volume expansion (10⁻⁶/K) | Bulk modulus (GPa) |
| --- | --- | --- | --- |
| 300 | Parabola, as above | 349.0 | 4.4 |
| 300 | Cubic | 244.7 | 6.4 |
| 300 | Quartic | 245.9 | 6.3 |

So these quasi-harmonic values hang on the fit's order, which no bar covers. The higher orders also follow the noise more, so they don't replace the parabola's.

## Molecular dynamics of Be2VBr8, polymorph S69

Classical molecular dynamics in a learned interatomic potential, by velocity Verlet with stochastic rescaling of the velocities and of the cell, which sample the constant-temperature, constant-pressure ensemble. It asks whether the structure survives heat, where it melts, and how its atoms move. The nuclei are classical, which overstates the heat capacity and the expansion of light or stiffly bound atoms near room temperature, and understates their motion. The potential has no explicit electrons or spins. The runs last tens of picoseconds in small boxes, so surviving them shows that nothing happens quickly, and says nothing of slow decomposition.

### The box

Relaxed again in the learned potential, the cell has 11 atoms, with a = 5.512, b = 6.537 and c = 10.154 Å, α = 79.1°, β = 105.7° and γ = 114.9°. Its volume is 28.920 Å³ per atom, 1.9% less than in r²SCAN+rVV10. This is the smallest cell with its shortest edges, and all directions below refer to it.

| Atom | Element | x | y | z |
| --- | --- | --- | --- | --- |
| 1 | Be | 0.5091 | 0.5000 | 0.5000 |
| 2 | Be | 0.0093 | 0.5000 | 0.5000 |
| 3 | V | 0.4888 | 0.0000 | 0.0000 |
| 4 | Br | 0.5983 | 0.6903 | 0.0567 |
| 5 | Br | 0.3739 | 0.0561 | 0.1858 |
| 6 | Br | 0.8514 | 0.3097 | 0.9433 |
| 7 | Br | 0.1320 | 0.9439 | 0.8142 |
| 8 | Br | 0.1427 | 0.4306 | 0.3361 |
| 9 | Br | 0.8700 | 0.7774 | 0.4439 |
| 10 | Br | 0.3760 | 0.5694 | 0.6639 |
| 11 | Br | 0.6486 | 0.2226 | 0.5561 |

It was repeated 4×3×2 times, which gives 264 atoms and a box 17.7 Å wide at its narrowest. The time step was 2 fs, set by the lightest atom.

### Heating until it flows

Three independent runs began at 100 K and were heated at 20 K/ps at zero pressure, with the cell free to change size and shape. The first run's table has every element. Each row is a mean over 2 ps. An element's order is the projection of its 20 strongest Bragg amplitudes on those of the crystal at rest, Re Σ F(hkl) F₀(hkl)* / Σ |F₀(hkl)|². Vibration lowers it gently, and melting takes it to 0. Its move is the mean squared shift, in Å², of its atoms' mean positions since two rows before. The order counts as lost from where its mean over the atoms stays under 0.25, which sliding layers or turning groups can bring about too. The box flows from where every element's move stays over 1.5 Å².

| T (K) | Enthalpy (meV/atom) | V (Å³/atom) | Be order | V order | Br order | Mean order | Be move | V move | Br move |
| --- | --- | --- | --- | --- | --- | --- | --- | --- | --- |
| 120 | 0.0 | 29.285 | 0.98 | 0.99 | 0.93 | 0.95 | 0.00 | 0.00 | 0.00 |
| 160 | 10.4 | 29.329 | 0.97 | 0.99 | 0.91 | 0.93 | 0.00 | 0.00 | 0.00 |
| 200 | 20.6 | 29.954 | 0.97 | 0.98 | 0.87 | 0.90 | 0.00 | 0.00 | 0.00 |
| 240 | 31.1 | 29.902 | 0.97 | 0.98 | 0.86 | 0.89 | 0.00 | 0.00 | 0.01 |
| 280 | 39.2 | 29.930 | 0.96 | 0.97 | 0.85 | 0.88 | 0.00 | 0.00 | 0.01 |
| 320 | 50.3 | 29.983 | 0.96 | 0.97 | 0.83 | 0.86 | 0.00 | 0.00 | 0.01 |
| 360 | 61.8 | 30.633 | 0.95 | 0.97 | 0.80 | 0.84 | 0.00 | 0.01 | 0.01 |
| 400 | 70.3 | 31.025 | 0.93 | 0.96 | 0.76 | 0.81 | 0.01 | 0.01 | 0.01 |
| 440 | 80.7 | 31.050 | 0.93 | 0.95 | 0.73 | 0.78 | 0.01 | 0.01 | 0.02 |
| 480 | 100.7 | 31.656 | 0.91 | 0.94 | 0.68 | 0.74 | 0.01 | 0.02 | 0.03 |
| 520 | 106.9 | 31.155 | 0.92 | 0.94 | 0.70 | 0.76 | 0.01 | 0.02 | 0.02 |
| 560 | 123.2 | 31.367 | 0.90 | 0.93 | 0.66 | 0.73 | 0.02 | 0.02 | 0.03 |
| 600 | 132.7 | 31.699 | 0.88 | 0.90 | 0.59 | 0.67 | 0.02 | 0.03 | 0.04 |
| 640 | 141.6 | 32.510 | 0.87 | 0.91 | 0.56 | 0.65 | 0.02 | 0.05 | 0.06 |
| 680 | 154.9 | 33.630 | 0.84 | 0.90 | 0.50 | 0.60 | 0.03 | 0.06 | 0.09 |
| 720 | 174.2 | 33.826 | 0.83 | 0.87 | 0.45 | 0.56 | 0.05 | 0.09 | 0.12 |
| 760 | 181.8 | 34.469 | 0.83 | 0.84 | 0.41 | 0.52 | 0.05 | 0.13 | 0.17 |
| 800 | 187.2 | 34.620 | 0.80 | 0.82 | 0.34 | 0.47 | 0.16 | 0.25 | 0.53 |
| 840 | 213.4 | 35.931 | 0.73 | 0.70 | 0.21 | 0.35 | 0.25 | 0.62 | 1.36 |
| 880 | 240.6 | 37.531 | 0.52 | 0.61 | 0.07 | 0.20 | 0.68 | 1.08 | 3.07 |
| 920 | 249.4 | 38.103 | 0.46 | 0.43 | 0.02 | 0.14 | 1.18 | 2.41 | 5.16 |
| 960 | 251.3 | 39.064 | 0.36 | 0.43 | 0.02 | 0.12 | 1.43 | 2.54 | 5.46 |
| 1000 | 282.9 | 40.374 | 0.33 | 0.21 | 0.00 | 0.08 | 3.58 | 4.91 | 8.68 |
| 1040 | 293.7 | 41.403 | 0.30 | 0.21 | 0.03 | 0.09 | 4.01 | 7.82 | 10.80 |
| 1080 | 317.7 | 42.994 | 0.20 | 0.08 | 0.01 | 0.05 | 8.60 | 8.75 | 12.62 |
| 1120 | 329.2 | 44.292 | 0.15 | 0.02 | 0.01 | 0.03 | 8.07 | 8.75 | 12.61 |
| 1160 | 342.6 | 44.899 | 0.09 | 0.05 | 0.01 | 0.03 | 9.84 | 11.12 | 15.42 |
| 1200 | 348.8 | 45.863 | 0.02 | 0.02 | -0.01 | 0.00 | 11.88 | 13.91 | 17.82 |
| 1240 | 378.0 | 46.967 | 0.01 | -0.02 | 0.00 | 0.00 | 13.19 | 16.67 | 20.22 |

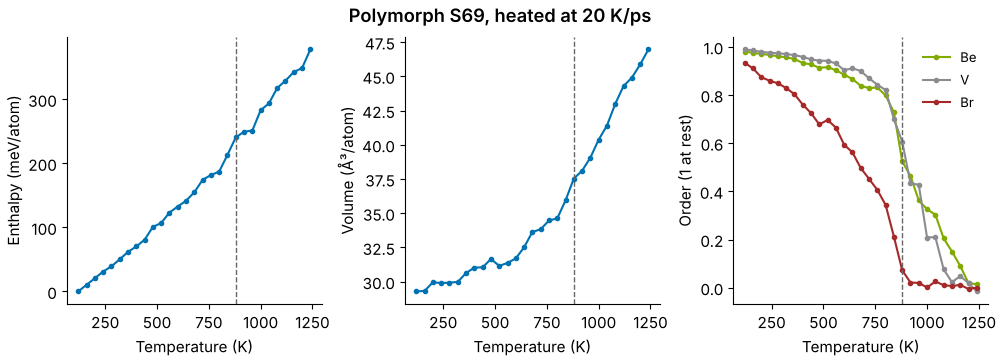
The enthalpy (from the first point), volume and each element's order as polymorph S69 is heated at 20 K/ps in the learned potential. The dashed line, at 880 K, is where the order's mean over the atoms falls under 0.25 for good.

Heated at 20 K/ps, the crystal lost its order at about 880 K, and all its atoms flowed from about 1000 K. A perfect crystal with no surface superheats at this rate, so it would melt below where it flowed.

Another run, with the order's mean over the atoms, and the least move among the elements:

| T (K) | Enthalpy (meV/atom) | V (Å³/atom) | Mean order | Move |
| --- | --- | --- | --- | --- |
| 120 | 0.0 | 29.130 | 0.95 | 0.00 |
| 160 | 9.5 | 29.543 | 0.93 | 0.00 |
| 200 | 18.6 | 29.488 | 0.92 | 0.00 |
| 240 | 27.5 | 29.888 | 0.90 | 0.00 |
| 280 | 40.6 | 30.207 | 0.88 | 0.00 |
| 320 | 54.1 | 30.404 | 0.86 | 0.00 |
| 360 | 62.5 | 30.611 | 0.84 | 0.00 |
| 400 | 72.5 | 31.056 | 0.81 | 0.01 |
| 440 | 87.9 | 31.622 | 0.78 | 0.01 |
| 480 | 96.4 | 31.636 | 0.75 | 0.01 |
| 520 | 105.6 | 31.954 | 0.73 | 0.02 |
| 560 | 110.0 | 31.888 | 0.70 | 0.02 |
| 600 | 126.8 | 32.460 | 0.67 | 0.02 |
| 640 | 142.0 | 32.895 | 0.66 | 0.02 |
| 680 | 156.5 | 33.462 | 0.58 | 0.05 |
| 720 | 167.0 | 33.802 | 0.58 | 0.06 |
| 760 | 181.8 | 34.156 | 0.55 | 0.11 |
| 800 | 193.4 | 35.320 | 0.48 | 0.14 |
| 840 | 212.7 | 36.710 | 0.27 | 0.79 |
| 880 | 220.3 | 37.385 | 0.24 | 0.99 |
| 920 | 231.6 | 37.814 | 0.20 | 1.47 |
| 960 | 242.0 | 38.218 | 0.15 | 2.25 |
| 1000 | 266.2 | 39.751 | 0.08 | 2.23 |
| 1040 | 271.5 | 40.757 | 0.05 | 2.76 |
| 1080 | 295.0 | 41.669 | 0.05 | 2.74 |
| 1120 | 313.9 | 42.369 | 0.02 | 3.98 |
| 1160 | 332.1 | 43.677 | 0.02 | 6.08 |
| 1200 | 348.4 | 43.814 | 0.01 | 8.48 |
| 1240 | 375.9 | 45.172 | 0.01 | 13.29 |

Another run, with the order's mean over the atoms, and the least move among the elements:

| T (K) | Enthalpy (meV/atom) | V (Å³/atom) | Mean order | Move |
| --- | --- | --- | --- | --- |
| 120 | 0.0 | 29.326 | 0.95 | 0.00 |
| 160 | 10.2 | 29.389 | 0.94 | 0.00 |
| 200 | 20.7 | 29.613 | 0.92 | 0.00 |
| 240 | 32.6 | 30.067 | 0.90 | 0.00 |
| 280 | 40.4 | 30.209 | 0.88 | 0.00 |
| 320 | 53.5 | 30.168 | 0.87 | 0.00 |
| 360 | 65.1 | 30.639 | 0.84 | 0.01 |
| 400 | 72.7 | 30.869 | 0.81 | 0.01 |
| 440 | 83.5 | 30.843 | 0.79 | 0.01 |
| 480 | 95.9 | 31.525 | 0.74 | 0.01 |
| 520 | 111.1 | 31.242 | 0.75 | 0.01 |
| 560 | 116.5 | 31.514 | 0.73 | 0.02 |
| 600 | 124.2 | 31.516 | 0.71 | 0.02 |
| 640 | 138.0 | 32.468 | 0.67 | 0.02 |
| 680 | 161.1 | 33.049 | 0.62 | 0.03 |
| 720 | 166.6 | 33.620 | 0.54 | 0.07 |
| 760 | 184.8 | 34.348 | 0.50 | 0.10 |
| 800 | 194.6 | 35.142 | 0.45 | 0.15 |
| 840 | 205.9 | 36.731 | 0.33 | 0.40 |
| 880 | 224.4 | 38.013 | 0.23 | 0.58 |
| 920 | 242.6 | 38.895 | 0.20 | 1.81 |
| 960 | 259.2 | 39.333 | 0.12 | 3.25 |
| 1000 | 266.1 | 40.672 | 0.09 | 1.61 |
| 1040 | 286.5 | 41.571 | 0.07 | 4.73 |
| 1080 | 290.7 | 42.139 | 0.06 | 3.87 |
| 1120 | 306.9 | 42.646 | 0.05 | 7.40 |
| 1160 | 333.2 | 43.421 | 0.05 | 3.65 |
| 1200 | 349.4 | 43.416 | 0.04 | 9.19 |
| 1240 | 360.1 | 43.783 | 0.04 | 9.60 |
| 1280 | 388.7 | 44.954 | 0.03 | 10.93 |

Read in the same way, the runs give:

| Run | Order lost (K) | Flows (K) |
| --- | --- | --- |
| 1 | 880 | 1000 |
| 2 | 880 | 960 |
| 3 | 880 | 920 |

Over 3 independent heating runs the order was lost at 880 ± 20 K. That error is the runs' scatter, and leaves out the potential's own. It is the standard error of the mean, or half the step between rows if that is larger.

### The crystal beside its own melt

A second copy of the box was melted, and cooled to 760 K. That melt and the crystal were each followed there for 8 ps at zero pressure. The enthalpy is from the crystal at rest. Errors are from five blocks, and are doubled, since blocks so short are correlated.

|  | Enthalpy (meV/atom) | V (Å³/atom) |
| --- | --- | --- |
| Crystal | 219.7 ± 6.3 | 35.408 ± 0.841 |
| Melt | 275.3 ± 3.9 | 44.968 ± 0.607 |

So the heat of melting at that temperature is 275.3 − 219.7 = 56 ± 7 meV per atom, and the volume changes by 44.968/35.408 − 1 = 27%. A melt that is thick at that temperature may not have had time to settle, which those errors leave out.

A surface takes away the barrier to melting, so such a melt was stacked on a slab of the crystal 42.6 Å thick, cut across the c axis where that leaves the least dipole. That gave 792 atoms, 70.9 Å long, with two interfaces of 427 Å². Copies settled for 4 ps at each temperature and then ran for 40 ps at zero pressure. Melting takes up heat and freezing gives it out, so the enthalpy shows which side grows. The table has it in meV per atom, from the mean of each run's first three values.

| Time (ps) | 380 K | 450 K | 530 K | 600 K | 680 K | 760 K | 830 K | 910 K | 980 K |
| --- | --- | --- | --- | --- | --- | --- | --- | --- | --- |
| 1 | 3.5 | 2.2 | 2.1 | -1.2 | -1.9 | 0.4 | 1.4 | -3.9 | 0.7 |
| 3 | -1.0 | 0.2 | -1.1 | -1.1 | 0.4 | -2.5 | -0.6 | 1.5 | -3.9 |
| 5 | -2.5 | -2.4 | -0.9 | 2.4 | 1.6 | 2.0 | -0.9 | 2.4 | 3.2 |
| 7 | -4.3 | -5.1 | -5.0 | -5.7 | 4.1 | 4.7 | 0.7 | -1.6 | 7.6 |
| 9 | -4.5 | -5.0 | -7.1 | -8.4 | 2.5 | 8.3 | 9.5 | 3.3 | 2.2 |
| 11 | -3.9 | -4.5 | -7.2 | -8.8 | -0.3 | 2.7 | 5.0 | 11.5 | 2.5 |
| 13 | -6.0 | -8.6 | -6.3 | -7.3 | 1.8 | 5.1 | 7.0 | 14.4 | 0.3 |
| 15 | -4.7 | -7.4 | -9.7 | -6.2 | 6.5 | 7.2 | 5.3 | 12.6 | 3.4 |
| 17 | -4.2 | -6.4 | -8.8 | -5.2 | 4.0 | 8.8 | 3.4 | 21.9 | 2.3 |
| 19 | -5.1 | -5.0 | -3.0 | -6.6 | 6.0 | 5.2 | 1.6 | 16.8 | 8.9 |
| 21 | -6.3 | -9.7 | -5.8 | -5.1 | 5.4 | 6.9 | 4.9 | 19.2 | 16.4 |
| 23 | -8.2 | -8.1 | -10.4 | -5.2 | 0.8 | 1.5 | 9.9 | 15.5 | 13.3 |
| 25 | -7.7 | -11.2 | -8.9 | -3.7 | 0.7 | 3.8 | 9.0 | 18.1 | 14.9 |
| 27 | -7.3 | -9.4 | -9.4 | -4.2 | 5.7 | 5.7 | 13.7 | 20.7 | 16.0 |
| 29 | -6.6 | -9.2 | -7.2 | -4.1 | 2.8 | 7.4 | 7.8 | 11.3 | 22.3 |
| 31 | -7.5 | -11.5 | -5.4 | -1.4 | 2.9 | 7.2 | 9.5 | 17.5 | 20.9 |
| 33 | -9.2 | -7.6 | -7.9 | -1.4 | 1.5 | 5.5 | 6.5 | 19.4 | 16.9 |
| 35 | -9.8 | -10.8 | -6.1 | -2.6 | 5.2 | 6.2 | 8.3 | 22.1 | 23.6 |
| 37 | -9.1 | -11.3 | -10.7 | -5.3 | 9.5 | 9.8 | 9.4 | 20.9 | 27.2 |
| 39 | -9.9 | -11.5 | -6.8 | -4.0 | 3.5 | 8.0 | 9.1 | 20.4 | 39.0 |

The mean of the last three values, over the heat of melting of 56 meV per atom, is the run's rise, which is about the share of the box that melted between those times. It misses what melted sooner, so it can be small in a hot run whose slab has gone. Its error is from the scatter between successive values, taken 1.6 times since they are correlated. The table also gives the share of each element's atoms in the slab that ended within 1.5 Å of where they began, and the share of the melt's atoms within 0.7 Å of the crystal's lattice, carried on beyond its faces, at the start and at the end. A run melts if its rise is over 6% and over twice its error. If instead no element kept 30% of its places, its slab counts as gone, by melting while it settled, provided that a colder run melted. Otherwise it has only left its places, as sliding would do too. It grows if half the melt ends on the lattice, or if the enthalpy fell by 6% and the share on the lattice rose by 10 points, since a cold melt also gives out heat by relaxing.

| T (K) | Rise (%) | Be kept (%) | V kept (%) | Br kept (%) | Melt on the lattice (%) | Verdict |
| --- | --- | --- | --- | --- | --- | --- |
| 380 | -17 ± 2 | 100 | 75 | 87 | 2 to 2 | steady |
| 450 | -20 ± 4 | 100 | 75 | 88 | 4 to 5 | steady |
| 530 | -14 ± 5 | 100 | 77 | 85 | 3 to 4 | steady |
| 600 | -7 ± 4 | 26 | 0 | 13 | 2 to 2 | left its places |
| 680 | 11 ± 5 | 30 | 19 | 11 | 2 to 2 | melts |
| 760 | 14 ± 5 | 3 | 0 | 3 | 2 to 2 | melts |
| 830 | 16 ± 6 | 0 | 0 | 1 | 3 to 2 | melts |
| 910 | 38 ± 8 | 3 | 0 | 1 | 2 to 2 | melts |
| 980 | 54 ± 8 | 0 | 0 | 0 | 2 to 2 | melts |

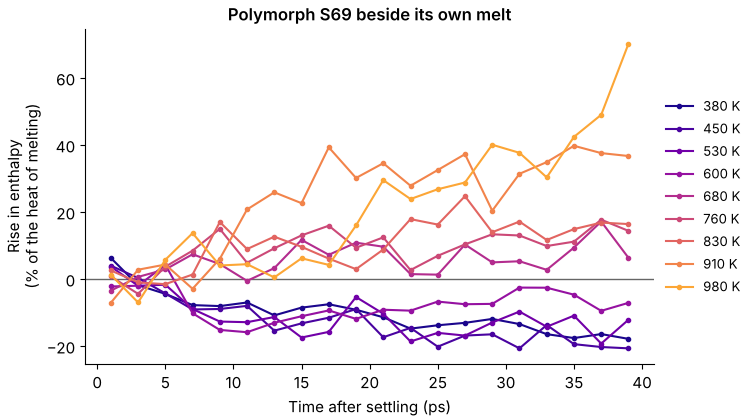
The enthalpy of a box of polymorph S69 and its melt against time, at 9 temperatures, from each run's start and as a share of the heat of melting. A rising line is melting, and a falling one is growth or a relaxing melt. A level line is a slab that neither melts nor grows, or one that has already gone.

Beside its own melt it melted from 680 K, and at 600 K did not clearly melt in 40 ps. It was never seen to grow, so the melting point may be well below 680 K, and below runs in which the slab stood. A complex crystal grows far more slowly than it melts, and a slab this thin can melt a little below the bulk. This is melting to a liquid of the same composition, and a real sample may first split into other compounds, which takes longer than any of these runs.

### Runs at fixed temperatures

Independent runs began from the crystal at rest. Each settled for 10 ps and was measured for 20 ps at zero pressure, and then ran for 20 ps in its mean cell with a weak thermostat, so that the vibrations are undisturbed. The temperatures were chosen from the runs above. The enthalpy is measured from the crystal at rest, and errors are from five blocks.

| T set (K) | T found (K) | Enthalpy (meV/atom) | V (Å³/atom) | a (Å) | b (Å) | c (Å) | α (°) | β (°) | γ (°) |
| --- | --- | --- | --- | --- | --- | --- | --- | --- | --- |
| 300 | 305 | 80.2 ± 0.7 | 30.412 ± 0.048 | 5.557 ± 0.009 | 6.599 ± 0.006 | 10.429 ± 0.016 | 79.61 ± 0.07 | 105.51 ± 0.14 | 114.37 ± 0.15 |
| 350 | 352 | 93.3 ± 1.4 | 30.892 ± 0.088 | 5.555 ± 0.008 | 6.721 ± 0.017 | 10.444 ± 0.030 | 79.44 ± 0.33 | 105.44 ± 0.31 | 114.86 ± 0.26 |
| 425 | 432 | 115.5 ± 1.1 | 31.505 ± 0.087 | 5.581 ± 0.012 | 6.694 ± 0.019 | 10.563 ± 0.042 | 80.01 ± 0.06 | 105.01 ± 0.38 | 114.20 ± 0.22 |
| 500 | 501 | 135.1 ± 1.0 | 31.933 ± 0.159 | 5.585 ± 0.012 | 6.816 ± 0.019 | 10.616 ± 0.018 | 79.54 ± 0.18 | 105.13 ± 0.33 | 115.36 ± 0.29 |
| 550 | 561 | 152.5 ± 1.1 | 32.449 ± 0.111 | 5.613 ± 0.015 | 6.734 ± 0.012 | 10.682 ± 0.032 | 80.67 ± 0.17 | 104.90 ± 0.30 | 113.49 ± 0.19 |

A run that is still changing shows a drift. These are successive tenths of each measured stretch, as the enthalpy in meV per atom and V in Å³ per atom.

| Tenth | 300 K | 350 K | 425 K | 500 K | 550 K |
| --- | --- | --- | --- | --- | --- |
| 1 | 79.4, 30.368 | 93.0, 31.005 | 110.3, 31.221 | 132.9, 31.558 | 155.4, 32.586 |
| 2 | 77.6, 30.452 | 93.6, 30.676 | 113.3, 31.571 | 134.1, 31.677 | 149.8, 32.662 |
| 3 | 80.7, 30.483 | 89.9, 30.693 | 114.7, 31.742 | 128.2, 31.280 | 154.4, 32.421 |
| 4 | 82.4, 30.380 | 89.3, 30.723 | 114.2, 31.611 | 136.3, 31.773 | 150.7, 32.168 |
| 5 | 80.5, 30.489 | 91.9, 30.747 | 117.3, 31.521 | 133.8, 31.935 | 149.4, 32.202 |
| 6 | 80.4, 30.463 | 90.0, 30.697 | 117.5, 31.466 | 136.6, 32.058 | 147.9, 32.133 |
| 7 | 78.5, 30.548 | 92.6, 30.851 | 118.4, 31.748 | 136.8, 32.285 | 153.2, 32.303 |
| 8 | 78.6, 30.467 | 100.0, 31.220 | 117.3, 31.680 | 136.6, 32.449 | 152.2, 32.466 |
| 9 | 80.6, 30.321 | 96.1, 31.254 | 118.0, 31.417 | 133.2, 32.154 | 157.6, 32.592 |
| 10 | 83.3, 30.145 | 97.1, 31.057 | 114.2, 31.075 | 142.6, 32.161 | 153.8, 32.961 |

Straight lines were put through the runs at 300, 350, 425, 500 and 550 K. They take the two coldest runs, and further ones for as long as the framework stands, no element diffuses and the relaxed frame stays within 3 meV per atom of the coldest's (below). A line's slope is Σ (T − T̄) y / Σ (T − T̄)², where T is the temperature found and Σ (T − T̄)² = 43915 K². With y = ln V, the volume's expansion is 10.777/43915 = 245 ± 15 × 10⁻⁶/K. The same for a, b and c gives 39 ± 10, 81 ± 44 and 98 ± 12 × 10⁻⁶/K. With y the enthalpy in meV, the heat capacity is 12373/43915 = 0.2818 meV/K per atom, or 3.27 ± 0.06 k. The errors are from the blocks' errors, or from the points' scatter about the line where that is larger. These are means over that range with classical nuclei, and a classical harmonic crystal has exactly 3 k.

### Whether it survives

The last frame of each run was relaxed at 0 K, cell and all. A crystal that only vibrated returns to its starting energy, one that gathered defects ends above it, and an end below it is a lower structure or distortion that this box can hold. The framework counts as standing if the order's mean over the atoms is over 0.2 and some element's is over 0.3.

| T (K) | Be order | V order | Br order | Mean order | Relaxed energy (meV/atom) | Relaxed V (Å³/atom) | Atoms off their sites |
| --- | --- | --- | --- | --- | --- | --- | --- |
| 300 | 0.95 | 0.96 | 0.80 | 0.84 | 0.0 | 28.869 | 0 |
| 350 | 0.94 | 0.96 | 0.76 | 0.81 | 0.0 | 28.877 | 0 |
| 425 | 0.93 | 0.94 | 0.70 | 0.77 | 0.0 | 28.889 | 0 |
| 500 | 0.90 | 0.93 | 0.65 | 0.72 | 0.0 | 28.905 | 0 |
| 550 | 0.91 | 0.92 | 0.62 | 0.70 | 0.0 | 28.899 | 0 |

The framework stood for 50 ps at 300, 350, 425, 500 and 550 K. Relaxed at 0 K, the last frame from 300, 350, 425, 500 and 550 K returned to the starting structure. No element's own diffusion was resolved while the framework stood.

### Thermal motion

The atoms' paths were followed over the last 40 ps of each run.

The mean squared displacement of Be, in Å²:

| Time (ps) | 300 K | 350 K | 425 K | 500 K | 550 K |
| --- | --- | --- | --- | --- | --- |
| 0.05 | 0.040 | 0.047 | 0.058 | 0.076 | 0.085 |
| 0.10 | 0.058 | 0.068 | 0.083 | 0.101 | 0.110 |
| 0.15 | 0.087 | 0.102 | 0.126 | 0.154 | 0.168 |
| 0.25 | 0.114 | 0.137 | 0.172 | 0.212 | 0.230 |
| 0.45 | 0.173 | 0.214 | 0.268 | 0.333 | 0.357 |
| 0.75 | 0.202 | 0.264 | 0.361 | 0.454 | 0.493 |
| 1.35 | 0.149 | 0.180 | 0.265 | 0.347 | 0.398 |
| 2.30 | 0.142 | 0.176 | 0.235 | 0.300 | 0.343 |
| 4.00 | 0.141 | 0.181 | 0.252 | 0.303 | 0.398 |
| 6.00 | 0.157 | 0.182 | 0.262 | 0.315 | 0.384 |
| 8.00 | 0.145 | 0.190 | 0.275 | 0.308 | 0.390 |
| 10.00 | 0.153 | 0.192 | 0.258 | 0.326 | 0.363 |
| 12.00 | 0.146 | 0.193 | 0.264 | 0.315 | 0.386 |
| 14.00 | 0.155 | 0.195 | 0.252 | 0.323 | 0.384 |
| 16.00 | 0.147 | 0.178 | 0.244 | 0.317 | 0.446 |

The mean squared displacement of V, in Å²:

| Time (ps) | 300 K | 350 K | 425 K | 500 K | 550 K |
| --- | --- | --- | --- | --- | --- |
| 0.05 | 0.021 | 0.023 | 0.029 | 0.034 | 0.036 |
| 0.10 | 0.041 | 0.046 | 0.059 | 0.067 | 0.073 |
| 0.15 | 0.082 | 0.093 | 0.118 | 0.137 | 0.147 |
| 0.25 | 0.141 | 0.159 | 0.202 | 0.238 | 0.253 |
| 0.45 | 0.229 | 0.264 | 0.347 | 0.422 | 0.454 |
| 0.75 | 0.217 | 0.268 | 0.380 | 0.496 | 0.560 |
| 1.35 | 0.170 | 0.210 | 0.291 | 0.402 | 0.457 |
| 2.30 | 0.169 | 0.205 | 0.293 | 0.352 | 0.420 |
| 4.00 | 0.164 | 0.207 | 0.287 | 0.352 | 0.440 |
| 6.00 | 0.174 | 0.198 | 0.297 | 0.366 | 0.465 |
| 8.00 | 0.167 | 0.221 | 0.294 | 0.367 | 0.441 |
| 10.00 | 0.177 | 0.211 | 0.261 | 0.368 | 0.468 |
| 12.00 | 0.174 | 0.213 | 0.303 | 0.379 | 0.441 |
| 14.00 | 0.177 | 0.218 | 0.293 | 0.373 | 0.473 |
| 16.00 | 0.157 | 0.206 | 0.282 | 0.362 | 0.474 |

The mean squared displacement of Br, in Å²:

| Time (ps) | 300 K | 350 K | 425 K | 500 K | 550 K |
| --- | --- | --- | --- | --- | --- |
| 0.05 | 0.021 | 0.024 | 0.030 | 0.035 | 0.040 |
| 0.10 | 0.067 | 0.078 | 0.098 | 0.113 | 0.127 |
| 0.15 | 0.120 | 0.139 | 0.176 | 0.204 | 0.228 |
| 0.25 | 0.214 | 0.250 | 0.318 | 0.371 | 0.414 |
| 0.45 | 0.316 | 0.385 | 0.509 | 0.610 | 0.698 |
| 0.75 | 0.297 | 0.386 | 0.557 | 0.705 | 0.848 |
| 1.35 | 0.237 | 0.292 | 0.418 | 0.552 | 0.674 |
| 2.30 | 0.235 | 0.293 | 0.408 | 0.504 | 0.631 |
| 4.00 | 0.229 | 0.297 | 0.414 | 0.509 | 0.664 |
| 6.00 | 0.244 | 0.295 | 0.424 | 0.530 | 0.681 |
| 8.00 | 0.234 | 0.314 | 0.426 | 0.522 | 0.670 |
| 10.00 | 0.241 | 0.310 | 0.414 | 0.522 | 0.670 |
| 12.00 | 0.236 | 0.310 | 0.432 | 0.523 | 0.673 |
| 14.00 | 0.246 | 0.312 | 0.410 | 0.522 | 0.690 |
| 16.00 | 0.233 | 0.293 | 0.406 | 0.517 | 0.710 |

U is the variance of an atom's position along one direction, for the atoms that kept to one site, with their mean position over each picosecond within 1 Å of it, and B = 8π²U is the thermal factor that diffraction would measure. Their errors are from the scatter among copies of one site, and from how far the run was off its temperature, and are doubled, since the copies don't move independently. The counts and the furthest move compare an atom's mean position in the last picosecond with that in the first, so they leave out vibration and fast turning. D is a sixth of the slope of the mean squared displacement, between a tenth and four tenths of the run. It is resolved if it's over three times its error, from resampling the atoms, and ten atoms went beyond 2 Å, or if it's over twice its error and five went beyond 6 Å. The element then diffuses if two went beyond 6 Å, and otherwise D is an upper limit. Short of that, it changes place if any atom went beyond 2 Å, and strays if over a quarter of its atoms didn't keep to one site. Otherwise it vibrates, off its site if half its atoms ended over 0.5 Å from any.

| T (K) | Element | Atoms | Kept one site | Median from a site (Å) | U (Å²) | B (Å²) | Over 2 Å | Over 6 Å | Furthest (Å) | D (cm²/s) | Verdict |
| --- | --- | --- | --- | --- | --- | --- | --- | --- | --- | --- | --- |
| 300 | Be | 48 | 48 | 0.10 | 0.0250 ± 0.0010 | 1.98 ± 0.08 | 0 | 0 | 0.2 | not resolved | vibrates |
| 300 | V | 24 | 24 | 0.11 | 0.0292 ± 0.0014 | 2.30 ± 0.11 | 0 | 0 | 0.2 | not resolved | vibrates |
| 300 | Br | 192 | 192 | 0.12 | 0.0401 ± 0.0015 | 3.16 ± 0.12 | 0 | 0 | 0.3 | not resolved | vibrates |
| 350 | Be | 48 | 48 | 0.09 | 0.0314 ± 0.0008 | 2.48 ± 0.06 | 0 | 0 | 0.3 | not resolved | vibrates |
| 350 | V | 24 | 24 | 0.14 | 0.0352 ± 0.0016 | 2.78 ± 0.12 | 0 | 0 | 0.3 | not resolved | vibrates |
| 350 | Br | 192 | 192 | 0.15 | 0.0502 ± 0.0009 | 3.96 ± 0.07 | 0 | 0 | 0.5 | not resolved | vibrates |
| 425 | Be | 48 | 48 | 0.16 | 0.0428 ± 0.0017 | 3.38 ± 0.14 | 0 | 0 | 0.4 | not resolved | vibrates |
| 425 | V | 24 | 24 | 0.19 | 0.0489 ± 0.0024 | 3.86 ± 0.19 | 0 | 0 | 0.4 | not resolved | vibrates |
| 425 | Br | 192 | 192 | 0.20 | 0.0705 ± 0.0024 | 5.57 ± 0.19 | 0 | 0 | 0.6 | not resolved | vibrates |
| 500 | Be | 48 | 48 | 0.20 | 0.0547 ± 0.0013 | 4.32 ± 0.11 | 0 | 0 | 0.6 | not resolved | vibrates |
| 500 | V | 24 | 24 | 0.21 | 0.0632 ± 0.0025 | 4.99 ± 0.20 | 0 | 0 | 0.6 | not resolved | vibrates |
| 500 | Br | 192 | 190 | 0.22 | 0.0887 ± 0.0013 | 7.00 ± 0.10 | 0 | 0 | 0.9 | not resolved | vibrates |
| 550 | Be | 48 | 48 | 0.19 | 0.0618 ± 0.0028 | 4.88 ± 0.22 | 0 | 0 | 0.5 | not resolved | vibrates |
| 550 | V | 24 | 24 | 0.24 | 0.0728 ± 0.0042 | 5.75 ± 0.34 | 0 | 0 | 0.7 | not resolved | vibrates |
| 550 | Br | 192 | 170 | 0.27 | 0.1032 ± 0.0043 | 8.15 ± 0.34 | 0 | 0 | 1.3 | not resolved | vibrates |

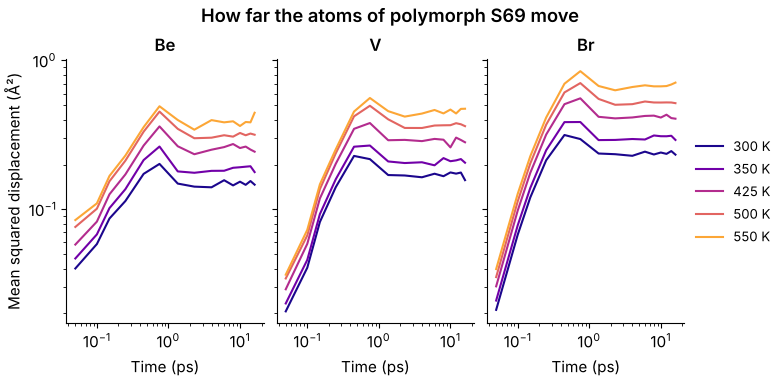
Each element's mean squared displacement against time in polymorph S69, with no defects put in. A level line is bounded motion, such as vibration or a group's turning, and one that keeps rising is hopping, diffusion or the sliding of layers or chains.

### Radial distributions

g(r) is the density of one element's atoms at a distance r from another's, over their mean density. It was gathered in the mean cell in steps of 0.05 Å, and is printed in steps of 0.1 Å from the first that isn't empty.

At 300 K:

| r (Å) | Be–Be | Be–V | Be–Br | V–V | V–Br | Br–Br |
| --- | --- | --- | --- | --- | --- | --- |
| 1.95 | 0 | 0 | 0.02 | 0 | 0 | 0 |
| 2.05 | 0 | 0 | 2.68 | 0 | 0 | 0 |
| 2.15 | 0 | 0 | 13.73 | 0 | 0.79 | 0 |
| 2.25 | 0 | 0 | 9.64 | 0 | 15.33 | 0 |
| 2.35 | 0 | 0 | 1.58 | 0 | 9.04 | 0 |
| 2.45 | 0.07 | 0 | 0.11 | 0 | 0.31 | 0 |
| 2.55 | 0.86 | 0 | 0.01 | 0 | 0 | 0 |
| 2.65 | 5.63 | 0 | 0 | 0 | 0 | 0 |
| 2.75 | 13.20 | 0 | 0 | 0 | 0 | 0 |
| 2.85 | 10.81 | 0 | 0 | 0 | 0 | 0 |
| 2.95 | 3.40 | 0 | 0 | 0 | 0 | 0 |
| 3.05 | 0.35 | 0 | 0 | 0 | 0 | 0 |
| 3.15 | 0.03 | 0 | 0 | 0 | 0 | 0.03 |
| 3.25 | 0 | 0 | 0 | 0 | 0 | 0.27 |
| 3.35 | 0 | 0 | 0 | 0 | 0 | 0.81 |
| 3.45 | 0 | 0 | 0 | 0 | 0 | 1.23 |
| 3.55 | 0 | 0 | 0 | 0 | 0 | 2.36 |
| 3.65 | 0 | 0 | 0 | 0 | 0 | 3.72 |
| 3.75 | 0 | 0 | 0 | 0 | 0 | 3.84 |
| 3.85 | 0 | 0 | 0.01 | 0 | 0.01 | 3.18 |
| 3.95 | 0 | 0 | 0.02 | 0 | 0.04 | 2.67 |
| 4.05 | 0 | 0 | 0.12 | 0 | 0.13 | 2.25 |
| 4.15 | 0 | 0 | 0.37 | 0 | 0.27 | 1.93 |
| 4.25 | 0 | 0 | 0.91 | 0 | 0.70 | 1.47 |
| 4.35 | 0 | 0 | 2.04 | 0 | 1.29 | 1.07 |
| 4.45 | 0 | 0 | 3.46 | 0 | 1.96 | 0.69 |
| 4.55 | 0 | 0 | 3.74 | 0 | 2.67 | 0.44 |
| 4.65 | 0 | 0 | 2.83 | 0 | 2.82 | 0.28 |
| 4.75 | 0 | 0 | 2.01 | 0 | 2.59 | 0.17 |
| 4.85 | 0 | 0.01 | 1.31 | 0.04 | 2.23 | 0.18 |
| 4.95 | 0 | 0 | 0.89 | 0.07 | 1.53 | 0.21 |
| 5.05 | 0 | 0.03 | 0.53 | 0.16 | 0.95 | 0.30 |
| 5.15 | 0.01 | 0.14 | 0.32 | 0.69 | 0.53 | 0.46 |
| 5.25 | 0.11 | 0.33 | 0.19 | 1.17 | 0.28 | 0.58 |
| 5.35 | 0.71 | 0.65 | 0.15 | 1.97 | 0.17 | 0.73 |
| 5.45 | 1.87 | 1.16 | 0.23 | 2.91 | 0.21 | 0.87 |
| 5.55 | 2.95 | 1.56 | 0.44 | 3.36 | 0.43 | 0.86 |
| 5.65 | 2.50 | 1.66 | 0.70 | 2.81 | 0.67 | 0.78 |
| 5.75 | 1.61 | 1.98 | 1.04 | 1.99 | 1.03 | 0.63 |
| 5.85 | 1.29 | 2.21 | 1.34 | 1.22 | 1.37 | 0.46 |
| 5.95 | 1.28 | 2.73 | 1.52 | 0.60 | 1.50 | 0.34 |

At 350 K:

| r (Å) | Be–Be | Be–V | Be–Br | V–V | V–Br | Br–Br |
| --- | --- | --- | --- | --- | --- | --- |
| 1.95 | 0 | 0 | 0.06 | 0 | 0 | 0 |
| 2.05 | 0 | 0 | 3.15 | 0 | 0 | 0 |
| 2.15 | 0 | 0 | 12.96 | 0 | 1.06 | 0 |
| 2.25 | 0 | 0 | 9.89 | 0 | 14.85 | 0 |
| 2.35 | 0 | 0 | 1.90 | 0 | 9.55 | 0 |
| 2.45 | 0.07 | 0 | 0.20 | 0 | 0.39 | 0 |
| 2.55 | 1.23 | 0 | 0.01 | 0 | 0 | 0 |
| 2.65 | 6.05 | 0 | 0 | 0 | 0 | 0 |
| 2.75 | 12.31 | 0 | 0 | 0 | 0 | 0 |
| 2.85 | 10.70 | 0 | 0 | 0 | 0 | 0 |
| 2.95 | 3.92 | 0 | 0 | 0 | 0 | 0 |
| 3.05 | 0.57 | 0 | 0 | 0 | 0 | 0 |
| 3.15 | 0.01 | 0 | 0 | 0 | 0 | 0.03 |
| 3.25 | 0 | 0 | 0 | 0 | 0 | 0.29 |
| 3.35 | 0 | 0 | 0 | 0 | 0 | 0.84 |
| 3.45 | 0 | 0 | 0 | 0 | 0 | 1.38 |
| 3.55 | 0 | 0 | 0 | 0 | 0 | 2.39 |
| 3.65 | 0 | 0 | 0 | 0 | 0 | 3.54 |
| 3.75 | 0 | 0 | 0 | 0 | 0 | 3.67 |
| 3.85 | 0 | 0 | 0.02 | 0 | 0.02 | 3.03 |
| 3.95 | 0 | 0 | 0.05 | 0 | 0.02 | 2.48 |
| 4.05 | 0 | 0 | 0.15 | 0 | 0.16 | 2.12 |
| 4.15 | 0 | 0 | 0.36 | 0 | 0.28 | 1.85 |
| 4.25 | 0 | 0 | 0.94 | 0 | 0.70 | 1.54 |
| 4.35 | 0 | 0 | 1.98 | 0 | 1.18 | 1.20 |
| 4.45 | 0 | 0 | 3.15 | 0 | 1.77 | 0.86 |
| 4.55 | 0 | 0 | 3.39 | 0 | 2.36 | 0.57 |
| 4.65 | 0 | 0 | 2.65 | 0 | 2.57 | 0.40 |
| 4.75 | 0 | 0 | 1.99 | 0 | 2.58 | 0.28 |
| 4.85 | 0 | 0.01 | 1.43 | 0.02 | 2.29 | 0.23 |
| 4.95 | 0 | 0.02 | 1.06 | 0.11 | 1.73 | 0.25 |
| 5.05 | 0 | 0.05 | 0.71 | 0.37 | 1.18 | 0.30 |
| 5.15 | 0.02 | 0.18 | 0.51 | 0.51 | 0.66 | 0.42 |
| 5.25 | 0.13 | 0.31 | 0.32 | 1.63 | 0.39 | 0.54 |
| 5.35 | 0.79 | 0.64 | 0.24 | 2.12 | 0.26 | 0.68 |
| 5.45 | 1.89 | 1.00 | 0.30 | 2.59 | 0.25 | 0.78 |
| 5.55 | 2.77 | 1.40 | 0.45 | 3.02 | 0.40 | 0.84 |
| 5.65 | 2.56 | 1.72 | 0.66 | 2.59 | 0.64 | 0.76 |
| 5.75 | 1.46 | 1.94 | 0.95 | 2.14 | 0.95 | 0.65 |
| 5.85 | 0.97 | 2.08 | 1.17 | 1.24 | 1.24 | 0.54 |
| 5.95 | 1.02 | 2.50 | 1.35 | 0.80 | 1.43 | 0.43 |

At 425 K:

| r (Å) | Be–Be | Be–V | Be–Br | V–V | V–Br | Br–Br |
| --- | --- | --- | --- | --- | --- | --- |
| 1.95 | 0 | 0 | 0.12 | 0 | 0 | 0 |
| 2.05 | 0 | 0 | 3.51 | 0 | 0 | 0 |
| 2.15 | 0 | 0 | 12.57 | 0 | 1.29 | 0 |
| 2.25 | 0 | 0 | 9.47 | 0 | 14.42 | 0 |
| 2.35 | 0 | 0 | 2.60 | 0 | 9.76 | 0 |
| 2.45 | 0.13 | 0 | 0.33 | 0 | 0.83 | 0 |
| 2.55 | 1.20 | 0 | 0.05 | 0 | 0.02 | 0 |
| 2.65 | 5.17 | 0 | 0 | 0 | 0 | 0 |
| 2.75 | 11.59 | 0 | 0 | 0 | 0 | 0 |
| 2.85 | 10.60 | 0 | 0 | 0 | 0 | 0 |
| 2.95 | 5.09 | 0 | 0 | 0 | 0 | 0 |
| 3.05 | 1.29 | 0 | 0 | 0 | 0 | 0 |
| 3.15 | 0.08 | 0 | 0 | 0 | 0 | 0.06 |
| 3.25 | 0.01 | 0 | 0 | 0 | 0 | 0.39 |
| 3.35 | 0 | 0 | 0 | 0 | 0 | 0.97 |
| 3.45 | 0 | 0 | 0 | 0 | 0 | 1.56 |
| 3.55 | 0 | 0 | 0 | 0 | 0 | 2.43 |
| 3.65 | 0 | 0 | 0 | 0 | 0 | 3.33 |
| 3.75 | 0 | 0 | 0.01 | 0 | 0.01 | 3.42 |
| 3.85 | 0 | 0 | 0.02 | 0 | 0.02 | 2.89 |
| 3.95 | 0 | 0 | 0.06 | 0 | 0.07 | 2.31 |
| 4.05 | 0 | 0 | 0.20 | 0 | 0.21 | 1.92 |
| 4.15 | 0 | 0 | 0.44 | 0 | 0.40 | 1.66 |
| 4.25 | 0 | 0 | 0.95 | 0 | 0.68 | 1.45 |
| 4.35 | 0 | 0 | 1.76 | 0 | 1.12 | 1.20 |
| 4.45 | 0 | 0 | 2.72 | 0 | 1.55 | 1.01 |
| 4.55 | 0 | 0.01 | 3.04 | 0 | 2.05 | 0.76 |
| 4.65 | 0 | 0 | 2.61 | 0 | 2.20 | 0.58 |
| 4.75 | 0 | 0 | 2.07 | 0.02 | 2.27 | 0.44 |
| 4.85 | 0 | 0 | 1.46 | 0.14 | 2.12 | 0.36 |
| 4.95 | 0 | 0.01 | 1.16 | 0.15 | 1.66 | 0.36 |
| 5.05 | 0.01 | 0.04 | 0.83 | 0.40 | 1.37 | 0.37 |
| 5.15 | 0.03 | 0.16 | 0.64 | 0.81 | 0.97 | 0.41 |
| 5.25 | 0.12 | 0.32 | 0.48 | 1.25 | 0.69 | 0.52 |
| 5.35 | 0.69 | 0.53 | 0.41 | 1.64 | 0.52 | 0.61 |
| 5.45 | 1.67 | 0.74 | 0.44 | 2.32 | 0.50 | 0.70 |
| 5.55 | 2.59 | 1.11 | 0.53 | 2.95 | 0.55 | 0.72 |
| 5.65 | 2.42 | 1.52 | 0.70 | 2.46 | 0.73 | 0.74 |
| 5.75 | 1.96 | 1.75 | 0.88 | 2.32 | 0.86 | 0.67 |
| 5.85 | 1.11 | 2.19 | 1.07 | 1.51 | 1.06 | 0.59 |
| 5.95 | 1.12 | 2.51 | 1.17 | 0.86 | 1.19 | 0.56 |

At 500 K:

| r (Å) | Be–Be | Be–V | Be–Br | V–V | V–Br | Br–Br |
| --- | --- | --- | --- | --- | --- | --- |
| 1.95 | 0 | 0 | 0.21 | 0 | 0 | 0 |
| 2.05 | 0 | 0 | 4.31 | 0 | 0.01 | 0 |
| 2.15 | 0 | 0 | 11.44 | 0 | 1.74 | 0 |
| 2.25 | 0 | 0 | 9.06 | 0 | 13.70 | 0 |
| 2.35 | 0 | 0 | 3.12 | 0 | 9.95 | 0 |
| 2.45 | 0.37 | 0 | 0.68 | 0 | 1.21 | 0 |
| 2.55 | 1.60 | 0 | 0.11 | 0 | 0.03 | 0 |
| 2.65 | 5.28 | 0 | 0.01 | 0 | 0 | 0 |
| 2.75 | 10.45 | 0 | 0 | 0 | 0 | 0 |
| 2.85 | 9.80 | 0 | 0 | 0 | 0 | 0 |
| 2.95 | 5.86 | 0 | 0 | 0 | 0 | 0 |
| 3.05 | 1.76 | 0 | 0 | 0 | 0 | 0.01 |
| 3.15 | 0.31 | 0 | 0 | 0 | 0 | 0.09 |
| 3.25 | 0.06 | 0 | 0 | 0 | 0 | 0.42 |
| 3.35 | 0.01 | 0 | 0 | 0 | 0 | 1.03 |
| 3.45 | 0 | 0 | 0 | 0 | 0 | 1.62 |
| 3.55 | 0 | 0 | 0 | 0 | 0 | 2.51 |
| 3.65 | 0 | 0 | 0.01 | 0 | 0.01 | 3.19 |
| 3.75 | 0 | 0 | 0.01 | 0 | 0.01 | 3.29 |
| 3.85 | 0 | 0 | 0.03 | 0 | 0.04 | 2.77 |
| 3.95 | 0 | 0 | 0.12 | 0 | 0.12 | 2.26 |
| 4.05 | 0 | 0 | 0.25 | 0 | 0.21 | 1.80 |
| 4.15 | 0 | 0 | 0.50 | 0 | 0.42 | 1.63 |
| 4.25 | 0 | 0 | 1.02 | 0 | 0.73 | 1.37 |
| 4.35 | 0 | 0 | 1.75 | 0 | 1.09 | 1.19 |
| 4.45 | 0 | 0 | 2.42 | 0 | 1.49 | 1.02 |
| 4.55 | 0 | 0 | 2.79 | 0 | 1.84 | 0.81 |
| 4.65 | 0 | 0.01 | 2.46 | 0.02 | 2.05 | 0.67 |
| 4.75 | 0 | 0.02 | 1.96 | 0.04 | 2.07 | 0.54 |
| 4.85 | 0 | 0.01 | 1.45 | 0.06 | 1.97 | 0.46 |
| 4.95 | 0 | 0.07 | 1.21 | 0.34 | 1.68 | 0.44 |
| 5.05 | 0.01 | 0.11 | 0.90 | 0.42 | 1.37 | 0.44 |
| 5.15 | 0.07 | 0.18 | 0.76 | 0.86 | 1.08 | 0.43 |
| 5.25 | 0.26 | 0.33 | 0.59 | 1.38 | 0.84 | 0.52 |
| 5.35 | 0.75 | 0.52 | 0.54 | 1.72 | 0.68 | 0.59 |
| 5.45 | 1.52 | 0.84 | 0.53 | 2.35 | 0.58 | 0.64 |
| 5.55 | 2.39 | 1.16 | 0.58 | 2.28 | 0.63 | 0.68 |
| 5.65 | 2.41 | 1.40 | 0.70 | 2.61 | 0.74 | 0.72 |
| 5.75 | 1.95 | 1.68 | 0.83 | 2.06 | 0.90 | 0.66 |
| 5.85 | 1.25 | 1.92 | 0.99 | 1.29 | 1.03 | 0.64 |
| 5.95 | 1.04 | 2.43 | 1.10 | 1.05 | 1.11 | 0.60 |

At 550 K:

| r (Å) | Be–Be | Be–V | Be–Br | V–V | V–Br | Br–Br |
| --- | --- | --- | --- | --- | --- | --- |
| 1.95 | 0 | 0 | 0.40 | 0 | 0 | 0 |
| 2.05 | 0 | 0 | 4.56 | 0 | 0.01 | 0 |
| 2.15 | 0 | 0 | 10.92 | 0 | 2.12 | 0 |
| 2.25 | 0 | 0 | 9.02 | 0 | 13.56 | 0 |
| 2.35 | 0 | 0 | 3.36 | 0 | 9.97 | 0 |
| 2.45 | 0.20 | 0 | 0.85 | 0 | 1.36 | 0 |
| 2.55 | 1.52 | 0 | 0.20 | 0 | 0.05 | 0 |
| 2.65 | 4.86 | 0 | 0.04 | 0 | 0 | 0 |
| 2.75 | 9.36 | 0 | 0.01 | 0 | 0 | 0 |
| 2.85 | 9.97 | 0 | 0 | 0 | 0 | 0 |
| 2.95 | 6.63 | 0 | 0 | 0 | 0 | 0 |
| 3.05 | 2.38 | 0 | 0 | 0 | 0 | 0.02 |
| 3.15 | 0.65 | 0 | 0 | 0 | 0 | 0.13 |
| 3.25 | 0.07 | 0 | 0 | 0 | 0 | 0.55 |
| 3.35 | 0.02 | 0 | 0 | 0 | 0 | 1.09 |
| 3.45 | 0 | 0 | 0 | 0 | 0 | 1.79 |
| 3.55 | 0 | 0 | 0 | 0 | 0 | 2.44 |
| 3.65 | 0 | 0 | 0.01 | 0 | 0.03 | 2.98 |
| 3.75 | 0 | 0 | 0.02 | 0 | 0.04 | 3.11 |
| 3.85 | 0 | 0 | 0.05 | 0 | 0.06 | 2.67 |
| 3.95 | 0 | 0 | 0.12 | 0 | 0.12 | 2.22 |
| 4.05 | 0 | 0 | 0.26 | 0 | 0.26 | 1.75 |
| 4.15 | 0 | 0 | 0.56 | 0 | 0.38 | 1.51 |
| 4.25 | 0 | 0 | 0.97 | 0 | 0.68 | 1.34 |
| 4.35 | 0 | 0 | 1.55 | 0 | 1.05 | 1.17 |
| 4.45 | 0 | 0 | 2.22 | 0 | 1.40 | 1.04 |
| 4.55 | 0 | 0 | 2.52 | 0 | 1.64 | 0.88 |
| 4.65 | 0 | 0 | 2.46 | 0.04 | 1.84 | 0.76 |
| 4.75 | 0 | 0.02 | 1.96 | 0.08 | 1.91 | 0.65 |
| 4.85 | 0 | 0.03 | 1.51 | 0.10 | 1.82 | 0.52 |
| 4.95 | 0 | 0.04 | 1.19 | 0.25 | 1.68 | 0.51 |
| 5.05 | 0.02 | 0.07 | 1.00 | 0.41 | 1.48 | 0.48 |
| 5.15 | 0.06 | 0.19 | 0.81 | 0.71 | 1.23 | 0.49 |
| 5.25 | 0.21 | 0.29 | 0.68 | 1.19 | 0.96 | 0.53 |
| 5.35 | 0.62 | 0.45 | 0.64 | 1.49 | 0.81 | 0.57 |
| 5.45 | 1.38 | 0.71 | 0.60 | 2.20 | 0.76 | 0.63 |
| 5.55 | 2.14 | 1.03 | 0.63 | 2.49 | 0.68 | 0.66 |
| 5.65 | 2.40 | 1.19 | 0.75 | 2.45 | 0.85 | 0.66 |
| 5.75 | 2.13 | 1.65 | 0.85 | 2.11 | 0.86 | 0.66 |
| 5.85 | 1.41 | 1.74 | 0.96 | 1.72 | 0.99 | 0.64 |
| 5.95 | 1.16 | 2.27 | 1.05 | 1.09 | 1.05 | 0.64 |

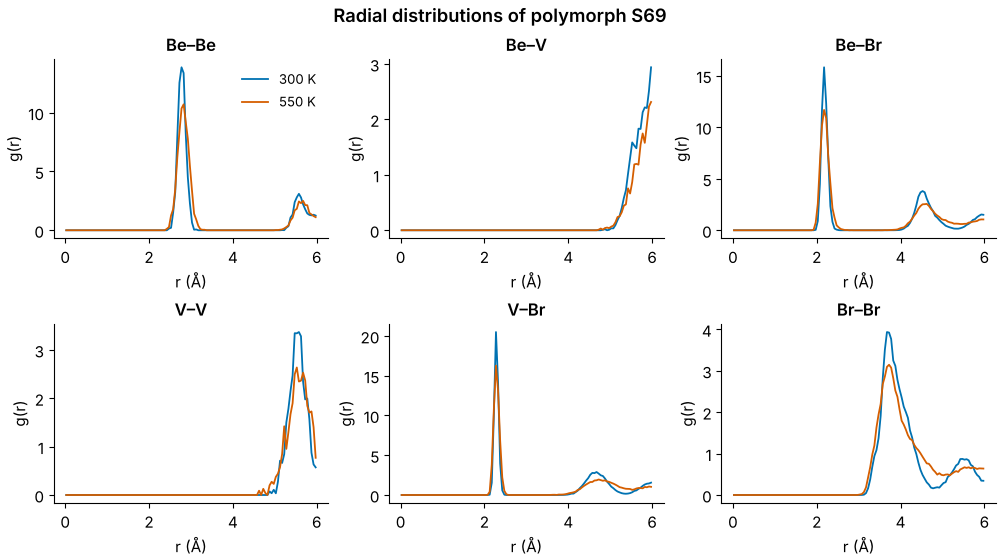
The radial distribution of each pair of elements in polymorph S69, at 300 and 550 K.

The number of neighbours is the integral of 4πr²ρ g(r) out to the minimum after the first peak, on the finer steps. A peak under 0.8 doesn't count, and a pair is left out unless g(r), smoothed, then falls to under 1 and under 0.6 of the peak within the range gathered.

| T (K) | Pair | Peak (Å) | Height | Minimum (Å) | Of the second round the first | Of the first round the second |
| --- | --- | --- | --- | --- | --- | --- |
| 300 | Be–Be | 2.78 | 13.9 | 3.30 | 2.00 | 2.00 |
| 350 | Be–Be | 2.78 | 12.9 | 3.35 | 2.00 | 2.00 |
| 425 | Be–Be | 2.78 | 12.0 | 3.40 | 2.00 | 2.00 |
| 500 | Be–Be | 2.78 | 11.7 | 3.50 | 2.00 | 2.00 |
| 550 | Be–Be | 2.83 | 10.7 | 3.50 | 2.00 | 2.00 |
| 300 | Be–Br | 2.18 | 15.8 | 2.70 | 4.00 | 1.00 |
| 350 | Be–Br | 2.18 | 14.4 | 2.80 | 4.00 | 1.00 |
| 425 | Be–Br | 2.18 | 13.7 | 2.80 | 4.00 | 1.00 |
| 500 | Be–Br | 2.18 | 11.9 | 3.00 | 4.00 | 1.00 |
| 550 | Be–Br | 2.18 | 11.7 | 3.00 | 4.00 | 1.00 |
| 300 | V–Br | 2.27 | 20.5 | 2.65 | 4.00 | 0.50 |
| 350 | V–Br | 2.27 | 19.3 | 2.65 | 4.00 | 0.50 |
| 425 | V–Br | 2.27 | 17.8 | 2.70 | 4.00 | 0.50 |
| 500 | V–Br | 2.27 | 16.4 | 2.70 | 4.00 | 0.50 |
| 550 | V–Br | 2.27 | 16.3 | 2.75 | 4.00 | 0.50 |
| 300 | Br–Br | 3.68 | 3.9 | 4.85 | 12.04 | 12.04 |
| 350 | Br–Br | 3.73 | 3.8 | 4.90 | 12.07 | 12.07 |
| 425 | Br–Br | 3.68 | 3.5 | 5.00 | 12.20 | 12.20 |
| 500 | Br–Br | 3.73 | 3.4 | 5.10 | 12.44 | 12.44 |
| 550 | Br–Br | 3.73 | 3.1 | 5.10 | 12.31 | 12.31 |

### Vibrational spectra

Each element's spectrum is the power of the Fourier transform of its velocities, in overlapping windows of 4 ps, with the frequencies corrected for the time step. For comparison the 792 harmonic modes of the same box were found at 0 K by finite displacements, up to 18.8 THz, and none is imaginary beyond 0.3i THz. The difference between the two is from expansion and anharmonic motion.

The spectrum of Be in 1/THz, smoothed by a Gaussian of σ = 0.15 THz, up to 21.4 THz and without the empty rows:

| THz | Harmonic | 300 K | 350 K | 425 K | 500 K | 550 K |
| --- | --- | --- | --- | --- | --- | --- |
| 0.12 | 0.001 | 0.001 | 0.001 | 0.002 | 0.002 | 0.002 |
| 0.38 | 0.003 | 0.005 | 0.006 | 0.009 | 0.008 | 0.008 |
| 0.62 | 0.012 | 0.013 | 0.015 | 0.017 | 0.015 | 0.015 |
| 0.88 | 0.017 | 0.017 | 0.017 | 0.018 | 0.016 | 0.015 |
| 1.12 | 0.016 | 0.013 | 0.012 | 0.012 | 0.011 | 0.010 |
| 1.38 | 0.013 | 0.008 | 0.007 | 0.006 | 0.006 | 0.006 |
| 1.62 | 0.008 | 0.009 | 0.008 | 0.009 | 0.009 | 0.009 |
| 1.88 | 0.013 | 0.013 | 0.013 | 0.014 | 0.013 | 0.013 |
| 2.12 | 0.017 | 0.016 | 0.015 | 0.017 | 0.016 | 0.014 |
| 2.38 | 0.019 | 0.020 | 0.016 | 0.019 | 0.017 | 0.017 |
| 2.62 | 0.022 | 0.016 | 0.012 | 0.016 | 0.013 | 0.014 |
| 2.88 | 0.005 | 0.010 | 0.009 | 0.010 | 0.009 | 0.009 |
| 3.12 | 0.015 | 0.011 | 0.013 | 0.013 | 0.012 | 0.012 |
| 3.38 | 0.018 | 0.011 | 0.014 | 0.013 | 0.012 | 0.013 |
| 3.62 | 0.009 | 0.011 | 0.013 | 0.011 | 0.010 | 0.012 |
| 3.88 | 0.014 | 0.011 | 0.011 | 0.009 | 0.009 | 0.010 |
| 4.12 | 0.005 | 0.006 | 0.007 | 0.006 | 0.006 | 0.007 |
| 4.38 | 0.005 | 0.004 | 0.004 | 0.005 | 0.005 | 0.006 |
| 4.62 | 0.001 | 0.003 | 0.003 | 0.004 | 0.004 | 0.005 |
| 4.88 | 0.001 | 0.003 | 0.003 | 0.004 | 0.004 | 0.006 |
| 5.12 | 0.003 | 0.004 | 0.004 | 0.005 | 0.005 | 0.006 |
| 5.38 | 0.001 | 0.004 | 0.004 | 0.005 | 0.006 | 0.006 |
| 5.62 | 0.002 | 0.004 | 0.004 | 0.005 | 0.005 | 0.006 |
| 5.88 | 0.001 | 0.004 | 0.004 | 0.005 | 0.005 | 0.006 |
| 6.12 | 0.001 | 0.003 | 0.003 | 0.004 | 0.004 | 0.005 |
| 6.38 | 0.000 | 0.002 | 0.003 | 0.003 | 0.004 | 0.005 |
| 6.62 | 0.000 | 0.002 | 0.003 | 0.003 | 0.004 | 0.005 |
| 6.88 | 0.000 | 0.002 | 0.002 | 0.003 | 0.004 | 0.005 |
| 7.12 | 0.000 | 0.001 | 0.002 | 0.002 | 0.004 | 0.005 |
| 7.38 | 0.000 | 0.001 | 0.002 | 0.002 | 0.004 | 0.005 |
| 7.62 | 0.000 | 0.001 | 0.002 | 0.003 | 0.004 | 0.006 |
| 7.88 | 0.000 | 0.001 | 0.002 | 0.003 | 0.005 | 0.007 |
| 8.12 | 0.000 | 0.002 | 0.003 | 0.004 | 0.006 | 0.008 |
| 8.38 | 0.000 | 0.002 | 0.003 | 0.004 | 0.006 | 0.009 |
| 8.62 | 0.000 | 0.003 | 0.004 | 0.005 | 0.008 | 0.011 |
| 8.88 | 0.000 | 0.003 | 0.005 | 0.007 | 0.010 | 0.015 |
| 9.12 | 0.000 | 0.004 | 0.007 | 0.010 | 0.014 | 0.020 |
| 9.38 | 0.000 | 0.007 | 0.009 | 0.013 | 0.018 | 0.026 |
| 9.62 | 0.000 | 0.010 | 0.012 | 0.016 | 0.023 | 0.030 |
| 9.88 | 0.000 | 0.012 | 0.014 | 0.017 | 0.028 | 0.035 |
| 10.12 | 0.000 | 0.013 | 0.017 | 0.023 | 0.037 | 0.048 |
| 10.38 | 0.000 | 0.017 | 0.024 | 0.038 | 0.058 | 0.075 |
| 10.62 | 0.000 | 0.027 | 0.041 | 0.063 | 0.098 | 0.111 |
| 10.88 | 0.001 | 0.051 | 0.073 | 0.106 | 0.146 | 0.147 |
| 11.12 | 0.002 | 0.112 | 0.129 | 0.173 | 0.186 | 0.170 |
| 11.38 | 0.001 | 0.220 | 0.219 | 0.232 | 0.199 | 0.167 |
| 11.62 | 0.044 | 0.303 | 0.269 | 0.215 | 0.167 | 0.133 |
| 11.88 | 0.343 | 0.257 | 0.205 | 0.136 | 0.115 | 0.096 |
| 12.12 | 0.571 | 0.132 | 0.106 | 0.078 | 0.076 | 0.072 |
| 12.38 | 0.281 | 0.058 | 0.062 | 0.057 | 0.059 | 0.058 |
| 12.62 | 0.030 | 0.054 | 0.056 | 0.048 | 0.054 | 0.050 |
| 12.88 | 0.001 | 0.058 | 0.050 | 0.041 | 0.047 | 0.045 |
| 13.12 | 0.022 | 0.045 | 0.038 | 0.036 | 0.043 | 0.043 |
| 13.38 | 0.104 | 0.029 | 0.029 | 0.032 | 0.047 | 0.047 |
| 13.62 | 0.031 | 0.022 | 0.027 | 0.037 | 0.056 | 0.059 |
| 13.88 | 0.001 | 0.029 | 0.038 | 0.055 | 0.072 | 0.076 |
| 14.12 | 0.000 | 0.058 | 0.058 | 0.076 | 0.090 | 0.094 |
| 14.38 | 0.003 | 0.089 | 0.084 | 0.095 | 0.103 | 0.113 |
| 14.62 | 0.051 | 0.106 | 0.103 | 0.114 | 0.123 | 0.131 |
| 14.88 | 0.089 | 0.121 | 0.115 | 0.133 | 0.155 | 0.150 |
| 15.12 | 0.112 | 0.156 | 0.144 | 0.162 | 0.172 | 0.164 |
| 15.38 | 0.058 | 0.201 | 0.187 | 0.187 | 0.167 | 0.165 |
| 15.62 | 0.078 | 0.218 | 0.208 | 0.184 | 0.157 | 0.155 |
| 15.88 | 0.300 | 0.198 | 0.188 | 0.169 | 0.145 | 0.145 |
| 16.12 | 0.431 | 0.166 | 0.164 | 0.157 | 0.130 | 0.135 |
| 16.38 | 0.283 | 0.143 | 0.146 | 0.142 | 0.113 | 0.116 |
| 16.62 | 0.155 | 0.121 | 0.122 | 0.118 | 0.096 | 0.098 |
| 16.88 | 0.122 | 0.086 | 0.090 | 0.092 | 0.084 | 0.091 |
| 17.12 | 0.122 | 0.064 | 0.078 | 0.090 | 0.086 | 0.091 |
| 17.38 | 0.057 | 0.077 | 0.103 | 0.103 | 0.089 | 0.084 |
| 17.62 | 0.003 | 0.099 | 0.126 | 0.102 | 0.080 | 0.070 |
| 17.88 | 0.011 | 0.090 | 0.102 | 0.083 | 0.064 | 0.056 |
| 18.12 | 0.128 | 0.073 | 0.072 | 0.060 | 0.048 | 0.041 |
| 18.38 | 0.163 | 0.058 | 0.051 | 0.038 | 0.031 | 0.028 |
| 18.62 | 0.107 | 0.033 | 0.029 | 0.021 | 0.019 | 0.019 |
| 18.88 | 0.071 | 0.015 | 0.015 | 0.013 | 0.014 | 0.015 |
| 19.12 | 0.006 | 0.008 | 0.009 | 0.009 | 0.011 | 0.012 |
| 19.38 | 0.000 | 0.006 | 0.007 | 0.007 | 0.009 | 0.010 |
| 19.62 | 0.000 | 0.005 | 0.006 | 0.006 | 0.008 | 0.010 |
| 19.88 | 0.000 | 0.004 | 0.005 | 0.006 | 0.007 | 0.009 |
| 20.12 | 0.000 | 0.004 | 0.005 | 0.005 | 0.007 | 0.009 |
| 20.38 | 0.000 | 0.004 | 0.004 | 0.005 | 0.007 | 0.008 |
| 20.62 | 0.000 | 0.003 | 0.004 | 0.005 | 0.006 | 0.007 |
| 20.88 | 0.000 | 0.003 | 0.004 | 0.004 | 0.006 | 0.007 |
| 21.12 | 0.000 | 0.003 | 0.004 | 0.004 | 0.006 | 0.007 |
| 21.38 | 0.000 | 0.003 | 0.004 | 0.005 | 0.006 | 0.007 |

The spectrum of V in 1/THz, smoothed by a Gaussian of σ = 0.15 THz, up to 21.4 THz and without the empty rows:

| THz | Harmonic | 300 K | 350 K | 425 K | 500 K | 550 K |
| --- | --- | --- | --- | --- | --- | --- |
| 0.12 | 0.006 | 0.006 | 0.007 | 0.010 | 0.012 | 0.014 |
| 0.38 | 0.015 | 0.035 | 0.040 | 0.046 | 0.054 | 0.056 |
| 0.62 | 0.069 | 0.096 | 0.097 | 0.106 | 0.104 | 0.112 |
| 0.88 | 0.130 | 0.141 | 0.140 | 0.140 | 0.121 | 0.133 |
| 1.12 | 0.163 | 0.135 | 0.132 | 0.121 | 0.099 | 0.108 |
| 1.38 | 0.133 | 0.089 | 0.080 | 0.072 | 0.057 | 0.062 |
| 1.62 | 0.054 | 0.039 | 0.033 | 0.034 | 0.029 | 0.032 |
| 1.88 | 0.010 | 0.023 | 0.022 | 0.025 | 0.023 | 0.026 |
| 2.12 | 0.031 | 0.040 | 0.041 | 0.041 | 0.040 | 0.042 |
| 2.38 | 0.221 | 0.125 | 0.121 | 0.121 | 0.112 | 0.112 |
| 2.62 | 0.176 | 0.186 | 0.179 | 0.198 | 0.172 | 0.182 |
| 2.88 | 0.120 | 0.113 | 0.113 | 0.137 | 0.116 | 0.135 |
| 3.12 | 0.037 | 0.030 | 0.032 | 0.041 | 0.038 | 0.050 |
| 3.38 | 0.001 | 0.009 | 0.011 | 0.014 | 0.015 | 0.020 |
| 3.62 | 0.000 | 0.006 | 0.007 | 0.009 | 0.010 | 0.012 |
| 3.88 | 0.000 | 0.004 | 0.005 | 0.008 | 0.007 | 0.009 |
| 4.12 | 0.000 | 0.003 | 0.004 | 0.006 | 0.005 | 0.007 |
| 4.38 | 0.000 | 0.003 | 0.003 | 0.004 | 0.003 | 0.005 |
| 4.62 | 0.000 | 0.002 | 0.002 | 0.002 | 0.002 | 0.003 |
| 4.88 | 0.000 | 0.001 | 0.001 | 0.001 | 0.001 | 0.002 |
| 5.12 | 0.000 | 0.001 | 0.001 | 0.001 | 0.001 | 0.001 |
| 5.38 | 0.000 | 0.001 | 0.001 | 0.001 | 0.001 | 0.001 |
| 5.62 | 0.000 | 0.000 | 0.000 | 0.001 | 0.001 | 0.001 |
| 5.88 | 0.000 | 0.000 | 0.000 | 0.000 | 0.000 | 0.001 |
| 6.12 | 0.000 | 0.000 | 0.000 | 0.000 | 0.000 | 0.001 |
| 6.38 | 0.000 | 0.000 | 0.000 | 0.000 | 0.000 | 0.001 |
| 6.62 | 0.000 | 0.000 | 0.000 | 0.000 | 0.000 | 0.001 |
| 6.88 | 0.000 | 0.000 | 0.000 | 0.000 | 0.000 | 0.001 |
| 7.12 | 0.000 | 0.000 | 0.000 | 0.000 | 0.000 | 0.001 |
| 7.38 | 0.000 | 0.000 | 0.000 | 0.000 | 0.001 | 0.001 |
| 7.62 | 0.000 | 0.000 | 0.000 | 0.001 | 0.001 | 0.001 |
| 7.88 | 0.000 | 0.000 | 0.001 | 0.001 | 0.001 | 0.002 |
| 8.12 | 0.000 | 0.001 | 0.001 | 0.002 | 0.003 | 0.003 |
| 8.38 | 0.000 | 0.002 | 0.002 | 0.004 | 0.005 | 0.006 |
| 8.62 | 0.000 | 0.005 | 0.006 | 0.008 | 0.010 | 0.011 |
| 8.88 | 0.000 | 0.011 | 0.012 | 0.015 | 0.016 | 0.017 |
| 9.12 | 0.000 | 0.020 | 0.020 | 0.023 | 0.021 | 0.024 |
| 9.38 | 0.000 | 0.023 | 0.023 | 0.023 | 0.021 | 0.026 |
| 9.62 | 0.000 | 0.018 | 0.019 | 0.021 | 0.022 | 0.026 |
| 9.88 | 0.000 | 0.017 | 0.019 | 0.027 | 0.033 | 0.033 |
| 10.12 | 0.000 | 0.027 | 0.032 | 0.058 | 0.078 | 0.071 |
| 10.38 | 0.004 | 0.079 | 0.092 | 0.164 | 0.223 | 0.201 |
| 10.62 | 0.159 | 0.273 | 0.307 | 0.406 | 0.489 | 0.441 |
| 10.88 | 0.617 | 0.612 | 0.650 | 0.674 | 0.706 | 0.653 |
| 11.12 | 0.655 | 0.786 | 0.781 | 0.663 | 0.628 | 0.604 |
| 11.38 | 0.372 | 0.551 | 0.506 | 0.376 | 0.334 | 0.345 |
| 11.62 | 0.085 | 0.220 | 0.187 | 0.139 | 0.122 | 0.137 |
| 11.88 | 0.491 | 0.073 | 0.065 | 0.055 | 0.052 | 0.053 |
| 12.12 | 0.402 | 0.032 | 0.032 | 0.032 | 0.033 | 0.033 |
| 12.38 | 0.033 | 0.023 | 0.024 | 0.025 | 0.026 | 0.029 |
| 12.62 | 0.000 | 0.024 | 0.026 | 0.023 | 0.024 | 0.026 |
| 12.88 | 0.000 | 0.026 | 0.027 | 0.022 | 0.022 | 0.023 |
| 13.12 | 0.000 | 0.022 | 0.020 | 0.017 | 0.017 | 0.017 |
| 13.38 | 0.000 | 0.013 | 0.012 | 0.012 | 0.012 | 0.012 |
| 13.62 | 0.000 | 0.007 | 0.007 | 0.008 | 0.009 | 0.008 |
| 13.88 | 0.000 | 0.005 | 0.005 | 0.005 | 0.006 | 0.005 |
| 14.12 | 0.000 | 0.003 | 0.003 | 0.003 | 0.003 | 0.004 |
| 14.38 | 0.000 | 0.002 | 0.002 | 0.002 | 0.002 | 0.003 |
| 14.62 | 0.000 | 0.002 | 0.002 | 0.002 | 0.002 | 0.002 |
| 14.88 | 0.001 | 0.002 | 0.002 | 0.002 | 0.002 | 0.002 |
| 15.12 | 0.001 | 0.002 | 0.002 | 0.002 | 0.002 | 0.002 |
| 15.38 | 0.001 | 0.001 | 0.002 | 0.001 | 0.001 | 0.001 |
| 15.62 | 0.000 | 0.001 | 0.001 | 0.001 | 0.001 | 0.001 |
| 15.88 | 0.001 | 0.001 | 0.001 | 0.001 | 0.001 | 0.001 |
| 16.12 | 0.002 | 0.001 | 0.001 | 0.001 | 0.001 | 0.001 |
| 16.38 | 0.001 | 0.001 | 0.001 | 0.001 | 0.001 | 0.001 |
| 16.62 | 0.001 | 0.000 | 0.000 | 0.001 | 0.001 | 0.001 |
| 16.88 | 0.000 | 0.000 | 0.000 | 0.001 | 0.001 | 0.001 |
| 17.12 | 0.000 | 0.001 | 0.001 | 0.001 | 0.002 | 0.002 |
| 17.38 | 0.000 | 0.001 | 0.002 | 0.003 | 0.003 | 0.003 |
| 17.62 | 0.000 | 0.002 | 0.003 | 0.004 | 0.003 | 0.004 |
| 17.88 | 0.000 | 0.003 | 0.003 | 0.003 | 0.002 | 0.004 |
| 18.12 | 0.000 | 0.002 | 0.002 | 0.002 | 0.001 | 0.002 |
| 18.38 | 0.000 | 0.001 | 0.001 | 0.001 | 0.001 | 0.001 |
| 18.62 | 0.000 | 0.000 | 0.000 | 0.001 | 0.001 | 0.001 |
| 18.88 | 0.000 | 0.000 | 0.000 | 0.000 | 0.001 | 0.001 |
| 19.12 | 0.000 | 0.000 | 0.000 | 0.000 | 0.001 | 0.001 |
| 19.38 | 0.000 | 0.000 | 0.000 | 0.000 | 0.001 | 0.001 |
| 19.62 | 0.000 | 0.000 | 0.000 | 0.000 | 0.001 | 0.001 |
| 19.88 | 0.000 | 0.000 | 0.000 | 0.000 | 0.001 | 0.001 |
| 20.12 | 0.000 | 0.000 | 0.000 | 0.000 | 0.001 | 0.001 |
| 20.38 | 0.000 | 0.000 | 0.000 | 0.001 | 0.001 | 0.001 |
| 20.62 | 0.000 | 0.000 | 0.000 | 0.000 | 0.001 | 0.001 |
| 20.88 | 0.000 | 0.000 | 0.000 | 0.001 | 0.001 | 0.001 |
| 21.12 | 0.000 | 0.000 | 0.000 | 0.001 | 0.002 | 0.001 |
| 21.38 | 0.000 | 0.000 | 0.001 | 0.001 | 0.002 | 0.002 |

The spectrum of Br in 1/THz, smoothed by a Gaussian of σ = 0.15 THz, up to 21.4 THz and without the empty rows:

| THz | Harmonic | 300 K | 350 K | 425 K | 500 K | 550 K |
| --- | --- | --- | --- | --- | --- | --- |
| 0.12 | 0.010 | 0.011 | 0.015 | 0.023 | 0.028 | 0.032 |
| 0.38 | 0.029 | 0.071 | 0.087 | 0.107 | 0.124 | 0.131 |
| 0.62 | 0.138 | 0.201 | 0.226 | 0.255 | 0.268 | 0.271 |
| 0.88 | 0.290 | 0.318 | 0.334 | 0.349 | 0.347 | 0.337 |
| 1.12 | 0.407 | 0.341 | 0.334 | 0.314 | 0.307 | 0.288 |
| 1.38 | 0.398 | 0.265 | 0.243 | 0.211 | 0.209 | 0.191 |
| 1.62 | 0.259 | 0.201 | 0.183 | 0.169 | 0.175 | 0.164 |
| 1.88 | 0.130 | 0.221 | 0.208 | 0.208 | 0.211 | 0.202 |
| 2.12 | 0.174 | 0.230 | 0.223 | 0.237 | 0.239 | 0.226 |
| 2.38 | 0.356 | 0.274 | 0.254 | 0.283 | 0.281 | 0.266 |
| 2.62 | 0.303 | 0.287 | 0.257 | 0.293 | 0.278 | 0.269 |
| 2.88 | 0.165 | 0.187 | 0.178 | 0.200 | 0.191 | 0.191 |
| 3.12 | 0.150 | 0.123 | 0.139 | 0.134 | 0.133 | 0.135 |
| 3.38 | 0.109 | 0.096 | 0.118 | 0.108 | 0.107 | 0.117 |
| 3.62 | 0.074 | 0.105 | 0.124 | 0.105 | 0.108 | 0.123 |
| 3.88 | 0.133 | 0.113 | 0.126 | 0.099 | 0.103 | 0.111 |
| 4.12 | 0.057 | 0.066 | 0.074 | 0.061 | 0.066 | 0.070 |
| 4.38 | 0.056 | 0.036 | 0.041 | 0.042 | 0.042 | 0.049 |
| 4.62 | 0.012 | 0.023 | 0.025 | 0.028 | 0.028 | 0.031 |
| 4.88 | 0.009 | 0.032 | 0.036 | 0.032 | 0.030 | 0.033 |
| 5.12 | 0.050 | 0.051 | 0.055 | 0.045 | 0.040 | 0.044 |
| 5.38 | 0.030 | 0.053 | 0.055 | 0.053 | 0.053 | 0.060 |
| 5.62 | 0.057 | 0.070 | 0.071 | 0.074 | 0.079 | 0.089 |
| 5.88 | 0.090 | 0.100 | 0.096 | 0.089 | 0.090 | 0.092 |
| 6.12 | 0.114 | 0.078 | 0.067 | 0.059 | 0.056 | 0.053 |
| 6.38 | 0.026 | 0.044 | 0.034 | 0.036 | 0.031 | 0.037 |
| 6.62 | 0.057 | 0.075 | 0.068 | 0.068 | 0.050 | 0.069 |
| 6.88 | 0.094 | 0.069 | 0.069 | 0.062 | 0.041 | 0.059 |
| 7.12 | 0.013 | 0.018 | 0.022 | 0.018 | 0.012 | 0.017 |
| 7.38 | 0.000 | 0.002 | 0.003 | 0.003 | 0.003 | 0.004 |
| 7.62 | 0.000 | 0.001 | 0.001 | 0.002 | 0.002 | 0.002 |
| 7.88 | 0.000 | 0.001 | 0.001 | 0.002 | 0.002 | 0.002 |
| 8.12 | 0.000 | 0.001 | 0.001 | 0.002 | 0.003 | 0.003 |
| 8.38 | 0.000 | 0.001 | 0.002 | 0.002 | 0.003 | 0.003 |
| 8.62 | 0.000 | 0.001 | 0.002 | 0.002 | 0.003 | 0.003 |
| 8.88 | 0.000 | 0.002 | 0.002 | 0.002 | 0.003 | 0.003 |
| 9.12 | 0.000 | 0.002 | 0.002 | 0.003 | 0.003 | 0.003 |
| 9.38 | 0.000 | 0.003 | 0.003 | 0.003 | 0.003 | 0.003 |
| 9.62 | 0.000 | 0.002 | 0.002 | 0.002 | 0.003 | 0.003 |
| 9.88 | 0.000 | 0.002 | 0.002 | 0.003 | 0.004 | 0.003 |
| 10.12 | 0.000 | 0.002 | 0.003 | 0.004 | 0.007 | 0.005 |
| 10.38 | 0.000 | 0.005 | 0.006 | 0.010 | 0.016 | 0.013 |
| 10.62 | 0.009 | 0.017 | 0.018 | 0.024 | 0.032 | 0.025 |
| 10.88 | 0.034 | 0.036 | 0.036 | 0.039 | 0.045 | 0.036 |
| 11.12 | 0.036 | 0.046 | 0.044 | 0.038 | 0.040 | 0.033 |
| 11.38 | 0.020 | 0.034 | 0.030 | 0.023 | 0.023 | 0.020 |
| 11.62 | 0.005 | 0.016 | 0.013 | 0.010 | 0.010 | 0.009 |
| 11.88 | 0.027 | 0.007 | 0.006 | 0.005 | 0.005 | 0.004 |
| 12.12 | 0.026 | 0.003 | 0.003 | 0.003 | 0.003 | 0.003 |
| 12.38 | 0.005 | 0.002 | 0.002 | 0.002 | 0.002 | 0.002 |
| 12.62 | 0.000 | 0.002 | 0.002 | 0.002 | 0.002 | 0.002 |
| 12.88 | 0.000 | 0.002 | 0.002 | 0.002 | 0.002 | 0.002 |
| 13.12 | 0.000 | 0.002 | 0.002 | 0.001 | 0.002 | 0.002 |
| 13.38 | 0.001 | 0.001 | 0.001 | 0.001 | 0.002 | 0.001 |
| 13.62 | 0.000 | 0.001 | 0.001 | 0.001 | 0.001 | 0.001 |
| 13.88 | 0.000 | 0.001 | 0.001 | 0.001 | 0.002 | 0.002 |
| 14.12 | 0.000 | 0.001 | 0.001 | 0.001 | 0.002 | 0.002 |
| 14.38 | 0.000 | 0.001 | 0.001 | 0.002 | 0.002 | 0.002 |
| 14.62 | 0.001 | 0.002 | 0.002 | 0.002 | 0.002 | 0.002 |
| 14.88 | 0.001 | 0.002 | 0.002 | 0.002 | 0.003 | 0.003 |
| 15.12 | 0.002 | 0.003 | 0.003 | 0.003 | 0.004 | 0.003 |
| 15.38 | 0.001 | 0.004 | 0.004 | 0.004 | 0.004 | 0.003 |
| 15.62 | 0.002 | 0.004 | 0.004 | 0.004 | 0.003 | 0.003 |
| 15.88 | 0.006 | 0.004 | 0.004 | 0.003 | 0.003 | 0.002 |
| 16.12 | 0.009 | 0.003 | 0.003 | 0.003 | 0.002 | 0.002 |
| 16.38 | 0.006 | 0.002 | 0.002 | 0.002 | 0.002 | 0.002 |
| 16.62 | 0.003 | 0.002 | 0.002 | 0.002 | 0.002 | 0.001 |
| 16.88 | 0.001 | 0.001 | 0.001 | 0.001 | 0.001 | 0.001 |
| 17.12 | 0.001 | 0.001 | 0.001 | 0.001 | 0.001 | 0.001 |
| 17.38 | 0.001 | 0.001 | 0.001 | 0.001 | 0.001 | 0.001 |
| 17.62 | 0.000 | 0.001 | 0.001 | 0.001 | 0.001 | 0.001 |
| 17.88 | 0.000 | 0.001 | 0.001 | 0.001 | 0.001 | 0.001 |
| 18.12 | 0.001 | 0.001 | 0.001 | 0.001 | 0.001 | 0.001 |
| 18.38 | 0.001 | 0.001 | 0.001 | 0.000 | 0.000 | 0.000 |
| 18.62 | 0.001 | 0.000 | 0.000 | 0.000 | 0.000 | 0.000 |

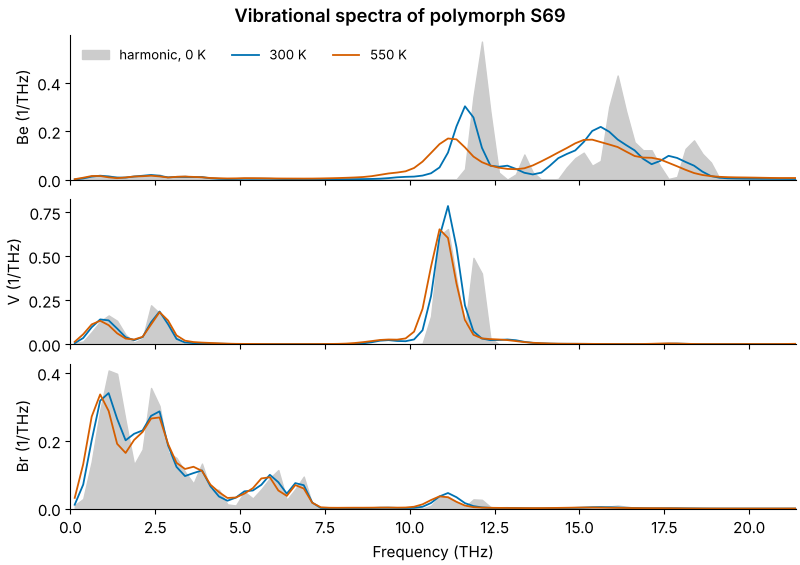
Each element's vibrational spectrum in polymorph S69, from its velocities at 300 and 550 K, over the harmonic spectrum of the same box at 0 K (grey). Each curve has an area of 1.

Each element's mean frequency is the first moment of its spectrum before smoothing, from 0.2 THz to a quarter above the highest harmonic mode. Broad tails count in it, so it can rise while the peaks fall. The table has it in THz, with the error from the scatter between parts of the run, and its change from the harmonic one.

| Element | Harmonic | 300 K | 350 K | 425 K | 500 K | 550 K |
| --- | --- | --- | --- | --- | --- | --- |
| Be | 14.25 | 13.81 ± 0.04 (−3.1%) | 13.87 ± 0.04 (−2.7%) | 13.71 ± 0.07 (−3.8%) | 13.54 ± 0.04 (−5.0%) | 13.48 ± 0.02 (−5.4%) |
| V | 8.59 | 8.65 ± 0.06 (+0.7%) | 8.67 ± 0.13 (+0.9%) | 8.48 ± 0.09 (−1.3%) | 8.71 ± 0.11 (+1.5%) | 8.51 ± 0.07 (−1.0%) |
| Br | 3.11 | 3.18 ± 0.01 (+2.4%) | 3.17 ± 0.01 (+1.8%) | 3.09 ± 0.04 (−0.7%) | 3.09 ± 0.02 (−0.6%) | 3.11 ± 0.04 (+0.1%) |

## The melt of Be2VBr8

Classical molecular dynamics of the melt in a learned interatomic potential, with diffusion from mean squared displacements and viscosity from the Green–Kubo relation. A melt has no memory of a polymorph, so this holds for the composition. The box holds 264 atoms for 82 ps, so the melt cannot part into two liquids or lose a gas as a real one might, and diffusion in so small a box is somewhat too slow. The nuclei are classical, and the potential has no explicit electrons.

A box of 264 atoms was melted at 1240 K and drawn out into a cube. Copies were run at 1.05, 1.2 and 1.35 times 600 K, a working value that was set from the runs on polymorph S69 and is not a melting point. Each settled for 12 ps and was measured for 20 ps at zero pressure, and then ran for 50 ps at its mean volume with a weak thermostat. The time step was 2 fs.

A run is left out if it swelled to over 2.5 times the volume of the crystal at rest, as when something boils off, or if its volume drifted steadily by over 6% from the first three tenths of the measured stretch to the last three. So is any run hotter than one that swelled.

| T (K) | Volume over the crystal's | Drift (%) | Kept |
| --- | --- | --- | --- |
| 630 | 1.54 ± 0.03 | 5.0 | yes |
| 720 | 1.59 ± 0.02 | 2.3 | yes |
| 810 | 1.61 ± 0.01 | -1.6 | yes |

At 630 K the volume still changed by over 3%, so the values there are rough.

### Density and heat capacity

The enthalpy is measured from the crystal at rest, whose volume is 28.92 Å³ per atom. Errors are from five blocks, and are doubled, since a melt's blocks are correlated. The density is 1.66054 × 64.382/V, where 64.382 is the mean atomic mass.

| T set (K) | T found (K) | Enthalpy (meV/atom) | V (Å³/atom) | Density (g/cm³) |
| --- | --- | --- | --- | --- |
| 630 | 628 | 242.3 ± 3.1 | 44.53 ± 1.00 | 2.401 ± 0.054 |
| 720 | 725 | 268.1 ± 3.6 | 46.11 ± 0.58 | 2.318 ± 0.029 |
| 810 | 797 | 281.1 ± 2.6 | 46.63 ± 0.38 | 2.293 ± 0.019 |

A melt that is still settling, or boiling, shows a drift. These are successive tenths of each measured stretch, as the enthalpy and V.

| Tenth | 630 K | 720 K | 810 K |
| --- | --- | --- | --- |
| 1 | 241.2, 43.93 | 264.6, 44.16 | 288.0, 46.87 |
| 2 | 250.8, 43.57 | 268.4, 46.08 | 279.5, 47.55 |
| 3 | 242.3, 43.62 | 263.6, 46.52 | 284.2, 47.19 |
| 4 | 236.8, 43.59 | 260.3, 46.68 | 285.1, 46.56 |
| 5 | 245.7, 43.43 | 273.4, 46.40 | 277.5, 46.93 |
| 6 | 246.2, 44.41 | 268.8, 45.18 | 278.6, 46.31 |
| 7 | 244.3, 45.13 | 267.1, 46.18 | 270.4, 45.61 |
| 8 | 236.6, 45.29 | 270.5, 46.73 | 289.2, 46.64 |
| 9 | 243.6, 46.35 | 270.7, 46.68 | 277.8, 45.51 |
| 10 | 235.0, 45.99 | 273.3, 46.53 | 281.0, 47.14 |

A straight line's slope is Σ (T − T̄) y / Σ (T − T̄)², with the temperatures found, and its error is from the points' errors or their scatter, whichever is larger. With y = ln V the expansion is 3.99/14385 = 277 ± 146 × 10⁻⁶/K, and with y the enthalpy the heat capacity is 3339/14385 = 0.2321 meV/K per atom, or 2.69 ± 0.28 k.

### Structure

g(r) is the density of one element's atoms at a distance r from another's, over their mean density. It was gathered in steps of 0.05 Å, and is printed in steps of 0.1 Å from the first that isn't empty.

At 630 K:

| r (Å) | Be–Be | Be–V | Be–Br | V–V | V–Br | Br–Br |
| --- | --- | --- | --- | --- | --- | --- |
| 1.85 | 0 | 0 | 0.16 | 0 | 0 | 0 |
| 1.95 | 0 | 0 | 2.18 | 0 | 0 | 0 |
| 2.05 | 0 | 0 | 7.51 | 0 | 0.02 | 0 |
| 2.15 | 0 | 0 | 12.87 | 0 | 2.70 | 0 |
| 2.25 | 0.04 | 0 | 9.85 | 0 | 17.39 | 0 |
| 2.35 | 0.18 | 0 | 4.29 | 0 | 12.86 | 0 |
| 2.45 | 0.96 | 0 | 1.40 | 0 | 2.51 | 0 |
| 2.55 | 2.66 | 0 | 0.40 | 0 | 1.04 | 0 |
| 2.65 | 5.46 | 0 | 0.13 | 0 | 0.67 | 0 |
| 2.75 | 7.64 | 0.03 | 0.07 | 0 | 0.34 | 0 |
| 2.85 | 6.62 | 0.02 | 0.03 | 0 | 0.11 | 0 |
| 2.95 | 4.30 | 0.16 | 0.03 | 0 | 0.05 | 0.01 |
| 3.05 | 1.96 | 0.39 | 0.03 | 0 | 0.02 | 0.04 |
| 3.15 | 1.07 | 0.86 | 0.04 | 0 | 0.02 | 0.22 |
| 3.25 | 1.26 | 0.85 | 0.05 | 0 | 0.02 | 0.75 |
| 3.35 | 1.78 | 0.66 | 0.08 | 0 | 0.02 | 1.52 |
| 3.45 | 2.21 | 0.51 | 0.11 | 0 | 0.02 | 2.44 |
| 3.55 | 2.45 | 0.26 | 0.20 | 0 | 0.02 | 3.12 |
| 3.65 | 2.05 | 0.16 | 0.27 | 0 | 0.05 | 3.46 |
| 3.75 | 1.58 | 0.11 | 0.39 | 0 | 0.07 | 3.12 |
| 3.85 | 1.02 | 0.16 | 0.53 | 0 | 0.12 | 2.45 |
| 3.95 | 0.66 | 0.12 | 0.67 | 0 | 0.17 | 1.77 |
| 4.05 | 0.30 | 0.18 | 0.83 | 0 | 0.25 | 1.30 |
| 4.15 | 0.22 | 0.12 | 0.97 | 0 | 0.34 | 1.03 |
| 4.25 | 0.16 | 0.11 | 1.12 | 0 | 0.42 | 0.85 |
| 4.35 | 0.14 | 0.11 | 1.26 | 0 | 0.53 | 0.80 |
| 4.45 | 0.14 | 0.11 | 1.38 | 0 | 0.64 | 0.75 |
| 4.55 | 0.17 | 0.07 | 1.49 | 0 | 0.72 | 0.71 |
| 4.65 | 0.17 | 0.15 | 1.38 | 0.01 | 0.82 | 0.72 |
| 4.75 | 0.26 | 0.14 | 1.28 | 0.07 | 0.89 | 0.69 |
| 4.85 | 0.32 | 0.20 | 1.14 | 0.04 | 0.95 | 0.67 |
| 4.95 | 0.40 | 0.21 | 0.96 | 0.20 | 1.02 | 0.66 |
| 5.05 | 0.55 | 0.30 | 0.91 | 0.26 | 1.09 | 0.67 |
| 5.15 | 0.87 | 0.31 | 0.96 | 0.32 | 1.08 | 0.68 |
| 5.25 | 1.00 | 0.45 | 1.05 | 0.47 | 1.10 | 0.67 |
| 5.35 | 1.12 | 0.56 | 1.13 | 0.63 | 1.14 | 0.67 |
| 5.45 | 1.43 | 0.64 | 1.13 | 0.86 | 1.23 | 0.67 |
| 5.55 | 1.63 | 0.77 | 1.07 | 0.99 | 1.18 | 0.70 |
| 5.65 | 1.50 | 0.87 | 1.02 | 1.03 | 1.26 | 0.75 |
| 5.75 | 1.37 | 1.12 | 0.98 | 1.36 | 1.19 | 0.77 |
| 5.85 | 1.42 | 1.19 | 0.93 | 1.43 | 1.15 | 0.84 |
| 5.95 | 1.26 | 1.39 | 0.90 | 1.66 | 1.14 | 0.92 |

At 720 K:

| r (Å) | Be–Be | Be–V | Be–Br | V–V | V–Br | Br–Br |
| --- | --- | --- | --- | --- | --- | --- |
| 1.85 | 0 | 0 | 0.30 | 0 | 0 | 0 |
| 1.95 | 0 | 0 | 2.90 | 0 | 0 | 0 |
| 2.05 | 0 | 0 | 8.50 | 0 | 0.01 | 0 |
| 2.15 | 0 | 0 | 11.98 | 0 | 3.21 | 0 |
| 2.25 | 0.11 | 0 | 9.18 | 0 | 17.93 | 0 |
| 2.35 | 0.36 | 0 | 4.13 | 0 | 13.69 | 0 |
| 2.45 | 1.18 | 0 | 1.53 | 0 | 2.75 | 0 |
| 2.55 | 3.37 | 0 | 0.51 | 0 | 0.52 | 0 |
| 2.65 | 5.68 | 0.01 | 0.19 | 0 | 0.23 | 0 |
| 2.75 | 6.75 | 0.03 | 0.08 | 0 | 0.09 | 0 |
| 2.85 | 5.32 | 0.08 | 0.05 | 0 | 0.07 | 0 |
| 2.95 | 3.60 | 0.17 | 0.05 | 0 | 0.01 | 0.01 |
| 3.05 | 1.98 | 0.25 | 0.04 | 0 | 0 | 0.06 |
| 3.15 | 1.30 | 0.41 | 0.07 | 0 | 0.01 | 0.26 |
| 3.25 | 1.59 | 0.35 | 0.06 | 0 | 0.01 | 0.75 |
| 3.35 | 2.58 | 0.21 | 0.12 | 0 | 0.01 | 1.54 |
| 3.45 | 2.87 | 0.15 | 0.17 | 0 | 0.02 | 2.36 |
| 3.55 | 2.77 | 0.07 | 0.27 | 0 | 0.04 | 3.02 |
| 3.65 | 2.71 | 0.02 | 0.39 | 0 | 0.05 | 3.31 |
| 3.75 | 2.07 | 0.02 | 0.50 | 0 | 0.07 | 3.01 |
| 3.85 | 1.25 | 0.04 | 0.64 | 0 | 0.12 | 2.47 |
| 3.95 | 0.81 | 0.02 | 0.74 | 0 | 0.17 | 1.85 |
| 4.05 | 0.45 | 0.03 | 0.88 | 0 | 0.24 | 1.34 |
| 4.15 | 0.21 | 0.03 | 0.98 | 0 | 0.31 | 1.05 |
| 4.25 | 0.17 | 0.04 | 1.10 | 0 | 0.41 | 0.90 |
| 4.35 | 0.16 | 0.07 | 1.17 | 0 | 0.50 | 0.80 |
| 4.45 | 0.15 | 0.07 | 1.27 | 0.03 | 0.57 | 0.74 |
| 4.55 | 0.21 | 0.08 | 1.37 | 0.01 | 0.62 | 0.73 |
| 4.65 | 0.22 | 0.13 | 1.32 | 0.06 | 0.70 | 0.69 |
| 4.75 | 0.30 | 0.17 | 1.23 | 0.11 | 0.83 | 0.66 |
| 4.85 | 0.33 | 0.18 | 1.10 | 0.16 | 0.86 | 0.66 |
| 4.95 | 0.51 | 0.29 | 1.01 | 0.16 | 0.89 | 0.66 |
| 5.05 | 0.69 | 0.35 | 0.99 | 0.37 | 1.00 | 0.65 |
| 5.15 | 0.86 | 0.43 | 1.00 | 0.33 | 1.01 | 0.67 |
| 5.25 | 0.95 | 0.42 | 1.08 | 0.59 | 1.06 | 0.68 |
| 5.35 | 1.21 | 0.56 | 1.12 | 0.67 | 1.15 | 0.67 |
| 5.45 | 1.39 | 0.68 | 1.18 | 0.66 | 1.17 | 0.69 |
| 5.55 | 1.38 | 0.78 | 1.12 | 1.06 | 1.19 | 0.73 |
| 5.65 | 1.39 | 0.83 | 1.09 | 0.86 | 1.23 | 0.75 |
| 5.75 | 1.44 | 0.97 | 1.02 | 1.24 | 1.22 | 0.81 |
| 5.85 | 1.47 | 1.08 | 0.93 | 1.35 | 1.15 | 0.89 |
| 5.95 | 1.50 | 1.19 | 0.92 | 1.61 | 1.13 | 0.92 |

At 810 K:

| r (Å) | Be–Be | Be–V | Be–Br | V–V | V–Br | Br–Br |
| --- | --- | --- | --- | --- | --- | --- |
| 1.85 | 0 | 0 | 0.35 | 0 | 0 | 0 |
| 1.95 | 0 | 0 | 3.05 | 0 | 0 | 0 |
| 2.05 | 0 | 0 | 8.43 | 0 | 0.04 | 0 |
| 2.15 | 0.01 | 0 | 11.94 | 0 | 3.49 | 0 |
| 2.25 | 0.09 | 0 | 9.06 | 0 | 17.34 | 0 |
| 2.35 | 0.40 | 0 | 4.26 | 0 | 13.85 | 0 |
| 2.45 | 1.57 | 0.01 | 1.61 | 0 | 3.04 | 0 |
| 2.55 | 4.03 | 0.10 | 0.61 | 0 | 0.65 | 0 |
| 2.65 | 6.56 | 0.17 | 0.26 | 0 | 0.35 | 0 |
| 2.75 | 7.85 | 0.28 | 0.12 | 0 | 0.16 | 0 |
| 2.85 | 6.85 | 0.21 | 0.08 | 0 | 0.10 | 0 |
| 2.95 | 4.58 | 0.18 | 0.05 | 0 | 0.03 | 0.02 |
| 3.05 | 2.65 | 0.15 | 0.05 | 0 | 0.01 | 0.08 |
| 3.15 | 1.19 | 0.25 | 0.05 | 0 | 0.01 | 0.34 |
| 3.25 | 0.89 | 0.21 | 0.06 | 0 | 0.01 | 0.86 |
| 3.35 | 0.88 | 0.17 | 0.09 | 0 | 0.01 | 1.61 |
| 3.45 | 1.23 | 0.15 | 0.13 | 0 | 0.02 | 2.32 |
| 3.55 | 1.35 | 0.10 | 0.17 | 0 | 0.03 | 2.86 |
| 3.65 | 1.27 | 0.09 | 0.27 | 0 | 0.06 | 3.10 |
| 3.75 | 1.30 | 0.06 | 0.37 | 0 | 0.08 | 2.90 |
| 3.85 | 0.88 | 0.07 | 0.52 | 0 | 0.11 | 2.42 |
| 3.95 | 0.54 | 0.07 | 0.62 | 0.02 | 0.18 | 1.86 |
| 4.05 | 0.47 | 0.08 | 0.78 | 0.02 | 0.22 | 1.40 |
| 4.15 | 0.32 | 0.09 | 0.93 | 0.02 | 0.32 | 1.12 |
| 4.25 | 0.26 | 0.09 | 1.03 | 0 | 0.41 | 0.91 |
| 4.35 | 0.17 | 0.09 | 1.19 | 0.01 | 0.54 | 0.82 |
| 4.45 | 0.17 | 0.09 | 1.32 | 0 | 0.58 | 0.77 |
| 4.55 | 0.21 | 0.16 | 1.45 | 0 | 0.69 | 0.72 |
| 4.65 | 0.20 | 0.12 | 1.45 | 0.04 | 0.76 | 0.73 |
| 4.75 | 0.35 | 0.16 | 1.36 | 0.07 | 0.84 | 0.68 |
| 4.85 | 0.37 | 0.24 | 1.21 | 0.14 | 0.89 | 0.69 |
| 4.95 | 0.57 | 0.30 | 1.04 | 0.18 | 0.94 | 0.68 |
| 5.05 | 0.77 | 0.37 | 0.96 | 0.32 | 1.01 | 0.68 |
| 5.15 | 1.04 | 0.40 | 0.96 | 0.40 | 1.00 | 0.68 |
| 5.25 | 1.27 | 0.58 | 0.96 | 0.68 | 1.07 | 0.67 |
| 5.35 | 1.39 | 0.59 | 0.99 | 0.71 | 1.15 | 0.70 |
| 5.45 | 1.57 | 0.73 | 1.02 | 0.76 | 1.12 | 0.70 |
| 5.55 | 1.57 | 0.82 | 1.04 | 1.06 | 1.18 | 0.71 |
| 5.65 | 1.58 | 0.94 | 1.02 | 1.01 | 1.19 | 0.75 |
| 5.75 | 1.40 | 1.00 | 1.00 | 1.10 | 1.15 | 0.79 |
| 5.85 | 1.30 | 1.14 | 0.97 | 1.52 | 1.16 | 0.84 |
| 5.95 | 1.23 | 1.21 | 0.93 | 1.64 | 1.14 | 0.88 |

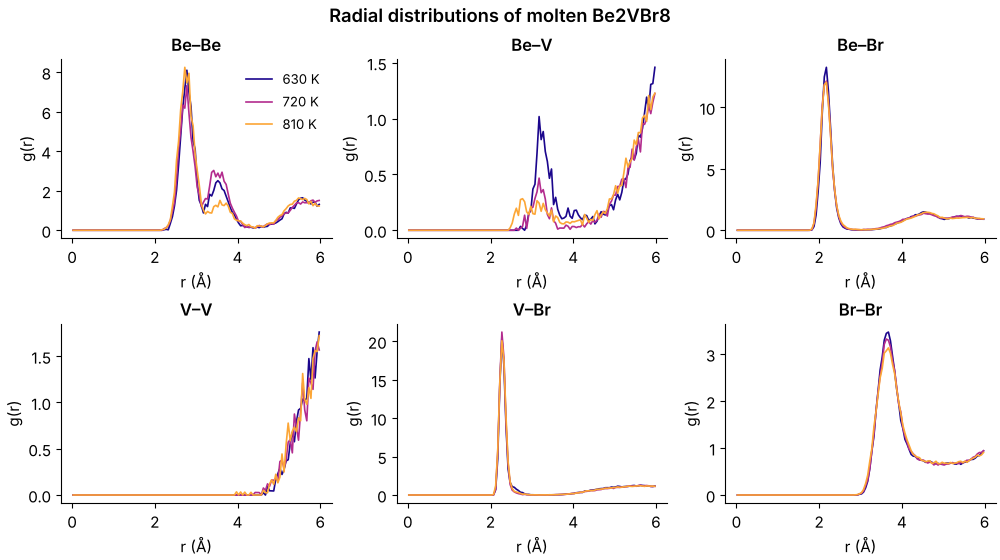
The radial distribution of each pair of elements in molten Be2VBr8, at 630, 720 and 810 K.

The number of neighbours is the integral of 4πr²ρ g(r) out to the minimum after the first peak, on the finer steps. A peak under 0.8 doesn't count, and a pair is left out unless g(r), smoothed, then falls to under 1 and under 0.6 of the peak within the range gathered.

| T (K) | Pair | Peak (Å) | Height | Minimum (Å) | Of the second round the first | Of the first round the second |
| --- | --- | --- | --- | --- | --- | --- |
| 810 | Be–Be | 2.73 | 8.2 | 4.45 | 1.99 | 1.99 |
| 630 | Be–V | 3.18 | 1.0 | 4.55 | 0.15 | 0.31 |
| 630 | Be–Br | 2.18 | 13.3 | 3.00 | 3.83 | 0.96 |
| 720 | Be–Br | 2.18 | 12.1 | 3.00 | 3.72 | 0.93 |
| 810 | Be–Br | 2.18 | 12.0 | 3.05 | 3.73 | 0.93 |
| 630 | V–Br | 2.27 | 20.6 | 3.20 | 4.16 | 0.52 |
| 720 | V–Br | 2.27 | 21.2 | 3.10 | 4.05 | 0.51 |
| 810 | V–Br | 2.27 | 20.1 | 3.20 | 4.08 | 0.51 |
| 630 | Br–Br | 3.68 | 3.5 | 5.00 | 8.45 | 8.45 |
| 720 | Br–Br | 3.62 | 3.3 | 5.05 | 8.28 | 8.28 |
| 810 | Br–Br | 3.68 | 3.1 | 5.15 | 8.55 | 8.55 |

### Diffusion

The mean squared displacement of Be, in Å²:

| Time (ps) | 630 K | 720 K | 810 K |
| --- | --- | --- | --- |
| 0.1 | 0.14 | 0.17 | 0.19 |
| 0.2 | 0.26 | 0.30 | 0.36 |
| 0.3 | 0.37 | 0.43 | 0.53 |
| 0.4 | 0.51 | 0.59 | 0.73 |
| 0.7 | 0.98 | 1.12 | 1.45 |
| 1.2 | 1.72 | 1.95 | 2.63 |
| 1.9 | 2.58 | 2.98 | 4.12 |
| 3.1 | 3.71 | 4.30 | 6.39 |
| 5.0 | 5.22 | 5.89 | 9.65 |
| 7.5 | 6.94 | 7.53 | 13.65 |
| 10.0 | 8.49 | 8.96 | 17.42 |
| 12.5 | 10.40 | 10.77 | 20.36 |
| 15.0 | 12.16 | 12.63 | 22.74 |
| 17.5 | 13.50 | 14.23 | 25.41 |
| 20.0 | 15.25 | 16.05 | 27.30 |

The mean squared displacement of V, in Å²:

| Time (ps) | 630 K | 720 K | 810 K |
| --- | --- | --- | --- |
| 0.1 | 0.08 | 0.10 | 0.11 |
| 0.2 | 0.23 | 0.27 | 0.30 |
| 0.3 | 0.36 | 0.43 | 0.48 |
| 0.4 | 0.56 | 0.67 | 0.73 |
| 0.7 | 1.27 | 1.56 | 1.72 |
| 1.2 | 2.48 | 3.11 | 3.49 |
| 1.9 | 4.09 | 5.19 | 5.91 |
| 3.1 | 6.63 | 8.44 | 9.93 |
| 5.0 | 10.12 | 13.06 | 16.06 |
| 7.5 | 14.19 | 18.53 | 22.92 |
| 10.0 | 17.97 | 23.50 | 29.47 |
| 12.5 | 21.59 | 28.42 | 35.87 |
| 15.0 | 24.40 | 33.23 | 41.43 |
| 17.5 | 26.19 | 38.33 | 47.89 |
| 20.0 | 27.96 | 42.51 | 55.31 |

The mean squared displacement of Br, in Å²:

| Time (ps) | 630 K | 720 K | 810 K |
| --- | --- | --- | --- |
| 0.1 | 0.15 | 0.17 | 0.19 |
| 0.2 | 0.40 | 0.47 | 0.52 |
| 0.3 | 0.66 | 0.78 | 0.88 |
| 0.4 | 0.97 | 1.15 | 1.31 |
| 0.7 | 2.06 | 2.47 | 2.85 |
| 1.2 | 3.78 | 4.58 | 5.35 |
| 1.9 | 5.81 | 7.14 | 8.38 |
| 3.1 | 8.54 | 10.53 | 12.75 |
| 5.0 | 11.91 | 14.66 | 18.55 |
| 7.5 | 15.56 | 19.03 | 24.63 |
| 10.0 | 18.64 | 22.67 | 30.31 |
| 12.5 | 21.73 | 26.41 | 35.28 |
| 15.0 | 24.17 | 30.26 | 39.44 |
| 17.5 | 25.93 | 33.66 | 43.92 |
| 20.0 | 27.96 | 36.93 | 48.67 |

D is a sixth of the slope between a tenth and four tenths of the run, with an error from resampling the atoms. The table has it in 10⁻⁵ cm²/s, which is a tenth of an Å²/ps.

| Element | 630 K | 720 K | 810 K |
| --- | --- | --- | --- |
| Be | 1.12 ± 0.14 | 1.13 ± 0.13 | 1.95 ± 0.28 |
| V | 2.00 ± 0.26 | 3.28 ± 0.36 | 4.28 ± 0.53 |
| Br | 1.77 ± 0.10 | 2.47 ± 0.15 | 3.29 ± 0.20 |

### Ionic conductivity

If the ions moved independently with their nominal charges, σ would be Σ N q² D / (V kT), which is 16.02 S/cm when q is in e, D in Å²/ps, V in Å³ and kT in eV. At 630 K that is 16.02 × (48 × 2² × 0.1116 + 24 × 4² × 0.1999 + 192 × 1² × 0.1772)/(11756 × 0.0543) = 3.32 S/cm. Ions that are bound in a complex move together and carry less. So the second value uses the growth of the squared total dipole, Σ q r, between 1 and 3 ps, in the place of 6 t Σ N q² D. Its error is from five blocks.

| T (K) | Independent (S/cm) | Dipole's growth over 6 t V (e²/Å ps) | Together (S/cm) |
| --- | --- | --- | --- |
| 630 | 3.32 ± 0.26 | 1.57e-5 ± 2.04e-5 | 0.00 ± 0.01 |
| 720 | 4.14 ± 0.30 | 1.70e-6 ± 1.11e-5 | 0.00 ± 0.01 |
| 810 | 4.94 ± 0.40 | 9.02e-5 ± 4.24e-5 | 0.02 ± 0.01 |

### Viscosity

The viscosity is V/kT times the integral of a shear stress's correlation with itself. Five independent shear stresses were followed, each in two halves of the run, and the error is the standard error of those ten. The table has the integral in mPa s against its upper limit.

| Limit (ps) | 630 K | 720 K | 810 K |
| --- | --- | --- | --- |
| 0.2 | 0.44 ± 0.03 | 0.41 ± 0.02 | 0.35 ± 0.02 |
| 0.4 | 0.59 ± 0.05 | 0.51 ± 0.03 | 0.39 ± 0.04 |
| 0.6 | 0.59 ± 0.06 | 0.45 ± 0.04 | 0.35 ± 0.05 |
| 0.8 | 0.62 ± 0.07 | 0.45 ± 0.04 | 0.34 ± 0.05 |
| 1.0 | 0.70 ± 0.08 | 0.49 ± 0.05 | 0.37 ± 0.05 |
| 1.2 | 0.77 ± 0.08 | 0.57 ± 0.06 | 0.41 ± 0.06 |
| 1.4 | 0.78 ± 0.09 | 0.55 ± 0.06 | 0.38 ± 0.07 |
| 1.6 | 0.86 ± 0.11 | 0.53 ± 0.09 | 0.42 ± 0.09 |
| 1.8 | 0.90 ± 0.14 | 0.55 ± 0.10 | 0.45 ± 0.10 |
| 2.0 | 0.98 ± 0.17 | 0.55 ± 0.10 | 0.49 ± 0.11 |
| 2.2 | 1.00 ± 0.19 | 0.56 ± 0.12 | 0.51 ± 0.12 |
| 2.4 | 1.03 ± 0.22 | 0.60 ± 0.13 | 0.54 ± 0.13 |
| 2.6 | 1.08 ± 0.24 | 0.59 ± 0.14 | 0.58 ± 0.13 |
| 2.8 | 1.12 ± 0.26 | 0.62 ± 0.16 | 0.57 ± 0.14 |
| 3.0 | 1.22 ± 0.27 | 0.63 ± 0.16 | 0.58 ± 0.15 |
| 3.2 | 1.25 ± 0.27 | 0.67 ± 0.18 | 0.57 ± 0.16 |
| 3.4 | 1.27 ± 0.28 | 0.65 ± 0.18 | 0.61 ± 0.16 |
| 3.6 | 1.30 ± 0.29 | 0.67 ± 0.18 | 0.60 ± 0.17 |
| 3.8 | 1.36 ± 0.31 | 0.68 ± 0.19 | 0.63 ± 0.19 |
| 4.0 | 1.36 ± 0.34 | 0.70 ± 0.19 | 0.59 ± 0.19 |

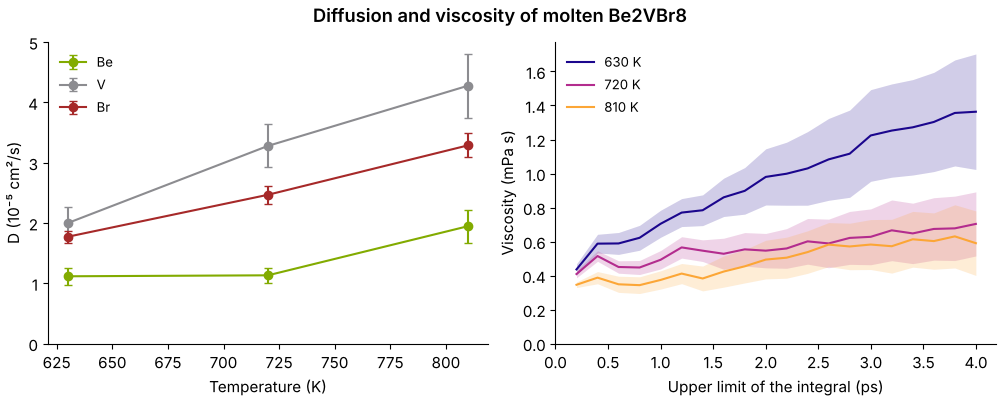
Each element's diffusion coefficient in molten Be2VBr8 against temperature (left), and the Green–Kubo integral of its shear stress with its standard error (right). Its noise grows with the limit, so a viscosity is read from the first stretch that rises by under 15%, if there is one, and leaves out any later drift.

Noise grows with the limit, so the value taken is the mean over the first stretch, from 0.6, 1, 1.4 or 2 ps to twice that, in which the integral rises by under 15%. Half that stretch's change is added to its error in quadrature. Failing such a stretch the last is used, and gives only a lower limit if the rise is larger than the error. At 630 K it is over 1.18 ± 0.32 mPa s, from 2 to 4 ps. At 720 K it is 0.54 ± 0.08 mPa s, from 1 to 2 ps. At 810 K it is 0.57 ± 0.16 mPa s, from 2 to 4 ps.

## Core-level photoemission of Be2VBr8, polymorph S69

A core electron's binding energy is the cost of taking it out, and has two parts. The first is the depth of its level in the ground state, which follows the electrostatic potential at the atom. The second is the energy that the other electrons gain as they screen the hole. The second's change between crystals can outweigh the first's, so both are calculated. What the hole adds to the depth is E(hole) − E(ground) + the level in that supercell + the images' correction, or in a metal less the Fermi level in place of that correction. Softer PAW files move the zero of all levels, so a supercell's level differs from that in the crystal's own cell.

The depths come from the crystal's own cell, in r²SCAN+U at a cutoff of 500 eV, on the structure that r²SCAN+rVV10 relaxed. They are repeated in LAK, a meta-GGA of another design, for an error bar. A level includes exchange and correlation, and feels the potential over its own shell, so its shifts differ from shell to shell, and from those of the electrostatic potential at the core. The holes are made one at a time in supercells, in the same functional at 450 eV with the atoms held, and with softer PAW files for the atoms that only screen. They are made on sites that are picked to differ in depth and in neighbours, and each other site takes the screening of the one that is most like it in both.

Every energy with a hole holds a constant of that atom's PAW file, so the sums below aren't binding energies, and only their differences between crystals or sites have meaning. Each crystal's energies are counted from its own valence top, or from its Fermi level if it has no gap. A spectrometer counts from the Fermi level, whose place in a gap depends on the sample, so a measurement would shift all of one insulator's lines together, and their spacings are the safer test. Spin–orbit partners, multiplets and satellites aren't calculated.

Polymorph S69 has the space group C2 and 11 atoms in its cell.

Spins in S69 are parallel (ferromagnetic), as relaxed, which need not be the lowest order; in VBr3 are parallel (ferromagnetic), as relaxed, which need not be the lowest order. U − J is 1.9 eV on V (set by half of HSE06's gap), in r²SCAN and LAK alike. The orbitals' filling isn't controlled, so a shell that can be filled in several ways need not be in the lowest, or in the same one in every run.

For reference, BeBr2, VBr3 and Br2 are relaxed in the same way and put through the same calculation. They made up the lowest mixture of competing phases at 0 K in the learned potential of the structure search. DFT may favour another mixture, so a sample that split could hold other phases, with other spectra.

### Be2VBr8, polymorph S69

Within 0.02 Å its space group is C2, and its cell of 11 atoms has these vectors in Å, which fix x, y and z: a₁ = (0.0000, -5.5426, 0.0000); a₂ = (-5.9710, 2.7713, -0.0061); a₃ = (-0.8593, 2.7713, -9.7966). Each atom's number in VASP's tables for this cell (a supercell has its own), its site and its fractional coordinates are:

(This output is printed above, under “Field gradients and hyperfine fields at the nuclei of Be2VBr8, polymorph S69”.)

(This table is printed above, under “Field gradients and hyperfine fields at the nuclei of Be2VBr8, polymorph S69”.)

The ground state in r²SCAN+U, on a 5×4×3 mesh, where the highest filled level is at -0.1982 and the lowest empty one at 0.6995 eV. Its core levels, by atom, are:

```
       N       E                     dE             d eps       ncg     rms          rms(c)
DAV:  28    -0.141135122307E+03   -0.20570E-05   -0.13634E-05  5612   0.308E-02
   1 F= -.14113512E+03 E0= -.14113512E+03  d E =-.901181E-50  mag=     1.0000

the core state eigenenergies are
   1-  1s   -106.3676
   2-  1s   -106.3600
   3-  1s  -5407.2796  2s   -612.9689  2p   -514.1649
   4-  1s -13387.2012  2s  -1752.7130  2p  -1549.7206  3s   -242.8561  3p   -177.5058
       3d    -68.9226
   5-  1s -13387.2073  2s  -1752.7190  2p  -1549.7266  3s   -242.8616  3p   -177.5112
       3d    -68.9280
   6-  1s -13387.2014  2s  -1752.7132  2p  -1549.7208  3s   -242.8563  3p   -177.5060
       3d    -68.9228
   7-  1s -13387.2073  2s  -1752.7190  2p  -1549.7266  3s   -242.8616  3p   -177.5113
       3d    -68.9281
   8-  1s -13387.0897  2s  -1752.6086  2p  -1549.6151  3s   -242.7658  3p   -177.4157
       3d    -68.8338
   9-  1s -13387.1077  2s  -1752.6264  2p  -1549.6329  3s   -242.7831  3p   -177.4330
       3d    -68.8511
  10-  1s -13387.0896  2s  -1752.6085  2p  -1549.6150  3s   -242.7657  3p   -177.4156
       3d    -68.8338
  11-  1s -13387.1074  2s  -1752.6262  2p  -1549.6327  3s   -242.7829  3p   -177.4328
       3d    -68.8509
```

The ground state in LAK+U, on a 5×4×3 mesh, where the highest filled level is at -0.2315 and the lowest empty one at 0.7962 eV. Its core levels, by atom, are:

```
       N       E                     dE             d eps       ncg     rms          rms(c)
DAV:  21     0.118491721968E+03   -0.18484E-05   -0.34252E-06  4389   0.187E-02
   1 F= 0.11849172E+03 E0= 0.11849172E+03  d E =-.354056E-12  mag=     1.0000

the core state eigenenergies are
   1-  1s   -106.0790
   2-  1s   -106.0706
   3-  1s  -5416.0734  2s   -617.1235  2p   -518.7349
   4-  1s -13402.2607  2s  -1760.5169  2p  -1558.3620  3s   -246.6241  3p   -180.9904
       3d    -71.7100
   5-  1s -13402.2690  2s  -1760.5249  2p  -1558.3700  3s   -246.6314  3p   -180.9977
       3d    -71.7171
   6-  1s -13402.2608  2s  -1760.5170  2p  -1558.3620  3s   -246.6242  3p   -180.9905
       3d    -71.7100
   7-  1s -13402.2690  2s  -1760.5249  2p  -1558.3700  3s   -246.6314  3p   -180.9977
       3d    -71.7171
   8-  1s -13402.1840  2s  -1760.4419  2p  -1558.2866  3s   -246.5531  3p   -180.9188
       3d    -71.6377
   9-  1s -13402.2018  2s  -1760.4595  2p  -1558.3042  3s   -246.5700  3p   -180.9357
       3d    -71.6546
  10-  1s -13402.1840  2s  -1760.4419  2p  -1558.2866  3s   -246.5531  3p   -180.9188
       3d    -71.6377
  11-  1s -13402.2018  2s  -1760.4594  2p  -1558.3042  3s   -246.5700  3p   -180.9357
       3d    -71.6545
```

A level's depth is the highest filled level less its own energy:

| Site | Shell | Depth in r²SCAN (eV) | Depth in LAK (eV) |
| --- | --- | --- | --- |
| Be1 | 1s | 106.169 | 105.847 |
| Be2 | 1s | 106.162 | 105.839 |
| V1 | 2p | 513.967 | 518.503 |
| Br1 | 3d | 68.724 | 71.478 |
| Br2 | 3d | 68.730 | 71.486 |
| Br3 | 3d | 68.636 | 71.406 |
| Br4 | 3d | 68.653 | 71.423 |

Its holes are made in a supercell of 33 atoms, in which a hole's images lie at least 10.2 Å away. The electron leaves the cell, whose charge a uniform background cancels.

The charge's images are screened by the electrons' permittivity, which r²SCAN gives, for independent particles and at zero frequency, as:

```
  frequency dependent      REAL DIELECTRIC FUNCTION (independent particle, no local field effects) density-density
     E(ev)        X           Y           Z
  ------------------------------------------------
    0.000000    4.071071    4.112717    3.949639
```

Only the diagonal is shown and used.

With it, Ewald's sum for a point charge in this supercell gives 0.517 eV, which the images have taken off the hole's energy and is added back.

A hole in Be2's 1s shell, on a 3×3×2 mesh, with a net moment of 3 μB before it. The net moment is held, since making a hole flips no spin. The settings with the hole are below, and then the last cycles without it and with it.

```
ENCUT = 450
LREAL = Auto
NBANDS = 119
ISMEAR = 0
SIGMA = 0.03
ISPIN = 2
LDAU = True
LDAUL = -1 -1 2 -1
LDAUU = 0.0 0.0 1.9 0.0
METAGGA = R2SCAN
ICORELEVEL = 2
CLNT = 1
CLN = 1
CLL = 0
CLZ = 1
NELECT = 219.0
NUPDOWN = 3

       N       E                     dE             d eps       ncg     rms          rms(c)
DAV:  43    -0.423591979109E+03   -0.16163E-03   -0.14176E-04  4155   0.579E-02    0.651E-02
DAV:  44    -0.423591992619E+03   -0.13511E-04   -0.39486E-05  2610   0.426E-02
   1 F= -.42359199E+03 E0= -.42359199E+03  d E =-.378749E-32  mag=     3.0000
the core state eigenenergies are
   1-  1s   -106.2998

       N       E                     dE             d eps       ncg     rms          rms(c)
DAV:  26    -0.424630486943E+03   -0.68033E-04   -0.10482E-03  5310   0.126E-01    0.301E-02
DAV:  27    -0.424630495502E+03   -0.85592E-05   -0.87286E-05  3090   0.489E-02
   1 F= -.42463050E+03 E0= -.42463050E+03  d E =-.864030E-28  mag=     3.0000
```

VASP's list of core levels for the supercell without the hole has it at -106.2998 eV. So the hole adds (-424.630) − (-423.592) + (-106.300) + 0.517 = -106.822 eV to the level's depth.

A hole in V1's 2p shell, on a 3×3×2 mesh, with a net moment of 3 μB before it. The atom's own moment goes from 1.01 to 2.20 μB. The net moment is held, since making a hole flips no spin. The hole pulls an empty level down to the valence top or below it, and the gap, which is negative if an empty level of one spin lies under a filled one of the other, goes from 0.97 to 0.26 eV. Electrons flow into that level, and the charge may spread. The settings with the hole are below, and then the last cycles without it and with it.

```
ENCUT = 450
LREAL = Auto
NBANDS = 119
ISMEAR = 0
SIGMA = 0.1
ISPIN = 2
LDAU = True
LDAUL = -1 2 2 -1
LDAUU = 0.0 1.9 1.9 0.0
METAGGA = R2SCAN
ICORELEVEL = 2
CLNT = 2
CLN = 2
CLL = 1
CLZ = 1
NELECT = 219.0
NUPDOWN = 3

       N       E                     dE             d eps       ncg     rms          rms(c)
DAV:  33    -0.423629422686E+03   -0.36042E-04   -0.79844E-05  2824   0.715E-02    0.225E-02
DAV:  34    -0.423629430595E+03   -0.79093E-05   -0.31150E-05  2520   0.722E-02
   1 F= -.42362943E+03 E0= -.42362943E+03  d E =-.344727E-11  mag=     3.0000
the core state eigenenergies are
   7-  1s  -5407.1325  2s   -612.8458  2p   -514.0385

       N       E                     dE             d eps       ncg     rms          rms(c)
DAV:  74    -0.711320745214E+03   -0.61985E-04   -0.76209E-05  2936   0.635E-02    0.132E+00
DAV:  75    -0.711320720427E+03    0.24788E-04   -0.63063E-05  2960   0.964E-02
   1 F= -.71132072E+03 E0= -.71131729E+03  d E =-.687068E-02  mag=     3.0000
```

VASP's list of core levels for the supercell without the hole has it at -514.0385 eV. So the hole adds (-711.317) − (-423.629) + (-514.038) + 0.517 = -801.210 eV to the level's depth.

A hole in Br2's 3d shell, on a 3×3×2 mesh, with a net moment of 3 μB before it. The net moment is held, since making a hole flips no spin. The hole pulls an empty level down to the valence top or below it, and the gap, which is negative if an empty level of one spin lies under a filled one of the other, goes from 0.98 to 0.01 eV. Electrons flow into that level, and the charge may spread. The settings with the hole are below, and then the last cycles without it and with it.

```
ENCUT = 450
LREAL = Auto
NBANDS = 119
ISMEAR = 0
SIGMA = 0.03
ISPIN = 2
LDAU = True
LDAUL = -1 2 -1 -1
LDAUU = 0.0 1.9 0.0 0.0
METAGGA = R2SCAN
ICORELEVEL = 2
CLNT = 3
CLN = 3
CLL = 2
CLZ = 1
NELECT = 219.0
NUPDOWN = 3

       N       E                     dE             d eps       ncg     rms          rms(c)
DAV:  39    -0.423684238380E+03   -0.61802E-04   -0.15426E-04  3888   0.893E-02    0.272E-02
DAV:  40    -0.423684249779E+03   -0.11399E-04   -0.53794E-05  3712   0.501E-02
   1 F= -.42368425E+03 E0= -.42368425E+03  d E =-.148492E-22  mag=     3.0000
the core state eigenenergies are
  10-  1s -13387.1286  2s  -1752.6398  2p  -1549.6475  3s   -242.7816  3p   -177.4312
       3d    -68.8480

       N       E                     dE             d eps       ncg     rms          rms(c)
DAV:  62    -0.489661127983E+03   -0.32101E-03   -0.86845E-04  6184   0.166E-01    0.225E-01
DAV:  63    -0.489661100048E+03    0.27935E-04   -0.15716E-04  4656   0.120E-01
   1 F= -.48966110E+03 E0= -.48965607E+03  d E =-.100604E-01  mag=     3.0000
```

VASP's list of core levels for the supercell without the hole has it at -68.8480 eV. So the hole adds (-489.656) − (-423.684) + (-68.848) + 0.517 = -134.303 eV to the level's depth.

A hole in Br4's 3d shell, on a 3×3×2 mesh, with a net moment of 3 μB before it. The net moment is held, since making a hole flips no spin. The settings with the hole are below, and then the last cycles without it and with it.

```
ENCUT = 450
LREAL = Auto
NBANDS = 119
ISMEAR = 0
SIGMA = 0.03
ISPIN = 2
LDAU = True
LDAUL = -1 2 -1 -1
LDAUU = 0.0 1.9 0.0 0.0
METAGGA = R2SCAN
ICORELEVEL = 2
CLNT = 3
CLN = 3
CLL = 2
CLZ = 1
NELECT = 219.0
NUPDOWN = 3

       N       E                     dE             d eps       ncg     rms          rms(c)
DAV:  69    -0.423665550581E+03   -0.10799E-03   -0.49736E-05  3504   0.649E-02    0.233E-01
DAV:  70    -0.423665550192E+03    0.38915E-06   -0.18202E-04  3376   0.867E-02
   1 F= -.42366555E+03 E0= -.42366555E+03  d E =-.110123E-24  mag=     3.0000
the core state eigenenergies are
  10-  1s -13387.0407  2s  -1752.5588  2p  -1549.5654  3s   -242.7145  3p   -177.3643
       3d    -68.7823

       N       E                     dE             d eps       ncg     rms          rms(c)
DAV:  29    -0.489120107737E+03   -0.87573E-04   -0.51334E-04  5096   0.987E-02    0.207E-02
DAV:  30    -0.489120128368E+03   -0.20631E-04   -0.16816E-04  3824   0.979E-02
   1 F= -.48912013E+03 E0= -.48912013E+03  d E =-.411520E-23  mag=     3.0000
```

VASP's list of core levels for the supercell without the hole has it at -68.7823 eV. So the hole adds (-489.120) − (-423.666) + (-68.782) + 0.517 = -133.720 eV to the level's depth.

| Site | Depth (eV) | Hole taken from | What it adds (eV) | Sum (eV) |
| --- | --- | --- | --- | --- |
| Be1 | 106.169 | Be2 | -106.822 | -0.652 |
| Be2 | 106.162 | Be2 | -106.822 | -0.660 |
| V1 | 513.967 | V1 | -801.210 | -287.243 |
| Br1 | 68.724 | Br2 | -134.303 | -65.579 |
| Br2 | 68.730 | Br2 | -134.303 | -65.573 |
| Br3 | 68.636 | Br4 | -133.720 | -65.085 |
| Br4 | 68.653 | Br4 | -133.720 | -65.067 |

### BeBr2, a competing phase

Within 0.02 Å its space group is Ibam, and its cell of 6 atoms has these vectors in Å, which fix x, y and z: a₁ = (-5.5079, 0.0000, 0.0000); a₂ = (0.0000, 0.0000, -5.5289); a₃ = (2.7540, -5.1867, -2.7644). Each atom's number in VASP's tables for this cell (a supercell has its own), its site and its fractional coordinates are:

```
  1 Be1   0.50000 0.75000 0.00000
  2 Be1   0.50000 0.25000 0.00000
  3 Br1   0.83418 0.88392 0.23215
  4 Br1   0.16582 0.11608 0.76785
  5 Br1   0.60203 0.61608 0.76785
  6 Br1   0.39797 0.38392 0.23215
```

| Site | Atoms in the cell | Neighbours (within 1.2 times either atom's nearest, as they are or scaled by covalent radii, with no atom but hydrogen between; a cation among anions lists only those) |
| --- | --- | --- |
| Be1 | 2 | 4 Br at 2.19 Å |
| Br1 | 4 | 2 Be at 2.19 Å |

The ground state in r²SCAN, on a 5×5×5 mesh, where the highest filled level is at -0.9098 and the lowest empty one at 5.0340 eV. Its core levels, by atom, are:

```
       N       E                     dE             d eps       ncg     rms          rms(c)
DAV:   8    -0.685591315462E+02   -0.18430E-06   -0.42314E-07  1176   0.381E-03
   1 F= -.68559132E+02 E0= -.68559132E+02  d E =-.235189E-20

the core state eigenenergies are
   1-  1s   -106.3184
   2-  1s   -106.3184
   3-  1s -13387.0475  2s  -1752.5669  2p  -1549.5733  3s   -242.7249  3p   -177.3748
       3d    -68.7930
   4-  1s -13387.0475  2s  -1752.5669  2p  -1549.5733  3s   -242.7249  3p   -177.3748
       3d    -68.7930
   5-  1s -13387.0474  2s  -1752.5668  2p  -1549.5732  3s   -242.7248  3p   -177.3747
       3d    -68.7929
   6-  1s -13387.0474  2s  -1752.5668  2p  -1549.5732  3s   -242.7248  3p   -177.3747
       3d    -68.7929
```

The ground state in LAK, on a 5×5×5 mesh, where the highest filled level is at -0.9000 and the lowest empty one at 5.1160 eV. Its core levels, by atom, are:

```
       N       E                     dE             d eps       ncg     rms          rms(c)
DAV:   9     0.549857908794E+02    0.48490E-06   -0.29168E-07   936   0.395E-03
   1 F= 0.54985791E+02 E0= 0.54985791E+02  d E =-.163471E-16

the core state eigenenergies are
   1-  1s   -106.0419
   2-  1s   -106.0419
   3-  1s -13402.1557  2s  -1760.4139  2p  -1558.2586  3s   -246.5255  3p   -180.8912
       3d    -71.6101
   4-  1s -13402.1557  2s  -1760.4139  2p  -1558.2586  3s   -246.5255  3p   -180.8912
       3d    -71.6101
   5-  1s -13402.1557  2s  -1760.4139  2p  -1558.2586  3s   -246.5255  3p   -180.8912
       3d    -71.6101
   6-  1s -13402.1557  2s  -1760.4139  2p  -1558.2586  3s   -246.5255  3p   -180.8912
       3d    -71.6101
```

A level's depth is the highest filled level less its own energy:

| Site | Shell | Depth in r²SCAN (eV) | Depth in LAK (eV) |
| --- | --- | --- | --- |
| Be1 | 1s | 105.409 | 105.142 |
| Br1 | 3d | 67.883 | 70.710 |

Its holes are made in a supercell of 30 atoms, in which a hole's images lie at least 10.1 Å away. The electron leaves the cell, whose charge a uniform background cancels.

The charge's images are screened by the electrons' permittivity, which r²SCAN gives, for independent particles and at zero frequency, as:

```
  frequency dependent      REAL DIELECTRIC FUNCTION (independent particle, no local field effects) density-density
     E(ev)        X           Y           Z          XY          YZ          ZX
  --------------------------------------------------------------------------------------------------------------
    0.000000    3.219746    3.238825    3.437979    0.000000    0.000000    0.000000
```

With it, Ewald's sum for a point charge in this supercell gives 0.682 eV, which the images have taken off the hole's energy and is added back.

A hole in Be1's 1s shell, on a 2×2×2 mesh. The settings with the hole are below, and then the last cycles without it and with it.

```
ENCUT = 450
LREAL = Auto
NBANDS = 88
ISMEAR = 0
SIGMA = 0.03
METAGGA = R2SCAN
ICORELEVEL = 2
CLNT = 1
CLN = 1
CLL = 0
CLZ = 1
NELECT = 160.0

       N       E                     dE             d eps       ncg     rms          rms(c)
DAV:   6    -0.343216425893E+03   -0.77840E-04   -0.36064E-04  1144   0.609E-02    0.199E-02
DAV:   7    -0.343216430085E+03   -0.41923E-05   -0.11872E-05   672   0.128E-02
   1 F= -.34321643E+03 E0= -.34321643E+03  d E =-.355441E-11
the core state eigenenergies are
   1-  1s   -106.1895

       N       E                     dE             d eps       ncg     rms          rms(c)
DAV:  12    -0.344403471510E+03   -0.25486E-03   -0.64520E-04  1176   0.964E-02    0.520E-02
DAV:  13    -0.344403447476E+03    0.24034E-04   -0.13645E-04   952   0.428E-02
   1 F= -.34440345E+03 E0= -.34440345E+03  d E =-.250454E-15
```

VASP's list of core levels for the supercell without the hole has it at -106.1895 eV. So the hole adds (-344.403) − (-343.216) + (-106.189) + 0.682 = -106.695 eV to the level's depth.

A hole in Br1's 3d shell, on a 2×2×2 mesh. The settings with the hole are below, and then the last cycles without it and with it.

```
ENCUT = 450
LREAL = Auto
NBANDS = 88
ISMEAR = 0
SIGMA = 0.03
METAGGA = R2SCAN
ICORELEVEL = 2
CLNT = 2
CLN = 3
CLL = 2
CLZ = 1
NELECT = 160.0

       N       E                     dE             d eps       ncg     rms          rms(c)
DAV:   6    -0.343282690113E+03   -0.94391E-04   -0.45619E-04  1544   0.705E-02    0.241E-02
DAV:   7    -0.343282693875E+03   -0.37620E-05   -0.15412E-05   896   0.133E-02
   1 F= -.34328269E+03 E0= -.34328269E+03  d E =-.393982E-11
the core state eigenenergies are
  11-  1s -13386.9028  2s  -1752.4217  2p  -1549.4282  3s   -242.5789  3p   -177.2288
       3d    -68.6469

       N       E                     dE             d eps       ncg     rms          rms(c)
DAV:  13    -0.408877824449E+03   -0.55873E-04   -0.15194E-04  1464   0.410E-02    0.625E-02
DAV:  14    -0.408877824416E+03    0.33291E-07   -0.42525E-05   896   0.195E-02
   1 F= -.40887782E+03 E0= -.40887782E+03  d E =-.875105E-25
```

VASP's list of core levels for the supercell without the hole has it at -68.6469 eV. So the hole adds (-408.878) − (-343.283) + (-68.647) + 0.682 = -133.560 eV to the level's depth.

| Site | Depth (eV) | Hole taken from | What it adds (eV) | Sum (eV) |
| --- | --- | --- | --- | --- |
| Be1 | 105.409 | Be1 | -106.695 | -1.286 |
| Br1 | 67.883 | Br1 | -133.560 | -65.677 |

### VBr3, a competing phase

Within 0.02 Å its space group is R-3, and its cell of 8 atoms has these vectors in Å, which fix x, y and z: a₁ = (-6.3828, 0.0000, 0.0000); a₂ = (3.1914, -5.5277, 0.0000); a₃ = (3.1914, 1.8426, 6.0838). Each atom's number in VASP's tables for this cell (a supercell has its own), its site and its fractional coordinates are:

```
  1 V1    0.66673 0.83336 0.50009
  2 V1    0.33327 0.16664 0.49991
  3 Br1   0.15852 0.23378 0.73708
  4 Br1   0.81233 0.57856 0.73708
  5 Br1   0.50330 0.92475 0.73708
  6 Br1   0.18767 0.42144 0.26292
  7 Br1   0.49670 0.07525 0.26292
  8 Br1   0.84147 0.76622 0.26292
```

| Site | Atoms in the cell | Neighbours (within 1.2 times either atom's nearest, as they are or scaled by covalent radii, with no atom but hydrogen between; a cation among anions lists only those) |
| --- | --- | --- |
| V1 | 2 | 6 Br at 2.54 Å |
| Br1 | 6 | 2 V at 2.54 Å |

The ground state in r²SCAN+U, on a 5×5×4 mesh, where the highest filled level is at 1.2015 and the lowest empty one at 2.5254 eV. Its core levels, by atom, are:

```
       N       E                     dE             d eps       ncg     rms          rms(c)
DAV:  20    -0.119218246117E+03   -0.11112E-05   -0.29744E-06  5416   0.277E-02
   1 F= -.11921825E+03 E0= -.11921825E+03  d E =-.123057E-10  mag=     4.0000

the core state eigenenergies are
   1-  1s  -5405.0346  2s   -610.5123  2p   -511.7223
   2-  1s  -5405.0346  2s   -610.5123  2p   -511.7223
   3-  1s -13385.5459  2s  -1751.0627  2p  -1548.0695  3s   -241.2153  3p   -175.8651
       3d    -67.2826
   4-  1s -13385.5458  2s  -1751.0626  2p  -1548.0695  3s   -241.2152  3p   -175.8651
       3d    -67.2826
   5-  1s -13385.5454  2s  -1751.0622  2p  -1548.0690  3s   -241.2148  3p   -175.8646
       3d    -67.2822
   6-  1s -13385.5462  2s  -1751.0630  2p  -1548.0698  3s   -241.2156  3p   -175.8654
       3d    -67.2830
   7-  1s -13385.5457  2s  -1751.0625  2p  -1548.0693  3s   -241.2151  3p   -175.8649
       3d    -67.2825
   8-  1s -13385.5461  2s  -1751.0629  2p  -1548.0697  3s   -241.2155  3p   -175.8653
       3d    -67.2829
```

The ground state in LAK+U, on a 5×5×4 mesh, where the highest filled level is at 1.2065 and the lowest empty one at 2.7428 eV. Its core levels, by atom, are:

```
       N       E                     dE             d eps       ncg     rms          rms(c)
DAV:  21     0.913774482975E+02    0.30088E-06   -0.91678E-07  4816   0.202E-02
   1 F= 0.91377448E+02 E0= 0.91377448E+02  d E =-.381645E-38  mag=     4.0000

the core state eigenenergies are
   1-  1s  -5413.7062  2s   -614.5713  2p   -516.1847
   2-  1s  -5413.7062  2s   -614.5713  2p   -516.1847
   3-  1s -13400.5042  2s  -1758.7681  2p  -1556.6121  3s   -244.8888  3p   -179.2551
       3d    -69.9751
   4-  1s -13400.5041  2s  -1758.7680  2p  -1556.6120  3s   -244.8887  3p   -179.2550
       3d    -69.9751
   5-  1s -13400.5041  2s  -1758.7680  2p  -1556.6120  3s   -244.8887  3p   -179.2550
       3d    -69.9751
   6-  1s -13400.5045  2s  -1758.7684  2p  -1556.6124  3s   -244.8891  3p   -179.2553
       3d    -69.9754
   7-  1s -13400.5044  2s  -1758.7683  2p  -1556.6123  3s   -244.8890  3p   -179.2553
       3d    -69.9754
   8-  1s -13400.5044  2s  -1758.7683  2p  -1556.6123  3s   -244.8890  3p   -179.2553
       3d    -69.9753
```

A level's depth is the highest filled level less its own energy:

| Site | Shell | Depth in r²SCAN (eV) | Depth in LAK (eV) |
| --- | --- | --- | --- |
| V1 | 2p | 512.924 | 517.391 |
| Br1 | 3d | 68.484 | 71.182 |

Its holes are made in a supercell of 32 atoms, in which a hole's images lie at least 9.6 Å away. The electron leaves the cell, whose charge a uniform background cancels.

The charge's images are screened by the electrons' permittivity, which r²SCAN gives, for independent particles and at zero frequency, as:

```
  frequency dependent      REAL DIELECTRIC FUNCTION (independent particle, no local field effects) density-density
     E(ev)        X           Y           Z          XY          YZ          ZX
  --------------------------------------------------------------------------------------------------------------
    0.000000    5.322923    5.322923    4.955665    0.000004   -0.000000    0.000000
```

With it, Ewald's sum for a point charge in this supercell gives 0.418 eV, which the images have taken off the hole's energy and is added back.

A hole in V1's 2p shell, on a 3×3×3 mesh, with a net moment of 16 μB before it. The atom's own moment goes from 1.85 to 3.04 μB. The net moment is held, since making a hole flips no spin. The hole pulls an empty level down to the valence top or below it, and the gap, which is negative if an empty level of one spin lies under a filled one of the other, goes from 1.31 to 0.02 eV. Electrons flow into that level, and the charge may spread. The settings with the hole are below, and then the last cycles without it and with it.

```
ENCUT = 450
LREAL = Auto
NBANDS = 152
ISMEAR = 0
SIGMA = 0.1
ISPIN = 2
LDAU = True
LDAUL = 2 2 -1
LDAUU = 1.9 1.9 0.0
METAGGA = R2SCAN
ICORELEVEL = 2
CLNT = 1
CLN = 2
CLL = 1
CLZ = 1
NELECT = 272.0
NUPDOWN = 16

       N       E                     dE             d eps       ncg     rms          rms(c)
DAV:  64    -0.476684081820E+03    0.11782E-03   -0.54447E-05  5912   0.959E-02    0.986E-02
DAV:  65    -0.476684057776E+03    0.24044E-04   -0.46374E-05  5896   0.660E-02
   1 F= -.47668406E+03 E0= -.47668406E+03  d E =-.187807E-15  mag=    16.0001
the core state eigenenergies are
   1-  1s  -5404.9665  2s   -610.4688  2p   -511.6756

       N       E                     dE             d eps       ncg     rms          rms(c)
DAV:  44    -0.766816219520E+03   -0.96254E-04   -0.53895E-04  9328   0.166E-01    0.129E-01
DAV:  45    -0.766816193385E+03    0.26134E-04   -0.30894E-04  8624   0.121E-01
   1 F= -.76681619E+03 E0= -.76678079E+03  d E =-.708076E-01  mag=    16.0000
```

VASP's list of core levels for the supercell without the hole has it at -511.6756 eV. So the hole adds (-766.781) − (-476.684) + (-511.676) + 0.418 = -801.354 eV to the level's depth.

A hole in Br1's 3d shell, on a 3×3×3 mesh, with a net moment of 16 μB before it. The net moment is held, since making a hole flips no spin. The settings with the hole are below, and then the last cycles without it and with it.

```
ENCUT = 450
LREAL = Auto
NBANDS = 152
ISMEAR = 0
SIGMA = 0.03
ISPIN = 2
LDAU = True
LDAUL = 2 -1 -1
LDAUU = 1.9 0.0 0.0
METAGGA = R2SCAN
ICORELEVEL = 2
CLNT = 2
CLN = 3
CLL = 2
CLZ = 1
NELECT = 272.0
NUPDOWN = 16

       N       E                     dE             d eps       ncg     rms          rms(c)
DAV:  44    -0.476685369637E+03    0.81342E-04   -0.33157E-04  9632   0.201E-01    0.157E-01
DAV:  45    -0.476685373061E+03   -0.34241E-05   -0.73819E-05  6136   0.937E-02
   1 F= -.47668537E+03 E0= -.47668537E+03  d E =-.124220E-13  mag=    16.0001
the core state eigenenergies are
   9-  1s -13385.5597  2s  -1751.0759  2p  -1548.0828  3s   -241.2277  3p   -175.8775
       3d    -67.2949

       N       E                     dE             d eps       ncg     rms          rms(c)
DAV:  49    -0.544302917790E+03   -0.34530E-03   -0.65672E-05  6440   0.146E-01    0.959E-02
DAV:  50    -0.544302918861E+03   -0.10716E-05   -0.26380E-05  5632   0.593E-02
   1 F= -.54430292E+03 E0= -.54430292E+03  d E =-.145994E-16  mag=    16.0000
```

VASP's list of core levels for the supercell without the hole has it at -67.2949 eV. So the hole adds (-544.303) − (-476.685) + (-67.295) + 0.418 = -134.494 eV to the level's depth.

| Site | Depth (eV) | Hole taken from | What it adds (eV) | Sum (eV) |
| --- | --- | --- | --- | --- |
| V1 | 512.924 | V1 | -801.354 | -288.431 |
| Br1 | 68.484 | Br1 | -134.494 | -66.010 |

### Br2, a competing phase

Within 0.02 Å its space group is Cmce, and its cell of 4 atoms has these vectors in Å, which fix x, y and z: a₁ = (3.3875, -2.0858, 0.0000); a₂ = (3.3875, 2.0858, 0.0000); a₃ = (0.0000, 0.0000, 8.6722). Each atom's number in VASP's tables for this cell (a supercell has its own), its site and its fractional coordinates are:

```
  1 Br1   0.85500 0.14500 0.11668
  2 Br1   0.64500 0.35500 0.61668
  3 Br1   0.14500 0.85500 0.88332
  4 Br1   0.35500 0.64500 0.38332
```

| Site | Atoms in the cell | Neighbours (within 1.2 times either atom's nearest, as they are or scaled by covalent radii, with no atom but hydrogen between; a cation among anions lists only those) |
| --- | --- | --- |
| Br1 | 4 | 1 Br at 2.36 Å |

The ground state in r²SCAN, on a 7×7×3 mesh, where the highest filled level is at 0.1203 and the lowest empty one at 1.7514 eV. Its core levels, by atom, are:

```
       N       E                     dE             d eps       ncg     rms          rms(c)
DAV:   6    -0.530243184631E+02    0.53071E-07   -0.20183E-06  1976   0.757E-03
   1 F= -.53024318E+02 E0= -.53024318E+02  d E =-.254993E-12

the core state eigenenergies are
   1-  1s -13387.6206  2s  -1753.0836  2p  -1550.0977  3s   -243.1583  3p   -177.8057
       3d    -69.2135
   2-  1s -13387.6206  2s  -1753.0836  2p  -1550.0977  3s   -243.1583  3p   -177.8057
       3d    -69.2135
   3-  1s -13387.6206  2s  -1753.0836  2p  -1550.0977  3s   -243.1583  3p   -177.8057
       3d    -69.2135
   4-  1s -13387.6206  2s  -1753.0836  2p  -1550.0977  3s   -243.1583  3p   -177.8057
       3d    -69.2135
```

The ground state in LAK, on a 7×7×3 mesh, where the highest filled level is at 0.1477 and the lowest empty one at 2.1011 eV. Its core levels, by atom, are:

```
       N       E                     dE             d eps       ncg     rms          rms(c)
DAV:   8     0.699744038318E+02    0.38554E-06   -0.11606E-07  1232   0.222E-03
   1 F= 0.69974404E+02 E0= 0.69974404E+02  d E =-.384982E-19

the core state eigenenergies are
   1-  1s -13402.5327  2s  -1760.7542  2p  -1558.6033  3s   -246.8152  3p   -181.1808
       3d    -71.8926
   2-  1s -13402.5327  2s  -1760.7542  2p  -1558.6033  3s   -246.8152  3p   -181.1808
       3d    -71.8926
   3-  1s -13402.5327  2s  -1760.7542  2p  -1558.6033  3s   -246.8152  3p   -181.1808
       3d    -71.8926
   4-  1s -13402.5327  2s  -1760.7542  2p  -1558.6033  3s   -246.8152  3p   -181.1808
       3d    -71.8926
```

A level's depth is the highest filled level less its own energy:

| Site | Shell | Depth in r²SCAN (eV) | Depth in LAK (eV) |
| --- | --- | --- | --- |
| Br1 | 3d | 69.334 | 72.040 |

Its holes are made in a supercell of 32 atoms, in which a hole's images lie at least 10.7 Å away. The electron leaves the cell, whose charge a uniform background cancels.

The charge's images are screened by the electrons' permittivity, which r²SCAN gives, for independent particles and at zero frequency, as:

```
  frequency dependent      REAL DIELECTRIC FUNCTION (independent particle, no local field effects) density-density
     E(ev)        X           Y           Z          XY          YZ          ZX
  --------------------------------------------------------------------------------------------------------------
    0.000000    2.918376    7.374882   12.071616    0.000000    0.000000    0.000000
```

With it, Ewald's sum for a point charge in this supercell gives 0.326 eV, which the images have taken off the hole's energy and is added back.

A hole in Br1's 3d shell, on a 3×3×3 mesh. The settings with the hole are below, and then the last cycles without it and with it.

```
ENCUT = 450
LREAL = Auto
NBANDS = 120
ISMEAR = 0
SIGMA = 0.03
METAGGA = R2SCAN
ICORELEVEL = 2
CLNT = 1
CLN = 3
CLL = 2
CLZ = 1
NELECT = 224.0

       N       E                     dE             d eps       ncg     rms          rms(c)
DAV:   5    -0.424051176597E+03   -0.36316E-04   -0.37924E-04  3240   0.380E-02    0.739E-02
DAV:   6    -0.424051188596E+03   -0.11999E-04   -0.51749E-05  1440   0.242E-02
   1 F= -.42405119E+03 E0= -.42405119E+03  d E =-.352581E-15
the core state eigenenergies are
   1-  1s -13387.6207  2s  -1753.0834  2p  -1550.0975  3s   -243.1575  3p   -177.8049
       3d    -69.2127

       N       E                     dE             d eps       ncg     rms          rms(c)
DAV:  13    -0.489974610668E+03   -0.12419E-03   -0.46915E-04  2928   0.650E-02    0.490E-02
DAV:  14    -0.489974592177E+03    0.18491E-04   -0.67410E-05  1664   0.319E-02
   1 F= -.48997459E+03 E0= -.48997459E+03  d E =-.768278E-12
```

VASP's list of core levels for the supercell without the hole has it at -69.2127 eV. So the hole adds (-489.975) − (-424.051) + (-69.213) + 0.326 = -134.810 eV to the level's depth.

| Site | Depth (eV) | Hole taken from | What it adds (eV) | Sum (eV) |
| --- | --- | --- | --- | --- |
| Br1 | 69.334 | Br1 | -134.810 | -65.476 |

### Shifts

The mean of Be's sums in BeBr2, weighted by atoms, is -1.286 eV. So Be1's line lies at -0.652 − (-1.286) = +0.63 eV from it. The column without the hole is the same difference of the depths alone, and the error bar is how much that changes in LAK.

| Element | Reference | Mean of its sums (eV) |
| --- | --- | --- |
| Be | BeBr2 | -1.286 |
| V | VBr3 | -288.431 |
| Br | BeBr2 | -65.677 |

| Line | Phase | Site | Atoms | Reference | Shift (eV) | That shell's level, without the hole (eV) | Own hole |
| --- | --- | --- | --- | --- | --- | --- | --- |
| Be 1s | S69 | Be1 | 1 | BeBr2 | +0.63 ± 0.06 | +0.76 | no |
| Be 1s | S69 | Be2 | 1 | BeBr2 | +0.63 ± 0.06 | +0.75 | yes |
| V 2p | S69 | V1 | 1 | VBr3 | +1.19 ± 0.17 | +1.04 | yes |
| Br 3d | S69 | Br1 | 2 | BeBr2 | +0.10 ± 0.59 | +0.84 | no |
| Br 3d | S69 | Br2 | 2 | BeBr2 | +0.10 ± 0.59 | +0.85 | yes |
| Br 3d | S69 | Br3 | 2 | BeBr2 | +0.59 ± 0.57 | +0.75 | no |
| Br 3d | S69 | Br4 | 2 | BeBr2 | +0.61 ± 0.57 | +0.77 | yes |
| Br 3d | VBr3 | Br1 | 6 | BeBr2 | -0.33 ± 0.13 | +0.60 | yes |
| Br 3d | Br2 | Br1 | 4 | BeBr2 | +0.20 ± 0.12 | +1.45 | yes |

Where a hole closes the gap in one of two crystals that are compared, that crystal's correction for images is added to the ± of that line's shifts and spacings, and where it does in both, the difference between their corrections is.

The spacing of two elements' lines needs no valence top, and no correction for images while both holes stay compact, so its change from a competing phase is the surer mark. Its error bar is how much the same change, taken from the depths alone, differs in LAK.

| Lines | Phase | Competing phase | Difference of the mean sums (eV) | The same in the competing phase (eV) | Change (eV) |
| --- | --- | --- | --- | --- | --- |
| Br 3d − Be 1s | S69 | BeBr2 | -64.670 | -64.391 | -0.28 ± 0.53 |
| Br 3d − V 2p | S69 | VBr3 | 221.917 | 222.420 | -0.50 ± 0.62 |

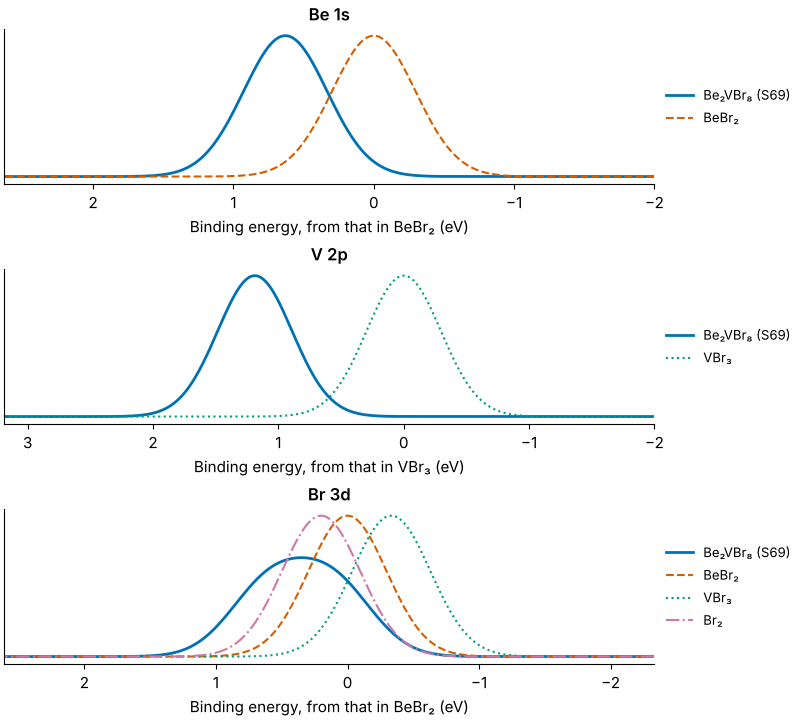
The core-level photoemission lines of Be2VBr8 (S69) and of its competing phases, with a core hole, in r²SCAN+U. Each crystal's energies are counted from its own valence top, or Fermi level if it has no gap, so unless both are metals, an offset between two crystals' lines includes the difference between those zeros. Each panel's zero is the mean line of the phase that its axis names. Lines are drawn 0.7 eV wide, without spin–orbit partners or satellites.

Each is the whole time from the start to the converged result. Like runs can differ several times over from one machine to another.

```
```

## Valence photoemission of Be2VBr8, polymorph S69

An X-ray ejects a valence electron from close to a nucleus, where its orbital is much as in the free atom. So the spectrum is the density of filled states, with each element's s, p, d and f parts weighted by that atomic shell's cross-section: I(E) = Σ (σ/s) × D(E), with s the share that is explained below. The weights fall at different rates as the photons harden, so two photon energies tell the orbitals apart.

The states are from r²SCAN+U, at a cutoff of 500 eV, on the structure that r²SCAN+rVV10 relaxed, and are repeated in LAK, a meta-GGA of another design, for an error bar. Their energies are Kohn–Sham levels, which put localised bands at too small a binding energy. Spin–orbit splitting, satellites, lifetimes and the angle of emission are left out. Spectra are broadened to 0.6 eV at half height.

A cross-section is for a whole electron, while D(E) counts only the part of each state that lies inside the atoms' spheres. So each cross-section is divided by the share of the free atom's orbital that lies inside the same sphere. That is rough where the share is small, as for a cation's empty outer shells.

Nothing bound by more than 34 eV is shown.

Polymorph S69 has the space group C2 and 11 atoms in its cell.

Spins in S69 are parallel (ferromagnetic), as relaxed, which need not be the lowest order; in VBr3 are parallel (ferromagnetic), as relaxed, which need not be the lowest order. U − J is 1.9 eV on V (set by half of HSE06's gap), in r²SCAN and LAK alike. The orbitals' filling isn't controlled, so a shell that can be filled in several ways need not be in the lowest, or in the same one in every run.

For reference, BeBr2, VBr3 and Br2 are relaxed in the same way and put through the same calculation. They made up the lowest mixture of competing phases at 0 K in the learned potential of the structure search. DFT may favour another mixture, so a sample that split could hold other phases, with other spectra.

The cross-sections are calculated for free atoms in their ground configurations, in the Hartree–Fock–Slater model, without relativity. For each electron of a shell l they are σ = (4π²αω/3)[l R(l − 1)² + (l + 1) R(l + 1)²]/(2l + 1), with R the radial dipole integral to the continuum. Each orbital is given the cross-section of the element's outermost shell of that kind. Where the filled s or p shell beneath is in the valence too, states within 6 eV of that deep band's peak are given the deep shell's cross-section instead. A d or f part with no such shell in the valence is mostly the neighbours' tails, and gets no weight.

| Shell | Level in the free atom (eV) | Barns per electron at 1.5 keV | Barns per electron at 6 keV | Radius set for the sphere (Å) | Share inside it |
| --- | --- | --- | --- | --- | --- |
| Be 2s | -8.2 | 48.1 | 0.629 | 1.1 | 0.376 |
| Be 2p | -4.6 | 0.39 | 0.00131 | 1.1 | 0.264 |
| V 4s | -6.6 | 262 | 11.9 | 1.45 | 0.361 |
| V 4p | -3.5 | 66.4 | 1 | 1.45 | 0.122 |
| V 3d | -9.8 | 137 | 0.454 | 1.45 | 0.957 |
| Br 4s | -23.4 | 1240 | 75.1 | 1.2 | 0.854 |
| Br 4p | -11.2 | 868 | 23.5 | 1.2 | 0.684 |

### Be2VBr8, polymorph S69

In r²SCAN+U, on a 6×5×3 mesh, the highest filled level is at -0.0613 eV. The settings and the last cycles are below, and then, as a sample of VASP's projections, those of the highest filled band of spin up at the first k-point. The atoms are 2 Be, 1 V, 8 Br, in that order.

```
ENCUT = 500
ISMEAR = 0
SIGMA = 0.03
ISPIN = 2
LDAU = True
LDAUL = -1 2 -1
LDAUU = 0.0 1.9 0.0
METAGGA = R2SCAN
LORBIT = 1
RWIGS = 1.1 1.45 1.2

       N       E                     dE             d eps       ncg     rms          rms(c)
DAV:  26    -0.141279579830E+03   -0.95441E-04   -0.19148E-04 10701   0.136E-01    0.136E-02
DAV:  27    -0.141279585725E+03   -0.58948E-05   -0.71201E-05  7847   0.790E-02
   1 F= -.14127959E+03 E0= -.14127959E+03  d E =-.100403E-31  mag=     1.0000

band    37 # energy   -0.41097400 # occ.  1.00000000
ion      s     py     pz     px    dxy    dyz    dz2    dxz  x2-y2  fy3x2   fxyz   fyz2    fz3   fxz2   fzx2    fx3    tot
    1  0.000  0.000  0.000  0.000  0.000  0.000  0.000  0.000  0.000  0.000  0.000  0.000  0.000  0.000  0.000  0.000  0.001
    2  0.000  0.000  0.000  0.000  0.000  0.000  0.000  0.000  0.000  0.000  0.000  0.000  0.000  0.000  0.000  0.000  0.000
    3  0.000  0.000  0.000  0.000  0.000  0.000  0.035  0.096  0.392  0.000  0.000  0.000  0.000  0.000  0.000  0.000  0.523
    4  0.000  0.029  0.013  0.016  0.000  0.000  0.000  0.000  0.001  0.000  0.000  0.000  0.000  0.000  0.000  0.000  0.060
    5  0.000  0.035  0.009  0.019  0.000  0.000  0.000  0.000  0.000  0.000  0.000  0.000  0.000  0.000  0.000  0.000  0.064
    6  0.000  0.029  0.013  0.016  0.000  0.000  0.000  0.000  0.001  0.000  0.000  0.000  0.000  0.000  0.000  0.000  0.060
    7  0.000  0.035  0.009  0.019  0.000  0.000  0.000  0.000  0.000  0.000  0.000  0.000  0.000  0.000  0.000  0.000  0.064
    8  0.000  0.001  0.000  0.000  0.000  0.000  0.000  0.000  0.000  0.000  0.000  0.000  0.000  0.000  0.000  0.000  0.001
    9  0.000  0.001  0.009  0.000  0.000  0.000  0.000  0.000  0.000  0.000  0.000  0.000  0.000  0.000  0.000  0.000  0.010
   10  0.000  0.001  0.000  0.000  0.000  0.000  0.000  0.000  0.000  0.000  0.000  0.000  0.000  0.000  0.000  0.000  0.001
   11  0.000  0.001  0.009  0.000  0.000  0.000  0.000  0.000  0.000  0.000  0.000  0.000  0.000  0.000  0.000  0.000  0.010
tot    0.001  0.131  0.062  0.072  0.000  0.001  0.035  0.097  0.394  0.000  0.000  0.000  0.000  0.000  0.000  0.000  0.794
```

In LAK+U, on a 6×5×3 mesh, the highest filled level is at -0.1618 eV. The settings and the last cycles are below, and then, as a sample of VASP's projections, those of the highest filled band of spin up at the first k-point. The atoms are 2 Be, 1 V, 8 Br, in that order.

```
ENCUT = 500
ISMEAR = 0
SIGMA = 0.03
ISPIN = 2
LDAU = True
LDAUL = -1 2 -1
LDAUU = 0.0 1.9 0.0
METAGGA = LAK
LORBIT = 1
RWIGS = 1.1 1.45 1.2

       N       E                     dE             d eps       ncg     rms          rms(c)
DAV:  34     0.118376013824E+03    0.30780E-04   -0.61243E-04 12430   0.171E-01    0.575E-03
DAV:  35     0.118376003117E+03   -0.10706E-04   -0.10344E-05  5645   0.374E-02
   1 F= 0.11837600E+03 E0= 0.11837600E+03  d E =-.376243E-12  mag=     1.0000

band    37 # energy   -0.36450761 # occ.  1.00000000
ion      s     py     pz     px    dxy    dyz    dz2    dxz  x2-y2  fy3x2   fxyz   fyz2    fz3   fxz2   fzx2    fx3    tot
    1  0.000  0.001  0.000  0.000  0.000  0.000  0.000  0.000  0.000  0.000  0.000  0.000  0.000  0.000  0.000  0.000  0.001
    2  0.000  0.000  0.000  0.000  0.000  0.000  0.000  0.000  0.000  0.000  0.000  0.000  0.000  0.000  0.000  0.000  0.000
    3  0.000  0.001  0.000  0.000  0.000  0.000  0.015  0.280  0.166  0.000  0.000  0.000  0.000  0.000  0.000  0.000  0.464
    4  0.000  0.003  0.053  0.004  0.000  0.000  0.000  0.000  0.000  0.000  0.000  0.000  0.000  0.000  0.000  0.000  0.062
    5  0.000  0.008  0.000  0.069  0.000  0.000  0.000  0.000  0.000  0.000  0.000  0.000  0.000  0.000  0.000  0.000  0.078
    6  0.000  0.003  0.053  0.004  0.000  0.000  0.000  0.000  0.000  0.000  0.000  0.000  0.000  0.000  0.000  0.000  0.062
    7  0.000  0.008  0.000  0.069  0.000  0.000  0.000  0.000  0.000  0.000  0.000  0.000  0.000  0.000  0.000  0.000  0.078
    8  0.000  0.000  0.000  0.007  0.000  0.000  0.000  0.000  0.000  0.000  0.000  0.000  0.000  0.000  0.000  0.000  0.008
    9  0.000  0.000  0.008  0.000  0.000  0.000  0.000  0.000  0.000  0.000  0.000  0.000  0.000  0.000  0.000  0.000  0.009
   10  0.000  0.000  0.000  0.007  0.000  0.000  0.000  0.000  0.000  0.000  0.000  0.000  0.000  0.000  0.000  0.000  0.008
   11  0.000  0.000  0.008  0.000  0.000  0.000  0.000  0.000  0.000  0.000  0.000  0.000  0.000  0.000  0.000  0.000  0.009
tot    0.001  0.026  0.123  0.160  0.001  0.001  0.016  0.282  0.168  0.000  0.000  0.000  0.000  0.000  0.000  0.000  0.778
```

The filled states of r²SCAN+U, per eV and atom, summed from VASP's projections with a Gaussian of standard deviation 0.15 eV, and the two spectra in barns per eV and atom, are below. Rows with next to no filled states are left out.

| Binding energy (eV) | Be s | Be p | Be d | V s | V p | V d | V f | Br s | Br p | Br d | At 1.5 keV | At 6 keV |
| --- | --- | --- | --- | --- | --- | --- | --- | --- | --- | --- | --- | --- |
| -0.4 | 0.000 | 0.000 | 0.000 | 0.000 | 0.000 | 0.001 | 0.000 | 0.000 | 0.001 | 0.000 | 8.29 | 0.201 |
| -0.2 | 0.000 | 0.000 | 0.000 | 0.000 | 0.000 | 0.013 | 0.000 | 0.000 | 0.011 | 0.000 | 26.6 | 0.641 |
| 0.0 | 0.000 | 0.000 | 0.000 | 0.000 | 0.000 | 0.057 | 0.000 | 0.000 | 0.044 | 0.000 | 50.5 | 1.21 |
| 0.2 | 0.000 | 0.000 | 0.000 | 0.000 | 0.000 | 0.080 | 0.000 | 0.000 | 0.053 | 0.001 | 60.8 | 1.45 |
| 0.4 | 0.000 | 0.000 | 0.000 | 0.000 | 0.000 | 0.050 | 0.000 | 0.000 | 0.029 | 0.000 | 65 | 1.61 |
| 0.6 | 0.000 | 0.000 | 0.000 | 0.000 | 0.000 | 0.010 | 0.000 | 0.000 | 0.020 | 0.000 | 137 | 3.65 |
| 0.8 | 0.000 | 0.000 | 0.000 | 0.000 | 0.000 | 0.002 | 0.001 | 0.000 | 0.185 | 0.000 | 376 | 10.2 |
| 1.0 | 0.000 | 0.002 | 0.003 | 0.000 | 0.001 | 0.006 | 0.004 | 0.000 | 0.638 | 0.000 | 749 | 20.3 |
| 1.2 | 0.000 | 0.005 | 0.006 | 0.000 | 0.002 | 0.015 | 0.006 | 0.001 | 0.971 | 0.001 | 1050 | 28.3 |
| 1.4 | 0.000 | 0.008 | 0.007 | 0.000 | 0.004 | 0.023 | 0.005 | 0.001 | 0.955 | 0.001 | 1110 | 29.9 |
| 1.6 | 0.001 | 0.011 | 0.006 | 0.001 | 0.004 | 0.029 | 0.003 | 0.002 | 0.750 | 0.002 | 1000 | 27.1 |
| 1.8 | 0.001 | 0.018 | 0.006 | 0.001 | 0.007 | 0.039 | 0.002 | 0.003 | 0.654 | 0.002 | 898 | 24.3 |
| 2.0 | 0.001 | 0.030 | 0.006 | 0.001 | 0.010 | 0.044 | 0.001 | 0.005 | 0.655 | 0.003 | 857 | 23.2 |
| 2.2 | 0.001 | 0.035 | 0.005 | 0.001 | 0.013 | 0.051 | 0.001 | 0.005 | 0.643 | 0.003 | 853 | 23.1 |
| 2.4 | 0.001 | 0.035 | 0.004 | 0.001 | 0.015 | 0.076 | 0.001 | 0.006 | 0.675 | 0.003 | 852 | 23 |
| 2.6 | 0.002 | 0.028 | 0.003 | 0.001 | 0.014 | 0.098 | 0.001 | 0.005 | 0.635 | 0.004 | 834 | 22.4 |
| 2.8 | 0.002 | 0.024 | 0.002 | 0.001 | 0.017 | 0.126 | 0.001 | 0.005 | 0.564 | 0.004 | 837 | 22.3 |
| 3.0 | 0.002 | 0.029 | 0.002 | 0.002 | 0.033 | 0.199 | 0.002 | 0.006 | 0.691 | 0.005 | 873 | 23.2 |
| 3.2 | 0.003 | 0.029 | 0.002 | 0.003 | 0.038 | 0.220 | 0.003 | 0.006 | 0.709 | 0.005 | 845 | 22.4 |
| 3.4 | 0.003 | 0.031 | 0.002 | 0.006 | 0.020 | 0.145 | 0.002 | 0.004 | 0.501 | 0.004 | 714 | 19.1 |
| 3.6 | 0.003 | 0.030 | 0.001 | 0.025 | 0.006 | 0.062 | 0.002 | 0.005 | 0.367 | 0.003 | 593 | 16.4 |
| 3.8 | 0.004 | 0.036 | 0.001 | 0.056 | 0.002 | 0.021 | 0.003 | 0.008 | 0.424 | 0.003 | 521 | 14.7 |
| 4.0 | 0.005 | 0.037 | 0.001 | 0.036 | 0.001 | 0.008 | 0.002 | 0.006 | 0.334 | 0.003 | 407 | 11.6 |
| 4.2 | 0.003 | 0.021 | 0.000 | 0.009 | 0.000 | 0.002 | 0.001 | 0.003 | 0.135 | 0.001 | 258 | 7.38 |
| 4.4 | 0.008 | 0.009 | 0.000 | 0.001 | 0.000 | 0.001 | 0.000 | 0.003 | 0.064 | 0.001 | 196 | 5.65 |
| 4.6 | 0.048 | 0.006 | 0.001 | 0.000 | 0.000 | 0.000 | 0.000 | 0.012 | 0.165 | 0.002 | 261 | 7.69 |
| 4.8 | 0.099 | 0.013 | 0.002 | 0.000 | 0.000 | 0.001 | 0.000 | 0.031 | 0.344 | 0.004 | 325 | 9.63 |
| 5.0 | 0.055 | 0.009 | 0.001 | 0.000 | 0.000 | 0.000 | 0.000 | 0.018 | 0.196 | 0.002 | 252 | 7.51 |
| 5.2 | 0.007 | 0.001 | 0.000 | 0.000 | 0.000 | 0.000 | 0.000 | 0.002 | 0.025 | 0.000 | 113 | 3.37 |
| 5.4 | 0.000 | 0.000 | 0.000 | 0.000 | 0.000 | 0.000 | 0.000 | 0.000 | 0.001 | 0.000 | 28.5 | 0.85 |
| 14.0 | 0.000 | 0.000 | 0.000 | 0.000 | 0.000 | 0.000 | 0.000 | 0.005 | 0.000 | 0.000 | 158 | 9.44 |
| 14.2 | 0.000 | 0.000 | 0.000 | 0.000 | 0.003 | 0.003 | 0.000 | 0.152 | 0.000 | 0.000 | 602 | 36.1 |
| 14.4 | 0.000 | 0.005 | 0.001 | 0.001 | 0.018 | 0.019 | 0.002 | 0.994 | 0.002 | 0.000 | 1350 | 80.8 |
| 14.6 | 0.001 | 0.017 | 0.004 | 0.006 | 0.021 | 0.022 | 0.003 | 1.729 | 0.005 | 0.000 | 1840 | 110 |
| 14.8 | 0.002 | 0.017 | 0.004 | 0.016 | 0.006 | 0.006 | 0.003 | 1.222 | 0.005 | 0.000 | 1630 | 98 |
| 15.0 | 0.006 | 0.008 | 0.001 | 0.010 | 0.001 | 0.001 | 0.002 | 0.565 | 0.003 | 0.000 | 1050 | 63.1 |
| 15.2 | 0.011 | 0.004 | 0.001 | 0.002 | 0.000 | 0.000 | 0.000 | 0.306 | 0.003 | 0.000 | 606 | 36.3 |
| 15.4 | 0.015 | 0.001 | 0.000 | 0.000 | 0.000 | 0.000 | 0.000 | 0.272 | 0.003 | 0.000 | 368 | 22 |
| 15.6 | 0.007 | 0.000 | 0.000 | 0.000 | 0.000 | 0.000 | 0.000 | 0.117 | 0.001 | 0.000 | 201 | 12 |
| 15.8 | 0.001 | 0.000 | 0.000 | 0.000 | 0.000 | 0.000 | 0.000 | 0.013 | 0.000 | 0.000 | 75.4 | 4.51 |

The peaks at 1.5 keV are below. A peak's place in LAK is the energy that has the same share of the electrons above it.

| Phase | Binding energy (eV) | In LAK (eV) | Height (b/eV per atom) | Made of |
| --- | --- | --- | --- | --- |
| S69 | 1.4 ± 0.1 | 1.3 | 1110 | Br p 99% |
| S69 | 4.8 ± 0.1 | 4.7 | 325 | Br p 89% |
| S69 | 14.6 ± 0.1 | 14.5 | 1840 | Br s 99% |

### BeBr2, a competing phase

In r²SCAN, on a 6×6×5 mesh, the highest filled level is at -0.7605 eV. The settings and the last cycles are below, and then, as a sample of VASP's projections, those of the highest filled band at the first k-point. The atoms are 2 Be, 4 Br, in that order.

```
ENCUT = 500
ISMEAR = 0
SIGMA = 0.03
METAGGA = R2SCAN
LORBIT = 1
RWIGS = 1.1 1.2

       N       E                     dE             d eps       ncg     rms          rms(c)
DAV:   6    -0.686756751736E+02    0.13347E-04   -0.17214E-05  5120   0.222E-02    0.944E-03
DAV:   7    -0.686756715576E+02    0.36160E-05   -0.10514E-05  3953   0.175E-02
   1 F= -.68675672E+02 E0= -.68675672E+02  d E =-.685265E-16

band    16 # energy   -0.91964204 # occ.  2.00000000
ion      s     py     pz     px    dxy    dyz    dz2    dxz  x2-y2    tot
    1  0.000  0.002  0.000  0.000  0.000  0.000  0.000  0.008  0.000  0.010
    2  0.000  0.002  0.000  0.000  0.000  0.000  0.000  0.008  0.000  0.010
    3  0.000  0.163  0.000  0.000  0.000  0.000  0.000  0.000  0.000  0.164
    4  0.000  0.163  0.000  0.000  0.000  0.000  0.000  0.000  0.000  0.164
    5  0.000  0.163  0.000  0.000  0.000  0.000  0.000  0.000  0.000  0.164
    6  0.000  0.163  0.000  0.000  0.000  0.000  0.000  0.000  0.000  0.164
tot    0.000  0.658  0.000  0.000  0.000  0.000  0.000  0.016  0.001  0.676
```

In LAK, on a 6×6×5 mesh, the highest filled level is at -0.7521 eV. The settings and the last cycles are below, and then, as a sample of VASP's projections, those of the highest filled band at the first k-point. The atoms are 2 Be, 4 Br, in that order.

```
ENCUT = 500
ISMEAR = 0
SIGMA = 0.03
METAGGA = LAK
LORBIT = 1
RWIGS = 1.1 1.2

       N       E                     dE             d eps       ncg     rms          rms(c)
DAV:   7     0.548699999019E+02   -0.14425E-04   -0.22301E-05  5057   0.375E-02    0.209E-03
DAV:   8     0.548700029386E+02    0.30366E-05   -0.94958E-07  3627   0.641E-03
   1 F= 0.54870003E+02 E0= 0.54870003E+02  d E =-.733432E-11

band    16 # energy   -0.89542626 # occ.  2.00000000
ion      s     py     pz     px    dxy    dyz    dz2    dxz  x2-y2    tot
    1  0.000  0.002  0.000  0.000  0.000  0.000  0.000  0.008  0.000  0.010
    2  0.000  0.002  0.000  0.000  0.000  0.000  0.000  0.008  0.000  0.010
    3  0.000  0.163  0.000  0.000  0.000  0.000  0.000  0.000  0.000  0.163
    4  0.000  0.163  0.000  0.000  0.000  0.000  0.000  0.000  0.000  0.163
    5  0.000  0.163  0.000  0.000  0.000  0.000  0.000  0.000  0.000  0.163
    6  0.000  0.163  0.000  0.000  0.000  0.000  0.000  0.000  0.000  0.163
tot    0.000  0.655  0.000  0.001  0.000  0.000  0.000  0.016  0.001  0.674
```

The filled states of r²SCAN, per eV and atom, summed from VASP's projections with a Gaussian of standard deviation 0.15 eV, and the two spectra in barns per eV and atom, are below. Rows with next to no filled states are left out.

| Binding energy (eV) | Be s | Be p | Be d | Br s | Br p | Br d | At 1.5 keV | At 6 keV |
| --- | --- | --- | --- | --- | --- | --- | --- | --- |
| -0.4 | 0.000 | 0.000 | 0.000 | 0.000 | 0.001 | 0.000 | 36.1 | 0.977 |
| -0.2 | 0.000 | 0.000 | 0.000 | 0.000 | 0.036 | 0.000 | 155 | 4.2 |
| 0.0 | 0.000 | 0.001 | 0.002 | 0.000 | 0.261 | 0.000 | 421 | 11.4 |
| 0.2 | 0.000 | 0.005 | 0.007 | 0.001 | 0.673 | 0.001 | 762 | 20.7 |
| 0.4 | 0.001 | 0.011 | 0.012 | 0.001 | 0.914 | 0.001 | 988 | 26.8 |
| 0.6 | 0.001 | 0.016 | 0.012 | 0.002 | 0.834 | 0.002 | 1000 | 27.2 |
| 0.8 | 0.001 | 0.023 | 0.010 | 0.002 | 0.673 | 0.002 | 905 | 24.6 |
| 1.0 | 0.002 | 0.030 | 0.010 | 0.003 | 0.606 | 0.002 | 846 | 23.1 |
| 1.2 | 0.002 | 0.051 | 0.011 | 0.005 | 0.675 | 0.002 | 860 | 23.5 |
| 1.4 | 0.002 | 0.067 | 0.011 | 0.006 | 0.744 | 0.003 | 868 | 23.7 |
| 1.6 | 0.002 | 0.060 | 0.009 | 0.005 | 0.634 | 0.002 | 793 | 21.7 |
| 1.8 | 0.003 | 0.051 | 0.007 | 0.004 | 0.526 | 0.002 | 658 | 18 |
| 2.0 | 0.002 | 0.044 | 0.004 | 0.002 | 0.361 | 0.002 | 530 | 14.5 |
| 2.2 | 0.004 | 0.050 | 0.003 | 0.002 | 0.325 | 0.003 | 473 | 12.9 |
| 2.4 | 0.007 | 0.071 | 0.004 | 0.002 | 0.416 | 0.005 | 467 | 12.7 |
| 2.6 | 0.005 | 0.060 | 0.002 | 0.002 | 0.340 | 0.004 | 446 | 12.2 |
| 2.8 | 0.004 | 0.052 | 0.001 | 0.002 | 0.291 | 0.003 | 428 | 11.7 |
| 3.0 | 0.010 | 0.068 | 0.002 | 0.003 | 0.381 | 0.004 | 423 | 11.6 |
| 3.2 | 0.010 | 0.062 | 0.002 | 0.004 | 0.331 | 0.004 | 365 | 10 |
| 3.4 | 0.006 | 0.027 | 0.001 | 0.003 | 0.136 | 0.002 | 280 | 7.83 |
| 3.6 | 0.027 | 0.013 | 0.001 | 0.007 | 0.128 | 0.002 | 312 | 9.02 |
| 3.8 | 0.103 | 0.015 | 0.002 | 0.029 | 0.355 | 0.005 | 476 | 14 |
| 4.0 | 0.162 | 0.024 | 0.003 | 0.051 | 0.567 | 0.007 | 564 | 16.7 |
| 4.2 | 0.088 | 0.015 | 0.001 | 0.029 | 0.317 | 0.004 | 423 | 12.6 |
| 4.4 | 0.015 | 0.003 | 0.000 | 0.005 | 0.054 | 0.001 | 191 | 5.69 |
| 4.6 | 0.001 | 0.000 | 0.000 | 0.000 | 0.002 | 0.000 | 51.2 | 1.52 |
| 13.2 | 0.000 | 0.000 | 0.000 | 0.001 | 0.000 | 0.000 | 69.9 | 4.21 |
| 13.4 | 0.000 | 0.001 | 0.000 | 0.038 | 0.000 | 0.000 | 337 | 20.3 |
| 13.6 | 0.000 | 0.012 | 0.003 | 0.510 | 0.001 | 0.000 | 922 | 55.6 |
| 13.8 | 0.001 | 0.034 | 0.009 | 1.458 | 0.005 | 0.000 | 1470 | 88.6 |
| 14.0 | 0.005 | 0.029 | 0.006 | 1.153 | 0.005 | 0.000 | 1460 | 88.1 |
| 14.2 | 0.012 | 0.013 | 0.002 | 0.570 | 0.005 | 0.000 | 1080 | 65.1 |
| 14.4 | 0.023 | 0.006 | 0.001 | 0.508 | 0.005 | 0.000 | 779 | 46.7 |
| 14.6 | 0.026 | 0.002 | 0.000 | 0.449 | 0.005 | 0.000 | 557 | 33.4 |
| 14.8 | 0.010 | 0.000 | 0.000 | 0.163 | 0.002 | 0.000 | 309 | 18.5 |
| 15.0 | 0.001 | 0.000 | 0.000 | 0.017 | 0.000 | 0.000 | 112 | 6.68 |

The peaks at 1.5 keV are below. A peak's place in LAK is the energy that has the same share of the electrons above it.

| Phase | Binding energy (eV) | In LAK (eV) | Height (b/eV per atom) | Made of |
| --- | --- | --- | --- | --- |
| BeBr2 | 0.5 ± <0.1 | 0.5 | 1020 | Br p 100% |
| BeBr2 | 4.0 ± <0.1 | 4.0 | 564 | Br p 89% |
| BeBr2 | 13.9 ± <0.1 | 13.9 | 1540 | Br s 100% |

### VBr3, a competing phase

In r²SCAN+U, on a 6×5×5 mesh, the highest filled level is at 1.2188 eV. The settings and the last cycles are below, and then, as a sample of VASP's projections, those of the highest filled band of spin up at the first k-point. The atoms are 2 V, 6 Br, in that order.

```
ENCUT = 500
ISMEAR = 0
SIGMA = 0.03
ISPIN = 2
LDAU = True
LDAUL = 2 -1
LDAUU = 1.9 0.0
METAGGA = R2SCAN
LORBIT = 1
RWIGS = 1.45 1.2

       N       E                     dE             d eps       ncg     rms          rms(c)
DAV:  18    -0.119218371586E+03   -0.11507E-04   -0.20955E-05  9976   0.623E-02    0.127E-02
DAV:  19    -0.119218377119E+03   -0.55333E-05   -0.63522E-06  8512   0.536E-02
   1 F= -.11921838E+03 E0= -.11921838E+03  d E =-.134064E-41  mag=     4.0000

band    36 # energy    0.96557010 # occ.  1.00000000
ion      s     py     pz     px    dxy    dyz    dz2    dxz  x2-y2  fy3x2   fxyz   fyz2    fz3   fxz2   fzx2    fx3    tot
    1  0.000  0.000  0.000  0.001  0.067  0.054  0.000  0.010  0.028  0.000  0.001  0.000  0.000  0.000  0.002  0.000  0.164
    2 -0.000  0.000  0.000  0.001  0.067  0.054  0.000  0.010  0.028  0.000  0.001  0.000  0.000  0.000  0.002  0.000  0.164
    3  0.000  0.054  0.000  0.046  0.000  0.000  0.000  0.000  0.000  0.000  0.000  0.000  0.000  0.000  0.000  0.000  0.101
    4  0.000  0.006  0.002  0.092  0.000  0.000  0.000  0.000  0.000  0.000  0.000  0.000  0.000  0.000  0.000  0.000  0.100
    5  0.000  0.006  0.001  0.015  0.000  0.000  0.000  0.000  0.000  0.000  0.000  0.000  0.000  0.000  0.000  0.000  0.022
    6  0.000  0.006  0.002  0.092  0.000  0.000  0.000  0.000  0.000  0.000  0.000  0.000  0.000  0.000  0.000  0.000  0.100
    7  0.000  0.006  0.001  0.015  0.000  0.000  0.000  0.000  0.000  0.000  0.000  0.000  0.000  0.000  0.000  0.000  0.022
    8  0.000  0.054  0.000  0.046  0.000  0.000  0.000  0.000  0.000  0.000  0.000  0.000  0.000  0.000  0.000  0.000  0.101
tot    0.000  0.133  0.005  0.308  0.134  0.109  0.000  0.020  0.055  0.000  0.002  0.000  0.000  0.000  0.005  0.000  0.773
```

In LAK+U, on a 6×5×5 mesh, the highest filled level is at 1.2246 eV. The settings and the last cycles are below, and then, as a sample of VASP's projections, those of the highest filled band of spin up at the first k-point. The atoms are 2 V, 6 Br, in that order.

```
ENCUT = 500
ISMEAR = 0
SIGMA = 0.03
ISPIN = 2
LDAU = True
LDAUL = 2 -1
LDAUU = 1.9 0.0
METAGGA = LAK
LORBIT = 1
RWIGS = 1.45 1.2

       N       E                     dE             d eps       ncg     rms          rms(c)
DAV:  18     0.913772674636E+02   -0.13911E-04   -0.20664E-05 11784   0.863E-02    0.101E-02
DAV:  19     0.913772655824E+02   -0.18812E-05   -0.12058E-05 10236   0.647E-02
   1 F= 0.91377266E+02 E0= 0.91377266E+02  d E =-.133004E-59  mag=     4.0000

band    36 # energy    0.99035325 # occ.  1.00000000
ion      s     py     pz     px    dxy    dyz    dz2    dxz  x2-y2  fy3x2   fxyz   fyz2    fz3   fxz2   fzx2    fx3    tot
    1  0.000  0.000  0.000  0.002  0.071  0.050  0.000  0.001  0.000  0.000  0.000  0.000  0.000  0.000  0.004  0.000  0.129
    2  0.000  0.000  0.000  0.002  0.071  0.050  0.000  0.001  0.000  0.000  0.000  0.000  0.000  0.000  0.004  0.000  0.129
    3  0.000  0.007  0.000  0.048  0.000  0.000  0.000  0.000  0.000  0.000  0.000  0.000  0.000  0.000  0.000  0.000  0.055
    4  0.000  0.000  0.001  0.135  0.000  0.000  0.000  0.000  0.000  0.000  0.000  0.000  0.000  0.000  0.000  0.000  0.135
    5  0.000  0.007  0.001  0.048  0.000  0.000  0.000  0.000  0.000  0.000  0.000  0.000  0.000  0.000  0.000  0.000  0.057
    6  0.000  0.000  0.001  0.134  0.000  0.000  0.000  0.000  0.000  0.000  0.000  0.000  0.000  0.000  0.000  0.000  0.135
    7  0.000  0.007  0.001  0.048  0.000  0.000  0.000  0.000  0.000  0.000  0.000  0.000  0.000  0.000  0.000  0.000  0.057
    8  0.000  0.007  0.000  0.048  0.000  0.000  0.000  0.000  0.000  0.000  0.000  0.000  0.000  0.000  0.000  0.000  0.055
tot    0.000  0.029  0.004  0.466  0.143  0.100  0.000  0.002  0.000  0.000  0.000  0.000  0.000  0.001  0.008  0.000  0.753
```

The filled states of r²SCAN+U, per eV and atom, summed from VASP's projections with a Gaussian of standard deviation 0.15 eV, and the two spectra in barns per eV and atom, are below. Rows with next to no filled states are left out.

| Binding energy (eV) | V s | V p | V d | V f | Br s | Br p | Br d | At 1.5 keV | At 6 keV |
| --- | --- | --- | --- | --- | --- | --- | --- | --- | --- |
| -0.4 | 0.000 | 0.000 | 0.001 | 0.000 | 0.000 | 0.001 | 0.000 | 18.4 | 0.456 |
| -0.2 | 0.000 | 0.000 | 0.019 | 0.000 | 0.000 | 0.020 | 0.000 | 70.5 | 1.74 |
| 0.0 | 0.000 | 0.001 | 0.113 | 0.001 | 0.000 | 0.114 | 0.000 | 172 | 4.25 |
| 0.2 | 0.000 | 0.002 | 0.219 | 0.002 | 0.001 | 0.212 | 0.001 | 309 | 7.68 |
| 0.4 | 0.001 | 0.004 | 0.298 | 0.003 | 0.001 | 0.297 | 0.001 | 487 | 12.3 |
| 0.6 | 0.001 | 0.010 | 0.345 | 0.007 | 0.002 | 0.528 | 0.002 | 708 | 18.2 |
| 0.8 | 0.001 | 0.013 | 0.227 | 0.009 | 0.002 | 0.748 | 0.003 | 886 | 23.2 |
| 1.0 | 0.003 | 0.013 | 0.143 | 0.008 | 0.003 | 0.779 | 0.003 | 924 | 24.5 |
| 1.2 | 0.003 | 0.013 | 0.129 | 0.006 | 0.003 | 0.597 | 0.002 | 862 | 22.9 |
| 1.4 | 0.003 | 0.020 | 0.146 | 0.007 | 0.004 | 0.593 | 0.003 | 823 | 21.9 |
| 1.6 | 0.003 | 0.026 | 0.149 | 0.007 | 0.005 | 0.640 | 0.003 | 825 | 21.9 |
| 1.8 | 0.003 | 0.025 | 0.131 | 0.007 | 0.005 | 0.607 | 0.003 | 829 | 22.1 |
| 2.0 | 0.004 | 0.024 | 0.160 | 0.006 | 0.006 | 0.614 | 0.003 | 841 | 22.4 |
| 2.2 | 0.005 | 0.022 | 0.209 | 0.005 | 0.006 | 0.656 | 0.004 | 856 | 22.7 |
| 2.4 | 0.005 | 0.019 | 0.225 | 0.004 | 0.005 | 0.641 | 0.004 | 844 | 22.3 |
| 2.6 | 0.005 | 0.019 | 0.208 | 0.003 | 0.005 | 0.572 | 0.005 | 813 | 21.5 |
| 2.8 | 0.005 | 0.029 | 0.227 | 0.002 | 0.006 | 0.597 | 0.005 | 784 | 20.7 |
| 3.0 | 0.005 | 0.034 | 0.190 | 0.002 | 0.006 | 0.545 | 0.005 | 743 | 19.6 |
| 3.2 | 0.006 | 0.034 | 0.114 | 0.001 | 0.005 | 0.470 | 0.003 | 714 | 19 |
| 3.4 | 0.008 | 0.042 | 0.101 | 0.001 | 0.007 | 0.545 | 0.003 | 729 | 19.6 |
| 3.6 | 0.015 | 0.046 | 0.107 | 0.001 | 0.009 | 0.580 | 0.003 | 727 | 19.8 |
| 3.8 | 0.030 | 0.033 | 0.090 | 0.001 | 0.011 | 0.482 | 0.003 | 648 | 18 |
| 4.0 | 0.048 | 0.011 | 0.053 | 0.001 | 0.012 | 0.323 | 0.002 | 527 | 15.1 |
| 4.2 | 0.066 | 0.002 | 0.033 | 0.001 | 0.010 | 0.289 | 0.002 | 422 | 12.5 |
| 4.4 | 0.058 | 0.001 | 0.026 | 0.000 | 0.007 | 0.230 | 0.002 | 314 | 9.38 |
| 4.6 | 0.029 | 0.000 | 0.017 | 0.000 | 0.003 | 0.109 | 0.001 | 185 | 5.53 |
| 4.8 | 0.005 | 0.000 | 0.004 | 0.000 | 0.001 | 0.020 | 0.000 | 75.6 | 2.26 |
| 5.0 | 0.000 | 0.000 | 0.000 | 0.000 | 0.000 | 0.001 | 0.000 | 19.9 | 0.593 |
| 13.8 | 0.000 | 0.000 | 0.000 | 0.000 | 0.006 | 0.000 | 0.000 | 205 | 12.3 |
| 14.0 | 0.000 | 0.002 | 0.004 | 0.000 | 0.204 | 0.000 | 0.000 | 759 | 45.5 |
| 14.2 | 0.001 | 0.014 | 0.024 | 0.003 | 1.301 | 0.003 | 0.000 | 1600 | 96.2 |
| 14.4 | 0.004 | 0.027 | 0.027 | 0.006 | 1.960 | 0.005 | 0.000 | 2010 | 120 |
| 14.6 | 0.008 | 0.016 | 0.008 | 0.003 | 1.020 | 0.003 | 0.000 | 1600 | 95.8 |
| 14.8 | 0.012 | 0.005 | 0.001 | 0.001 | 0.471 | 0.002 | 0.000 | 965 | 57.8 |
| 15.0 | 0.014 | 0.002 | 0.000 | 0.000 | 0.362 | 0.002 | 0.000 | 557 | 33.4 |
| 15.2 | 0.008 | 0.001 | 0.000 | 0.000 | 0.190 | 0.001 | 0.000 | 307 | 18.4 |
| 15.4 | 0.002 | 0.000 | 0.000 | 0.000 | 0.041 | 0.000 | 0.000 | 130 | 7.76 |
| 15.6 | 0.000 | 0.000 | 0.000 | 0.000 | 0.003 | 0.000 | 0.000 | 36.2 | 2.17 |

The peaks at 1.5 keV are below. A peak's place in LAK is the energy that has the same share of the electrons above it.

| Phase | Binding energy (eV) | In LAK (eV) | Height (b/eV per atom) | Made of |
| --- | --- | --- | --- | --- |
| VBr3 | 0.9 ± <0.1 | 0.9 | 924 | Br p 96% |
| VBr3 | 14.4 ± 0.1 | 14.3 | 2010 | Br s 99% |

### Br2, a competing phase

In r²SCAN, on a 8×8×3 mesh, the highest filled level is at 0.1203 eV. The settings and the last cycles are below, and then, as a sample of VASP's projections, those of the highest filled band at the first k-point. The atoms are 4 Br, in that order.

```
ENCUT = 500
ISMEAR = 0
SIGMA = 0.03
METAGGA = R2SCAN
LORBIT = 1
RWIGS = 1.2

       N       E                     dE             d eps       ncg     rms          rms(c)
DAV:   5    -0.530243237252E+02   -0.22498E-04   -0.50672E-05  2480   0.471E-02    0.686E-03
DAV:   6    -0.530243236296E+02    0.95590E-07   -0.18817E-06  1784   0.752E-03
   1 F= -.53024324E+02 E0= -.53024324E+02  d E =-.501046E-12

band    14 # energy    0.12030037 # occ.  2.00000000
ion      s     py     pz     px    dxy    dyz    dz2    dxz  x2-y2    tot
    1  0.000  0.000  0.000  0.167  0.000  0.000  0.000  0.000  0.000  0.168
    2  0.000  0.000  0.000  0.167  0.000  0.000  0.000  0.000  0.000  0.168
    3  0.000  0.000  0.000  0.167  0.000  0.000  0.000  0.000  0.000  0.168
    4  0.000  0.000  0.000  0.167  0.000  0.000  0.000  0.000  0.000  0.168
tot    0.000  0.000  0.000  0.670  0.001  0.000  0.000  0.001  0.000  0.671
```

In LAK, on a 8×8×3 mesh, the highest filled level is at 0.1478 eV. The settings and the last cycles are below, and then, as a sample of VASP's projections, those of the highest filled band at the first k-point. The atoms are 4 Br, in that order.

```
ENCUT = 500
ISMEAR = 0
SIGMA = 0.03
METAGGA = LAK
LORBIT = 1
RWIGS = 1.2

       N       E                     dE             d eps       ncg     rms          rms(c)
DAV:   6     0.699744143404E+02   -0.10444E-04   -0.12018E-05  2592   0.224E-02    0.493E-03
DAV:   7     0.699744104785E+02   -0.38619E-05   -0.26416E-06  1488   0.104E-02
   1 F= 0.69974410E+02 E0= 0.69974410E+02  d E =-.662685E-16

band    14 # energy    0.14779418 # occ.  2.00000000
ion      s     py     pz     px    dxy    dyz    dz2    dxz  x2-y2    tot
    1  0.000  0.000  0.000  0.167  0.000  0.000  0.000  0.000  0.000  0.167
    2  0.000  0.000  0.000  0.167  0.000  0.000  0.000  0.000  0.000  0.167
    3  0.000  0.000  0.000  0.167  0.000  0.000  0.000  0.000  0.000  0.167
    4  0.000  0.000  0.000  0.167  0.000  0.000  0.000  0.000  0.000  0.167
tot    0.000  0.000  0.000  0.667  0.001  0.000  0.000  0.001  0.000  0.668
```

The filled states of r²SCAN, per eV and atom, summed from VASP's projections with a Gaussian of standard deviation 0.15 eV, and the two spectra in barns per eV and atom, are below. Rows with next to no filled states are left out.

| Binding energy (eV) | Br s | Br p | Br d | At 1.5 keV | At 6 keV |
| --- | --- | --- | --- | --- | --- |
| -0.4 | 0.000 | 0.001 | 0.000 | 30.1 | 0.823 |
| -0.2 | 0.000 | 0.022 | 0.000 | 149 | 4.07 |
| 0.0 | 0.002 | 0.228 | 0.001 | 457 | 12.5 |
| 0.2 | 0.005 | 0.787 | 0.005 | 902 | 24.6 |
| 0.4 | 0.007 | 1.154 | 0.007 | 1220 | 33.3 |
| 0.6 | 0.007 | 1.026 | 0.008 | 1250 | 34.3 |
| 0.8 | 0.009 | 0.860 | 0.008 | 1120 | 30.8 |
| 1.0 | 0.010 | 0.750 | 0.008 | 964 | 26.6 |
| 1.2 | 0.011 | 0.635 | 0.008 | 801 | 22.1 |
| 1.4 | 0.008 | 0.474 | 0.005 | 640 | 17.7 |
| 1.6 | 0.004 | 0.331 | 0.003 | 559 | 15.4 |
| 1.8 | 0.003 | 0.436 | 0.004 | 634 | 17.4 |
| 2.0 | 0.005 | 0.689 | 0.007 | 792 | 21.7 |
| 2.2 | 0.006 | 0.751 | 0.008 | 875 | 24 |
| 2.4 | 0.007 | 0.665 | 0.007 | 842 | 23.1 |
| 2.6 | 0.008 | 0.579 | 0.007 | 760 | 21 |
| 2.8 | 0.009 | 0.513 | 0.007 | 691 | 19.1 |
| 3.0 | 0.011 | 0.513 | 0.006 | 639 | 17.8 |
| 3.2 | 0.009 | 0.440 | 0.005 | 582 | 16.2 |
| 3.4 | 0.008 | 0.418 | 0.004 | 507 | 14.1 |
| 3.6 | 0.006 | 0.321 | 0.003 | 402 | 11.2 |
| 3.8 | 0.006 | 0.190 | 0.002 | 292 | 8.24 |
| 4.0 | 0.007 | 0.136 | 0.001 | 238 | 6.84 |
| 4.2 | 0.011 | 0.164 | 0.002 | 266 | 7.78 |
| 4.4 | 0.018 | 0.278 | 0.003 | 344 | 10.1 |
| 4.6 | 0.017 | 0.290 | 0.003 | 443 | 12.8 |
| 4.8 | 0.018 | 0.397 | 0.005 | 591 | 16.9 |
| 5.0 | 0.025 | 0.679 | 0.008 | 723 | 20.5 |
| 5.2 | 0.018 | 0.630 | 0.008 | 664 | 18.7 |
| 5.4 | 0.006 | 0.283 | 0.003 | 415 | 11.6 |
| 5.6 | 0.001 | 0.051 | 0.001 | 169 | 4.73 |
| 5.8 | 0.000 | 0.002 | 0.000 | 43.7 | 1.22 |
| 12.6 | 0.007 | 0.000 | 0.000 | 63.6 | 3.82 |
| 12.8 | 0.081 | 0.001 | 0.000 | 214 | 12.8 |
| 13.0 | 0.300 | 0.003 | 0.000 | 489 | 29.4 |
| 13.2 | 0.601 | 0.007 | 0.001 | 823 | 49.4 |
| 13.4 | 0.776 | 0.010 | 0.001 | 1090 | 65.6 |
| 13.6 | 0.962 | 0.014 | 0.001 | 1170 | 70.4 |
| 13.8 | 0.745 | 0.012 | 0.001 | 956 | 57.3 |
| 14.0 | 0.298 | 0.005 | 0.000 | 557 | 33.3 |
| 14.2 | 0.080 | 0.001 | 0.000 | 229 | 13.7 |
| 14.4 | 0.009 | 0.000 | 0.000 | 66.2 | 3.96 |
| 15.4 | 0.001 | 0.000 | 0.000 | 67.6 | 4.01 |
| 15.6 | 0.047 | 0.002 | 0.000 | 305 | 18.1 |
| 15.8 | 0.445 | 0.016 | 0.003 | 816 | 48.5 |
| 16.0 | 1.204 | 0.039 | 0.007 | 1320 | 78.7 |
| 16.2 | 1.124 | 0.033 | 0.007 | 1350 | 80.5 |
| 16.4 | 0.578 | 0.015 | 0.003 | 920 | 54.8 |
| 16.6 | 0.188 | 0.004 | 0.001 | 435 | 25.9 |
| 16.8 | 0.025 | 0.001 | 0.000 | 143 | 8.51 |
| 17.0 | 0.001 | 0.000 | 0.000 | 31.1 | 1.86 |

The peaks at 1.5 keV are below. A peak's place in LAK is the energy that has the same share of the electrons above it.

| Phase | Binding energy (eV) | In LAK (eV) | Height (b/eV per atom) | Made of |
| --- | --- | --- | --- | --- |
| Br2 | 0.5 ± <0.1 | 0.5 | 1270 | Br p 99% |
| Br2 | 2.2 ± <0.1 | 2.2 | 875 | Br p 99% |
| Br2 | 5.1 ± 0.1 | 5.0 | 724 | Br p 96% |
| Br2 | 13.6 ± 0.1 | 13.5 | 1170 | Br s 99% |
| Br2 | 16.1 ± 0.1 | 16.0 | 1410 | Br s 97% |

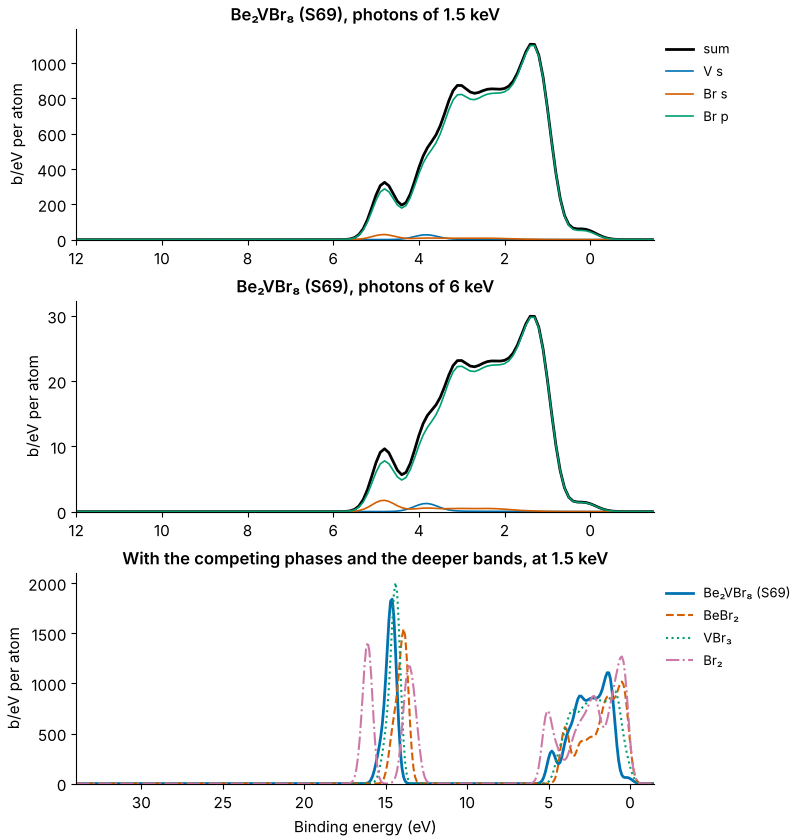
The valence photoemission of Be2VBr8 (S69) in r²SCAN+U without spin–orbit coupling, by orbital at two photon energies, and beside its competing phases. Each crystal's energies are counted from its own valence top, or Fermi level if it has no gap, and lines are drawn 0.6 eV wide. The first two panels are scaled to the upper band, so a deeper peak may run off them.

Each is the whole time from the start to the converged result. Like runs can differ several times over from one machine to another.

```
```

## X-ray absorption at the K edges of Be2VBr8, polymorph S69

At a K edge an X-ray lifts a 1s electron into the empty states that have p character at the same atom. The edge's place follows the atom's charge, and its shape the neighbours' arrangement, so it is a fingerprint of the site that needs no long-range order. An electron-loss spectrum at small angles has the same shape.

The hole pulls those states down, so it is put in. For each absorbing site a supercell is converged in r²SCAN+U at a cutoff of 450 eV, with the atoms held and one electron taken from that atom's 1s shell. With that density held, many more bands are found on a mesh at least as fine, and VASP sums the dipole transitions into the imaginary permittivity ε₂. It prints that multiplied by the factor CH_AMPLIFICATION, and the cross-section is σ = ωε₂V/c, with V the supercell's volume.

A transition's energy is the cost of making the hole, plus the empty level's own energy, which in a metal is counted from the Fermi level. That holds a constant of the absorber's PAW file, so only differences between crystals have meaning. The absorbing atom can have a fuller PAW file than the others, with its hole or without, so one supercell's energy and count of electrons can differ from one absorbing element to the next. The holes are made on sites that are picked to differ in the ground state's core levels and in neighbours, and each stands for the sites that are most like it in both. Quadrupole transitions, spin–orbit coupling, vibrations, multiplets and the hole's lifetime are left out.

Polymorph S69 has the space group C2 and 11 atoms in its cell.

Spins in S69 are parallel (ferromagnetic), as relaxed, which need not be the lowest order; in VBr3 are parallel (ferromagnetic), as relaxed, which need not be the lowest order. U − J is 1.9 eV on V (set by half of HSE06's gap), in r²SCAN and LAK alike. The orbitals' filling isn't controlled, so a shell that can be filled in several ways need not be in the lowest, or in the same one in every run.

For reference, BeBr2, VBr3 and Br2 are relaxed in the same way and put through the same calculation. They made up the lowest mixture of competing phases at 0 K in the learned potential of the structure search. DFT may favour another mixture, so a sample that split could hold other phases, with other spectra.

### Be2VBr8, polymorph S69

Within 0.02 Å its space group is C2, and its cell of 11 atoms has these vectors in Å, which fix x, y and z: a₁ = (0.0000, -5.5426, 0.0000); a₂ = (-5.9710, 2.7713, -0.0061); a₃ = (-0.8593, 2.7713, -9.7966). Each atom's number in VASP's tables for this cell (a supercell has its own), its site and its fractional coordinates are:

(This output is printed above, under “Field gradients and hyperfine fields at the nuclei of Be2VBr8, polymorph S69”.)

(This table is printed above, under “Field gradients and hyperfine fields at the nuclei of Be2VBr8, polymorph S69”.)

Its holes are made in a supercell of 33 atoms, in which a hole's images lie at least 10.2 Å away. The electron leaves the cell, whose charge a uniform background cancels.

With this electronic permittivity, from r²SCAN for independent particles, the images' energy is 0.517 eV.

```
  frequency dependent      REAL DIELECTRIC FUNCTION (independent particle, no local field effects) density-density
     E(ev)        X           Y           Z
  ------------------------------------------------
    0.000000    4.071071    4.112717    3.949639
```

Only the diagonal is shown and used.

A hole in Be2's 1s shell, on a 3×3×2 mesh, with a net moment of 3 μB before it. The net moment is held, since making a hole flips no spin. The settings with the hole are below, and then the last cycles without it and with it.

(This output is printed above, under “Core-level photoemission of Be2VBr8, polymorph S69”.)

The transitions use 660 bands on a 3×3×3 mesh, and are amplified 400 times. These are VASP's rows round the strongest, with the energy in eV on its own scale and ε₂ along xx, yy and zz, cut of the off-diagonal columns, which aren't used:

```
    110.785840944324      0.000096638103      0.000000910433      0.000138352874
    110.817373436365      0.004874122551      0.000042337585      0.006144438071
    110.848905928405      0.114759022757      0.000923648950      0.126462592147
    110.880438420446      1.267447812469      0.009527652197      1.221245507645
    110.911970912486      6.666041994828      0.047271683273      5.711483863169
    110.943503404527     17.364595537210      0.117700488867     14.009684457240
    110.975035896568     24.188382864119      0.160391721794     20.778492984942
    111.006568388608     19.591137222791      0.132470487234     20.439612076292
    111.038100880649      9.272749566632      0.070840027603     12.308974727625
    111.069633372690      2.365225443574      0.096732000476      3.995853260675
    111.101165864730      0.300259219237      0.798762729189      0.658024238810
    111.132698356771      0.022901845132      4.498490642446      0.080097315328
    111.164230848811      0.018301388094     14.350476187994      0.109302310141
```

In the strongest row the mean of xx, yy and zz is 15, so before any further broadening σ = 111.0 eV × (15/400) × 973 Å³/(ħc = 1973.3 eV Å) = 206 Mb, as 1 Å² is 100 Mb. The table's scale differs from the bands' by a constant, and on theirs that row is at 3.89 eV.

With the PAW file's arbitrary constant, the hole changes the energy by (-424.630) − (-423.592) = -1.039 eV, and the lowest empty level is at 1.064 eV. So on the scale with that constant, which isn't the photon's energy, the transitions begin at 0.026 eV. This site stands for Be1, Be2.

A hole in V1's 1s shell, on a 3×3×2 mesh, with a net moment of 3 μB before it. The atom's own moment goes from 1.00 to 2.15 μB. The net moment is held, since making a hole flips no spin. The hole pulls an empty level down to the valence top or below it, and the gap, which is negative if an empty level of one spin lies under a filled one of the other, goes from 1.02 to 0.04 eV. Electrons flow into that level, and the charge may spread. The settings with the hole are below, and then the last cycles without it and with it.

```
ENCUT = 450
LREAL = Auto
NBANDS = 119
ISMEAR = 0
SIGMA = 0.1
ISPIN = 2
LDAU = True
LDAUL = -1 2 2 -1
LDAUU = 0.0 1.9 1.9 0.0
METAGGA = R2SCAN
ICORELEVEL = 2
CLNT = 2
CLN = 1
CLL = 0
CLZ = 1
NELECT = 219.0
NUPDOWN = 3

       N       E                     dE             d eps       ncg     rms          rms(c)
DAV:  32    -0.423679339152E+03   -0.53345E-04   -0.14608E-04  3765   0.571E-02    0.364E-02
DAV:  33    -0.423679371311E+03   -0.32158E-04   -0.33470E-05  2640   0.543E-02
   1 F= -.42367937E+03 E0= -.42367937E+03  d E =-.776019E-11  mag=     3.0000
the core state eigenenergies are
   7-  1s  -5407.1508  2s   -612.8655  2p   -514.0584

       N       E                     dE             d eps       ncg     rms          rms(c)
DAV:  84    -0.571003475468E+03   -0.55605E-03   -0.47450E-04  3060   0.112E-01    0.640E-01
DAV:  85    -0.571003458653E+03    0.16815E-04   -0.32910E-05  2775   0.378E-02
   1 F= -.57100346E+03 E0= -.57097830E+03  d E =-.503251E-01  mag=     3.0000
```

The transitions use 660 bands on a 3×3×3 mesh, and are amplified 1e+06 times. These are VASP's rows round the strongest, with the energy in eV on its own scale and ε₂ along xx, yy and zz, cut of the off-diagonal columns, which aren't used:

```
   5361.615161055444      0.002663198850      0.000096503512      0.003453131448
   5361.641410888138      0.020020908970      0.000112642218      0.026165461177
   5361.667660720831      0.089931304879      0.001250790916      0.115885279999
   5361.693910553524      0.245563996751      0.011766003587      0.305563797477
   5361.720160386218      0.438152113976      0.072413359327      0.503985600463
   5361.746410218911      0.567177383964      0.268909634883      0.570719923615
   5361.772660051603      0.558386155819      0.588331529436      0.486267550300
   5361.798909884297      0.389959768892      0.753091881883      0.307907893479
   5361.825159716990      0.175060952294      0.562702867306      0.131310488831
   5361.851409549683      0.047722982514      0.245209110091      0.034743652463
   5361.877659382377      0.007741731821      0.062300568436      0.005490954153
   5361.903909215070      0.000745918489      0.009228699319      0.000512547785
   5361.930159047763      0.000042952048      0.000797146267      0.000028288775
```

In the strongest row the mean of xx, yy and zz is 0.544, so before any further broadening σ = 5361.8 eV × (0.544/1e+06) × 973 Å³/(ħc = 1973.3 eV Å) = 0.144 Mb, as 1 Å² is 100 Mb. The table's scale differs from the bands' by a constant, and on theirs that row is at 2.45 eV.

With the PAW file's arbitrary constant, the hole changes the energy by (-570.978) − (-423.679) = -147.299 eV, and the lowest empty level is at -0.280 eV. So on the scale with that constant, which isn't the photon's energy, the transitions begin at -147.579 eV. This site stands for V1.

A hole in Br2's 1s shell, on a 3×3×2 mesh, with a net moment of 3 μB before it. The net moment is held, since making a hole flips no spin. The hole pulls an empty level down to the valence top or below it, and the gap, which is negative if an empty level of one spin lies under a filled one of the other, goes from 0.98 to 0.01 eV. Electrons flow into that level, and the charge may spread. The settings with the hole are below, and then the last cycles without it and with it.

```
ENCUT = 450
LREAL = Auto
NBANDS = 119
ISMEAR = 0
SIGMA = 0.03
ISPIN = 2
LDAU = True
LDAUL = -1 2 -1 -1
LDAUU = 0.0 1.9 0.0 0.0
METAGGA = R2SCAN
ICORELEVEL = 2
CLNT = 3
CLN = 1
CLL = 0
CLZ = 1
NELECT = 219.0
NUPDOWN = 3

       N       E                     dE             d eps       ncg     rms          rms(c)
DAV:  44    -0.423684265874E+03   -0.94474E-04   -0.16104E-04  4443   0.681E-02    0.100E-02
DAV:  45    -0.423684267636E+03   -0.17623E-05   -0.10847E-04  3345   0.702E-02
   1 F= -.42368427E+03 E0= -.42368427E+03  d E =-.122069E-11  mag=     3.0000
the core state eigenenergies are
  10-  1s -13387.1278  2s  -1752.6391  2p  -1549.6468  3s   -242.7810  3p   -177.4306
       3d    -68.8473

       N       E                     dE             d eps       ncg     rms          rms(c)
DAV:  72    -0.130270454664E+03   -0.37932E-03   -0.11355E-03  4425   0.172E-01    0.239E-01
DAV:  73    -0.130270424384E+03    0.30280E-04   -0.89963E-05  3543   0.758E-02
   1 F= -.13027042E+03 E0= -.13026543E+03  d E =-.998341E-02  mag=     3.0000
```

The transitions use 660 bands on a 3×3×3 mesh, and are amplified 7e+06 times. These are VASP's rows round the strongest, with the energy in eV on its own scale and ε₂ along xx, yy and zz, cut of the off-diagonal columns, which aren't used:

```
  13318.743041608845      0.018308237608      0.069646743749      0.119445031442
  13318.768428793377      0.016149642731      0.062912823906      0.145847433504
  13318.793815977910      0.016648549768      0.067101215013      0.223276859133
  13318.819203162442      0.045755746477      0.142987214365      0.565805124956
  13318.844590346975      0.174537299939      0.356272097399      1.293265198881
  13318.869977531507      0.481201919590      0.653043509137      1.912515243029
  13318.895364716040      0.852721921864      0.834697711226      1.743718021865
  13318.920751900572      0.943056780203      0.744448905880      0.994007025954
  13318.946139085107      0.654764153452      0.475465835070      0.368123380394
  13318.971526269639      0.339224592512      0.308697188746      0.095796459282
  13318.996913454172      0.258514463175      0.378298212726      0.025716604197
  13319.022300638704      0.305952710253      0.505379645492      0.019537995535
  13319.047687823237      0.293325071062      0.460585255163      0.025309986972
```

In the strongest row the mean of xx, yy and zz is 1.14, so before any further broadening σ = 13318.9 eV × (1.14/7e+06) × 973 Å³/(ħc = 1973.3 eV Å) = 0.107 Mb, as 1 Å² is 100 Mb. The table's scale differs from the bands' by a constant, and on theirs that row is at 2.54 eV.

With the PAW file's arbitrary constant, the hole changes the energy by (-130.265) − (-423.684) = 293.419 eV, and the lowest empty level is at -0.127 eV. So on the scale with that constant, which isn't the photon's energy, the transitions begin at 293.292 eV. This site stands for Br1, Br2.

A hole in Br4's 1s shell, on a 3×3×2 mesh, with a net moment of 3 μB before it. The net moment is held, since making a hole flips no spin. The settings with the hole are below, and then the last cycles without it and with it.

```
ENCUT = 450
LREAL = Auto
NBANDS = 119
ISMEAR = 0
SIGMA = 0.03
ISPIN = 2
LDAU = True
LDAUL = -1 2 -1 -1
LDAUU = 0.0 1.9 0.0 0.0
METAGGA = R2SCAN
ICORELEVEL = 2
CLNT = 3
CLN = 1
CLL = 0
CLZ = 1
NELECT = 219.0
NUPDOWN = 3

       N       E                     dE             d eps       ncg     rms          rms(c)
DAV:  42    -0.423686517546E+03   -0.12223E-03   -0.52615E-04  3624   0.809E-02    0.198E-01
DAV:  43    -0.423686513588E+03    0.39590E-05   -0.14745E-05  3084   0.443E-02
   1 F= -.42368651E+03 E0= -.42368651E+03  d E =-.394355E-13  mag=     3.0000
the core state eigenenergies are
  10-  1s -13387.0323  2s  -1752.5512  2p  -1549.5577  3s   -242.7081  3p   -177.3580
       3d    -68.7761

       N       E                     dE             d eps       ncg     rms          rms(c)
DAV:  15    -0.129691881512E+03   -0.15841E-03   -0.53647E-04  5307   0.115E-01    0.586E-02
DAV:  16    -0.129691913101E+03   -0.31589E-04   -0.24321E-04  4506   0.945E-02
   1 F= -.12969191E+03 E0= -.12969191E+03  d E =-.125681E-16  mag=     3.0000
```

The transitions use 660 bands on a 3×3×3 mesh, and are amplified 7e+06 times. These are VASP's rows round the strongest, with the energy in eV on its own scale and ε₂ along xx, yy and zz, cut of the off-diagonal columns, which aren't used:

```
  13321.033043291131      0.507646670207      0.021302772109      0.082942279148
  13321.058420449157      1.020161686140      0.114141386954      0.157800603200
  13321.083797607182      1.949526511721      0.423404009092      0.280184355942
  13321.109174765208      3.332585107172      1.120462616961      0.445138332773
  13321.134551923235      4.639750879389      2.291511883371      0.571138359422
  13321.159929081259      5.173361959307      4.006121043156      0.577351366465
  13321.185306239286      4.617655614676      6.103197268501      0.468650064272
  13321.210683397310      3.137945342032      7.476444275570      0.297875055357
  13321.236060555337      1.505130228336      6.727509426156      0.137945385802
  13321.261437713363      0.482128190540      4.156409318133      0.043684766793
  13321.286814871388      0.100927102469      1.675593030381      0.009214205920
  13321.312192029414      0.013905810922      0.425083092847      0.001304229430
  13321.337569187439      0.001292145716      0.066341087177      0.000126846198
```

In the strongest row the mean of xx, yy and zz is 3.73, so before any further broadening σ = 13321.2 eV × (3.73/7e+06) × 973 Å³/(ħc = 1973.3 eV Å) = 0.35 Mb, as 1 Å² is 100 Mb. The table's scale differs from the bands' by a constant, and on theirs that row is at 4.83 eV.

With the PAW file's arbitrary constant, the hole changes the energy by (-129.692) − (-423.687) = 293.995 eV, and the lowest empty level is at 1.074 eV. So on the scale with that constant, which isn't the photon's energy, the transitions begin at 295.068 eV. This site stands for Br3, Br4.

### BeBr2, a competing phase

Within 0.02 Å its space group is Ibam, and its cell of 6 atoms has these vectors in Å, which fix x, y and z: a₁ = (-5.5079, 0.0000, 0.0000); a₂ = (0.0000, 0.0000, -5.5289); a₃ = (2.7540, -5.1867, -2.7644). Each atom's number in VASP's tables for this cell (a supercell has its own), its site and its fractional coordinates are:

```
  1 Be1   0.50000 0.75000 0.00000
  2 Be1   0.50000 0.25000 0.00000
  3 Br1   0.83418 0.88392 0.23215
  4 Br1   0.16582 0.11608 0.76785
  5 Br1   0.60203 0.61608 0.76785
  6 Br1   0.39797 0.38392 0.23215
```

| Site | Atoms in the cell | Neighbours (within 1.2 times either atom's nearest, as they are or scaled by covalent radii, with no atom but hydrogen between; a cation among anions lists only those) |
| --- | --- | --- |
| Be1 | 2 | 4 Br at 2.19 Å |
| Br1 | 4 | 2 Be at 2.19 Å |

Its holes are made in a supercell of 30 atoms, in which a hole's images lie at least 10.1 Å away. The electron leaves the cell, whose charge a uniform background cancels.

With this electronic permittivity, from r²SCAN for independent particles, the images' energy is 0.682 eV.

(This output is printed above, under “Core-level photoemission of Be2VBr8, polymorph S69”.)

A hole in Be1's 1s shell, on a 2×2×2 mesh. The settings with the hole are below, and then the last cycles without it and with it.

(This output is printed above, under “Core-level photoemission of Be2VBr8, polymorph S69”.)

The transitions use 528 bands on a 3×3×3 mesh, and are amplified 400 times. These are VASP's rows round the strongest, with the energy in eV on its own scale and ε₂ along xx, yy and zz, cut of the off-diagonal columns, which aren't used:

```
    111.034564735209      1.160947163215      1.203479684727      0.011783193253
    111.052016012177      3.182706942929      2.835784575256      0.036719538481
    111.069467289146      7.063814990595      5.870814231891      0.092938116414
    111.086918566114     12.845729485293     10.649531125407      0.193796523778
    111.104369843082     19.448980525635     16.828975695070      0.338189435153
    111.121821120051     24.959884653747     23.077819730110      0.500259350043
    111.139272397019     27.550804226557     27.379258946900      0.630487583222
    111.156723673988     26.281581611507     27.921297288708      0.674834353535
    111.174174950956     21.505906736690     24.182865878099      0.612823609949
    111.191626227924     14.861941009874     17.511831144168      0.495565402533
    111.209077504893      8.531671586479     10.439220977149      0.454582056139
    111.226528781861      4.030768025412      5.058940661974      0.678374207364
    111.243980058830      1.598607786760      1.977217408563      1.378886568247
```

In the strongest row the mean of xx, yy and zz is 18.5, so before any further broadening σ = 111.1 eV × (18.5/400) × 790 Å³/(ħc = 1973.3 eV Å) = 206 Mb, as 1 Å² is 100 Mb. The table's scale differs from the bands' by a constant, and on theirs that row is at 4.06 eV.

With the PAW file's arbitrary constant, the hole changes the energy by (-344.403) − (-343.216) = -1.187 eV, and the lowest empty level is at 3.316 eV. So on the scale with that constant, which isn't the photon's energy, the transitions begin at 2.129 eV. This site stands for Be1.

A hole in Br1's 1s shell, on a 2×2×2 mesh. The settings with the hole are below, and then the last cycles without it and with it.

```
ENCUT = 450
LREAL = Auto
NBANDS = 88
ISMEAR = 0
SIGMA = 0.03
METAGGA = R2SCAN
ICORELEVEL = 2
CLNT = 2
CLN = 1
CLL = 0
CLZ = 1
NELECT = 160.0

       N       E                     dE             d eps       ncg     rms          rms(c)
DAV:   6    -0.343282690113E+03   -0.94391E-04   -0.45619E-04  1544   0.705E-02    0.241E-02
DAV:   7    -0.343282693876E+03   -0.37621E-05   -0.15412E-05   896   0.133E-02
   1 F= -.34328269E+03 E0= -.34328269E+03  d E =-.393982E-11
the core state eigenenergies are
  11-  1s -13386.9028  2s  -1752.4217  2p  -1549.4282  3s   -242.5789  3p   -177.2288
       3d    -68.6469

       N       E                     dE             d eps       ncg     rms          rms(c)
DAV:  13    -0.494533903697E+02   -0.33737E-04   -0.47216E-05  1000   0.235E-02    0.233E-02
DAV:  14    -0.494533962224E+02   -0.58526E-05   -0.24677E-05   896   0.180E-02
   1 F= -.49453396E+02 E0= -.49453396E+02  d E =-.506830E-23
```

The transitions use 528 bands on a 3×3×3 mesh, and are amplified 7e+06 times. These are VASP's rows round the strongest, with the energy in eV on its own scale and ε₂ along xx, yy and zz, cut of the off-diagonal columns, which aren't used:

```
  13321.216373817280      1.166489920667      0.945694108520      0.200572879919
  13321.240777084171      1.862465893878      1.574416516082      0.468272485360
  13321.265180351063      2.406269826904      2.178203446447      1.076435204783
  13321.289583617954      2.729294517730      2.699990836745      2.209151194705
  13321.313986884847      2.734737069834      2.912744496933      3.754051665076
  13321.338390151737      2.298112449355      2.544864364194      5.443230162070
  13321.362793418630      1.600948634909      1.782577675267      6.959186734999
  13321.387196685520      0.987259092960      1.073971260006      7.448302651707
  13321.411599952411      0.560311704354      0.596178379755      6.162446021375
  13321.436003219304      0.267109340438      0.301320742619      3.794047834521
  13321.460406486194      0.094534364173      0.136789248609      1.736564473535
  13321.484809753087      0.023455259452      0.056105295490      0.591206515048
  13321.509213019977      0.004265411272      0.019093063790      0.146398114582
```

In the strongest row the mean of xx, yy and zz is 3.45, so before any further broadening σ = 13321.4 eV × (3.45/7e+06) × 790 Å³/(ħc = 1973.3 eV Å) = 0.263 Mb, as 1 Å² is 100 Mb. The table's scale differs from the bands' by a constant, and on theirs that row is at 5.00 eV.

With the PAW file's arbitrary constant, the hole changes the energy by (-49.453) − (-343.283) = 293.829 eV, and the lowest empty level is at 4.682 eV. So on the scale with that constant, which isn't the photon's energy, the transitions begin at 298.511 eV. This site stands for Br1.

### VBr3, a competing phase

Within 0.02 Å its space group is R-3, and its cell of 8 atoms has these vectors in Å, which fix x, y and z: a₁ = (-6.3828, 0.0000, 0.0000); a₂ = (3.1914, -5.5277, 0.0000); a₃ = (3.1914, 1.8426, 6.0838). Each atom's number in VASP's tables for this cell (a supercell has its own), its site and its fractional coordinates are:

```
  1 V1    0.66673 0.83336 0.50009
  2 V1    0.33327 0.16664 0.49991
  3 Br1   0.15852 0.23378 0.73708
  4 Br1   0.81233 0.57856 0.73708
  5 Br1   0.50330 0.92475 0.73708
  6 Br1   0.18767 0.42144 0.26292
  7 Br1   0.49670 0.07525 0.26292
  8 Br1   0.84147 0.76622 0.26292
```

| Site | Atoms in the cell | Neighbours (within 1.2 times either atom's nearest, as they are or scaled by covalent radii, with no atom but hydrogen between; a cation among anions lists only those) |
| --- | --- | --- |
| V1 | 2 | 6 Br at 2.54 Å |
| Br1 | 6 | 2 V at 2.54 Å |

Its holes are made in a supercell of 32 atoms, in which a hole's images lie at least 9.6 Å away. The electron leaves the cell, whose charge a uniform background cancels.

With this electronic permittivity, from r²SCAN for independent particles, the images' energy is 0.418 eV.

(This output is printed above, under “Core-level photoemission of Be2VBr8, polymorph S69”.)

A hole in V1's 1s shell, on a 3×3×3 mesh, with a net moment of 16 μB before it. The atom's own moment goes from 1.85 to 2.97 μB. The net moment is held, since making a hole flips no spin. The hole pulls an empty level down to the valence top or below it, and the gap, which is negative if an empty level of one spin lies under a filled one of the other, goes from 1.31 to 0.00 eV. Electrons flow into that level, and the charge may spread. The settings with the hole are below, and then the last cycles without it and with it.

```
ENCUT = 450
LREAL = Auto
NBANDS = 152
ISMEAR = 0
SIGMA = 0.1
ISPIN = 2
LDAU = True
LDAUL = 2 2 -1
LDAUU = 1.9 1.9 0.0
METAGGA = R2SCAN
ICORELEVEL = 2
CLNT = 1
CLN = 1
CLL = 0
CLZ = 1
NELECT = 272.0
NUPDOWN = 16

       N       E                     dE             d eps       ncg     rms          rms(c)
DAV:  56    -0.476695925163E+03   -0.42879E-03   -0.99633E-04 12735   0.215E-01    0.690E-02
DAV:  57    -0.476695928636E+03   -0.34720E-05   -0.12067E-04  8118   0.126E-01
   1 F= -.47669593E+03 E0= -.47669593E+03  d E =-.486614E-18  mag=    16.0000
the core state eigenenergies are
   1-  1s  -5404.9730  2s   -610.4750  2p   -511.6818

       N       E                     dE             d eps       ncg     rms          rms(c)
DAV:  40    -0.626286419837E+03   -0.16342E-03   -0.19822E-04  9072   0.178E-01    0.611E-02
DAV:  41    -0.626286390884E+03    0.28953E-04   -0.44935E-05  6201   0.945E-02
   1 F= -.62628639E+03 E0= -.62625116E+03  d E =-.704524E-01  mag=    16.0000
```

The transitions use 660 bands on a 3×3×3 mesh, and are amplified 1e+06 times. These are VASP's rows round the strongest, with the energy in eV on its own scale and ε₂ along xx, yy and zz, cut of the off-diagonal columns, which aren't used:

```
   5371.294268402469      0.301489350186      0.296430758626      0.251624881745
   5371.320574609349      0.360302947798      0.363909122449      0.296550940296
   5371.346880816228      0.426008273215      0.416004829975      0.323745237571
   5371.373187023108      0.484477519270      0.474547505600      0.338390264371
   5371.399493229987      0.543171266345      0.560860977656      0.367481492709
   5371.425799436867      0.581190948714      0.657289314017      0.406226612589
   5371.452105643746      0.560628348719      0.697585291554      0.418766142003
   5371.478411850626      0.480217310325      0.628279918259      0.397363746990
   5371.504718057506      0.386712990015      0.495508710366      0.367958212189
   5371.531024264385      0.330980063452      0.393980492640      0.339155784928
   5371.557330471265      0.322178906205      0.353781547030      0.309301774470
   5371.583636678144      0.341600859189      0.340023725551      0.280282877033
   5371.609942885024      0.371205321653      0.312261615305      0.253923710888
```

In the strongest row the mean of xx, yy and zz is 0.559, so before any further broadening σ = 5371.5 eV × (0.559/1e+06) × 859 Å³/(ħc = 1973.3 eV Å) = 0.131 Mb, as 1 Å² is 100 Mb. The table's scale differs from the bands' by a constant, and on theirs that row is at 12.13 eV.

With the PAW file's arbitrary constant, the hole changes the energy by (-626.251) − (-476.696) = -149.555 eV, and the lowest empty level is at 1.120 eV. So on the scale with that constant, which isn't the photon's energy, the transitions begin at -148.435 eV. This site stands for V1.

A hole in Br1's 1s shell, on a 3×3×3 mesh, with a net moment of 16 μB before it. The net moment is held, since making a hole flips no spin. The settings with the hole are below, and then the last cycles without it and with it.

```
ENCUT = 450
LREAL = Auto
NBANDS = 152
ISMEAR = 0
SIGMA = 0.03
ISPIN = 2
LDAU = True
LDAUL = 2 -1 -1
LDAUU = 1.9 0.0 0.0
METAGGA = R2SCAN
ICORELEVEL = 2
CLNT = 2
CLN = 1
CLL = 0
CLZ = 1
NELECT = 272.0
NUPDOWN = 16

       N       E                     dE             d eps       ncg     rms          rms(c)
DAV:  62    -0.476705539079E+03   -0.12106E-03   -0.72960E-04 12573   0.182E-01    0.615E-02
DAV:  63    -0.476705526780E+03    0.12299E-04   -0.18085E-04  8397   0.193E-01
   1 F= -.47670553E+03 E0= -.47670553E+03  d E =-.589808E-56  mag=    16.0000
the core state eigenenergies are
   9-  1s -13385.5432  2s  -1751.0598  2p  -1548.0666  3s   -241.2120  3p   -175.8618
       3d    -67.2793

       N       E                     dE             d eps       ncg     rms          rms(c)
DAV:  46    -0.184921369310E+03   -0.73123E-04   -0.88358E-05  7137   0.126E-01    0.618E-02
DAV:  47    -0.184921372694E+03   -0.33838E-05   -0.25158E-05  5796   0.704E-02
   1 F= -.18492137E+03 E0= -.18492137E+03  d E =-.389331E-23  mag=    16.0000
```

The transitions use 660 bands on a 3×3×3 mesh, and are amplified 7e+06 times. These are VASP's rows round the strongest, with the energy in eV on its own scale and ε₂ along xx, yy and zz, cut of the off-diagonal columns, which aren't used:

```
  13320.329090849396      0.041433752794      0.062087832068      0.041195995486
  13320.354498546903      0.065420504220      0.076436664930      0.038472123791
  13320.379906244412      0.156126152504      0.098603284914      0.058893618408
  13320.405313941919      0.418067620085      0.177557214930      0.149116419886
  13320.430721639426      0.906952122208      0.381508126430      0.361136267645
  13320.456129336933      1.420932157265      0.683764489148      0.670875288928
  13320.481537034442      1.580124141777      0.890312625838      0.927682383772
  13320.506944731949      1.292061359688      0.833782999387      0.957713038923
  13320.532352429456      0.856984368747      0.595770031854      0.753026382325
  13320.557760126963      0.543618595377      0.375783735016      0.486875163517
  13320.583167824472      0.388174762806      0.252973394823      0.314481230899
  13320.608575521979      0.331048428126      0.193955903475      0.261661670485
  13320.633983219486      0.322215846557      0.165548300555      0.281980884288
```

In the strongest row the mean of xx, yy and zz is 1.13, so before any further broadening σ = 13320.5 eV × (1.13/7e+06) × 859 Å³/(ħc = 1973.3 eV Å) = 0.0938 Mb, as 1 Å² is 100 Mb. The table's scale differs from the bands' by a constant, and on theirs that row is at 4.12 eV.

With the PAW file's arbitrary constant, the hole changes the energy by (-184.921) − (-476.706) = 291.784 eV, and the lowest empty level is at 2.256 eV. So on the scale with that constant, which isn't the photon's energy, the transitions begin at 294.040 eV. This site stands for Br1.

### Br2, a competing phase

Within 0.02 Å its space group is Cmce, and its cell of 4 atoms has these vectors in Å, which fix x, y and z: a₁ = (3.3875, -2.0858, 0.0000); a₂ = (3.3875, 2.0858, 0.0000); a₃ = (0.0000, 0.0000, 8.6722). Each atom's number in VASP's tables for this cell (a supercell has its own), its site and its fractional coordinates are:

```
  1 Br1   0.85500 0.14500 0.11668
  2 Br1   0.64500 0.35500 0.61668
  3 Br1   0.14500 0.85500 0.88332
  4 Br1   0.35500 0.64500 0.38332
```

| Site | Atoms in the cell | Neighbours (within 1.2 times either atom's nearest, as they are or scaled by covalent radii, with no atom but hydrogen between; a cation among anions lists only those) |
| --- | --- | --- |
| Br1 | 4 | 1 Br at 2.36 Å |

Its holes are made in a supercell of 32 atoms, in which a hole's images lie at least 10.7 Å away. The electron leaves the cell, whose charge a uniform background cancels.

With this electronic permittivity, from r²SCAN for independent particles, the images' energy is 0.326 eV.

(This output is printed above, under “Core-level photoemission of Be2VBr8, polymorph S69”.)

A hole in Br1's 1s shell, on a 3×3×3 mesh. The settings with the hole are below, and then the last cycles without it and with it.

```
ENCUT = 450
LREAL = Auto
NBANDS = 120
ISMEAR = 0
SIGMA = 0.03
METAGGA = R2SCAN
ICORELEVEL = 2
CLNT = 1
CLN = 1
CLL = 0
CLZ = 1
NELECT = 224.0

       N       E                     dE             d eps       ncg     rms          rms(c)
DAV:   5    -0.424051176597E+03   -0.36316E-04   -0.37924E-04  3240   0.380E-02    0.739E-02
DAV:   6    -0.424051188596E+03   -0.11999E-04   -0.51749E-05  1440   0.242E-02
   1 F= -.42405119E+03 E0= -.42405119E+03  d E =-.352581E-15
the core state eigenenergies are
   1-  1s -13387.6207  2s  -1753.0834  2p  -1550.0975  3s   -243.1575  3p   -177.8049
       3d    -69.2127

       N       E                     dE             d eps       ncg     rms          rms(c)
DAV:  13    -0.130478460660E+03   -0.91675E-04   -0.54782E-04  3208   0.673E-02    0.491E-02
DAV:  14    -0.130478460638E+03    0.21628E-07   -0.62263E-05  1528   0.294E-02
   1 F= -.13047846E+03 E0= -.13047846E+03  d E =-.103904E-05
```

The transitions use 672 bands on a 3×3×3 mesh, and are amplified 7e+06 times. These are VASP's rows round the strongest, with the energy in eV on its own scale and ε₂ along xx, yy and zz, cut of the off-diagonal columns, which aren't used:

```
  13316.569876993777      0.001376338340      0.003285559620      0.008971631855
  13316.594257743609      0.000456872613      0.032708093098      0.089460943403
  13316.618638493441      0.000099898552      0.207525632554      0.569564868833
  13316.643019243271      0.000028289150      0.842379519071      2.321243030254
  13316.667399993103      0.000041169642      2.206216005985      6.107185176899
  13316.691780742933      0.000068537092      3.768746061878     10.484477564423
  13316.716161492765      0.000079483630      4.265399874114     11.923297782785
  13316.740542242595      0.000063889658      3.346911094150      9.374325574820
  13316.764922992426      0.000037837904      2.256850420865      6.248401396887
  13316.789303742258      0.000022217556      2.125740336293      5.734082616312
  13316.813684492088      0.000018944983      2.507114091205      6.697681861300
  13316.838065241920      0.000016549178      2.274131491876      6.080667934227
  13316.862445991750      0.000010104354      1.345968540025      3.608443778521
```

In the strongest row the mean of xx, yy and zz is 5.4, so before any further broadening σ = 13316.7 eV × (5.4/7e+06) × 980 Å³/(ħc = 1973.3 eV Å) = 0.51 Mb, as 1 Å² is 100 Mb. The table's scale differs from the bands' by a constant, and on theirs that row is at 0.36 eV.

With the PAW file's arbitrary constant, the hole changes the energy by (-130.478) − (-424.051) = 293.573 eV, and the lowest empty level is at 0.337 eV. So on the scale with that constant, which isn't the photon's energy, the transitions begin at 293.909 eV. This site stands for Br1.

### The spectra

Each is the mean over directions and sites, broadened by a Gaussian of 0.7 eV and a Lorentzian of 0.4 eV. Energies are counted from where the reference's curve first reaches half its greatest height. Two crystals' maxima need not be the same features. So the reference's whole curve is moved, in steps of 0.01 eV up to 4 either way, and scaled, until it fits the other best by least squares, leaving out the last 4 eV. The misfit is the root mean square of what is left, as a share of the curve's own, and the shift is given only where that is under 15%. Transitions are kept up to 20 eV above the lowest empty level, or until bands run out, so an edge with weak low states ends soon after its main peak. A charged cell's images would raise a tightly bound final state by their energy and lower a free one by as much, so they aren't corrected for. The error bar is the largest of the difference between two crystals' image energies, the fit's own uncertainty, taken as half the range of shifts whose misfit is within a tenth of the best, and the spectra's step of 0.05 eV. In S69 these sites' edges stand in for their element's other sites: Be2 (of 2 sites); Br2 and Br4 (of 4 sites). A hole on V closes or all but closes the gap in Be2VBr8, VBr3, so its charge may spread there. A hole on Br closes or all but closes the gap in Be2VBr8, so its charge may spread there.

#### Be

The curves' zero, the half height of BeBr2's, lies at 2.49 eV on the scale with the file's constant. The cross-sections are in Mb per atom.

| Energy (eV) | Be2VBr8 (S69) | BeBr2 |
| --- | --- | --- |
| -5.45 | 0.0389 | 0.0345 |
| -5.20 | 0.0657 | 0.0633 |
| -4.95 | 0.0783 | 0.0758 |
| -4.70 | 0.0877 | 0.085 |
| -4.45 | 0.0972 | 0.0942 |
| -4.20 | 0.108 | 0.105 |
| -3.95 | 0.121 | 0.117 |
| -3.70 | 0.137 | 0.133 |
| -3.45 | 0.157 | 0.151 |
| -3.20 | 0.182 | 0.174 |
| -2.95 | 0.214 | 0.203 |
| -2.70 | 0.256 | 0.238 |
| -2.45 | 0.31 | 0.282 |
| -2.20 | 0.376 | 0.34 |
| -1.95 | 0.466 | 0.418 |
| -1.70 | 0.595 | 0.526 |
| -1.45 | 0.781 | 0.683 |
| -1.20 | 1.06 | 0.928 |
| -0.95 | 1.53 | 1.35 |
| -0.70 | 2.42 | 2.18 |
| -0.45 | 4.5 | 4.15 |
| -0.20 | 9.44 | 8.88 |
| +0.05 | 18.3 | 17.6 |
| +0.30 | 27.1 | 26.6 |
| +0.55 | 27.9 | 27.9 |
| +0.80 | 20 | 20.3 |
| +1.05 | 10.8 | 11 |
| +1.30 | 5.14 | 5.33 |
| +1.55 | 2.73 | 2.96 |
| +1.80 | 1.86 | 2.24 |
| +2.05 | 1.7 | 2.21 |
| +2.30 | 1.96 | 2.39 |
| +2.55 | 2.35 | 2.53 |
| +2.80 | 2.6 | 2.58 |
| +3.05 | 2.59 | 2.54 |
| +3.30 | 2.38 | 2.43 |
| +3.55 | 2.09 | 2.28 |
| +3.80 | 1.84 | 2.08 |
| +4.05 | 1.66 | 1.81 |
| +4.30 | 1.5 | 1.52 |
| +4.55 | 1.35 | 1.3 |
| +4.80 | 1.25 | 1.21 |
| +5.05 | 1.24 | 1.23 |
| +5.30 | 1.28 | 1.33 |
| +5.55 | 1.36 | 1.41 |
| +5.80 | 1.44 | 1.45 |
| +6.05 | 1.53 | 1.46 |
| +6.30 | 1.63 | 1.48 |
| +6.55 | 1.71 | 1.5 |
| +6.80 | 1.78 | 1.57 |
| +7.05 | 1.82 | 1.67 |
| +7.30 | 1.83 | 1.74 |
| +7.55 | 1.84 | 1.78 |
| +7.80 | 1.87 | 1.84 |
| +8.05 | 1.95 | 1.99 |
| +8.30 | 2.1 | 2.22 |
| +8.55 | 2.3 | 2.48 |
| +8.80 | 2.49 | 2.64 |
| +9.05 | 2.59 | 2.62 |
| +9.30 | 2.6 | 2.53 |
| +9.55 | 2.59 | 2.55 |
| +9.80 | 2.64 | 2.64 |
| +10.05 | 2.71 | 2.66 |
| +10.30 | 2.71 | 2.61 |
| +10.55 | 2.54 | 2.52 |
| +10.80 | 2.27 | 2.38 |
| +11.05 | 2 | 2.17 |
| +11.30 | 1.8 | 1.96 |
| +11.55 | 1.7 | 1.79 |
| +11.80 | 1.65 | 1.67 |
| +12.05 | 1.63 | 1.61 |
| +12.30 | 1.62 | 1.59 |
| +12.55 | 1.64 | 1.62 |
| +12.80 | 1.7 | 1.68 |
| +13.05 | 1.78 | 1.71 |
| +13.30 | 1.86 | 1.69 |
| +13.55 | 1.91 | 1.66 |
| +13.80 | 1.92 | 1.67 |
| +14.05 | 1.9 | 1.76 |
| +14.30 | 1.89 | 1.9 |
| +14.55 | 1.91 | 2.04 |
| +14.80 | 1.94 | 2.14 |
| +15.05 | 1.98 | 2.16 |
| +15.30 | 2.01 | 2.1 |
| +15.55 | 2.01 | 2.01 |
| +15.80 | 1.98 | 1.96 |
| +16.05 | 1.93 | 1.95 |
| +16.30 | 1.89 | 1.99 |
| +16.55 |  | 2.05 |
| +16.80 |  | 2.07 |
| +17.05 |  | 2.01 |
| +17.30 |  | 1.88 |
| +17.55 |  | 1.76 |
| +17.80 |  | 1.67 |
| +18.05 |  | 1.6 |
| +18.30 |  | 1.58 |
| +18.55 |  | 1.56 |

#### V

The curves' zero, the half height of VBr3's, lies at -140.58 eV on the scale with the file's constant. The cross-sections are in Mb per atom.

| Energy (eV) | Be2VBr8 (S69) | VBr3 |
| --- | --- | --- |
| -10.85 | 0 | 0 |
| -10.60 | 0 | 0 |
| -10.35 | 0.0000759 | 0 |
| -10.10 | 0.00011 | 0 |
| -9.85 | 0.00013 | 0 |
| -9.60 | 0.000148 | 0 |
| -9.35 | 0.000169 | 0 |
| -9.10 | 0.000193 | 0 |
| -8.85 | 0.000224 | 0.000124 |
| -8.60 | 0.000264 | 0.000217 |
| -8.35 | 0.000317 | 0.000308 |
| -8.10 | 0.000391 | 0.000349 |
| -7.85 | 0.000496 | 0.000321 |
| -7.60 | 0.000649 | 0.000239 |
| -7.35 | 0.000878 | 0.000166 |
| -7.10 | 0.00124 | 0.000155 |
| -6.85 | 0.00191 | 0.000226 |
| -6.60 | 0.00346 | 0.00035 |
| -6.35 | 0.00712 | 0.000438 |
| -6.10 | 0.0136 | 0.000436 |
| -5.85 | 0.0198 | 0.000427 |
| -5.60 | 0.0199 | 0.000522 |
| -5.35 | 0.0143 | 0.000719 |
| -5.10 | 0.00927 | 0.000925 |
| -4.85 | 0.00884 | 0.00103 |
| -4.60 | 0.0124 | 0.00105 |
| -4.35 | 0.0159 | 0.00112 |
| -4.10 | 0.0145 | 0.00126 |
| -3.85 | 0.00938 | 0.00133 |
| -3.60 | 0.00486 | 0.00124 |
| -3.35 | 0.00256 | 0.00109 |
| -3.10 | 0.00165 | 0.00103 |
| -2.85 | 0.00128 | 0.00109 |
| -2.60 | 0.00114 | 0.00125 |
| -2.35 | 0.00111 | 0.00149 |
| -2.10 | 0.00117 | 0.00181 |
| -1.85 | 0.00133 | 0.00228 |
| -1.60 | 0.00163 | 0.00303 |
| -1.35 | 0.00221 | 0.00436 |
| -1.10 | 0.00326 | 0.00686 |
| -0.85 | 0.00482 | 0.0112 |
| -0.60 | 0.00664 | 0.018 |
| -0.35 | 0.00847 | 0.027 |
| -0.10 | 0.0105 | 0.0372 |
| +0.15 | 0.0134 | 0.0469 |
| +0.40 | 0.0178 | 0.0541 |
| +0.65 | 0.0238 | 0.0579 |
| +0.90 | 0.0306 | 0.0586 |
| +1.15 | 0.0374 | 0.0591 |
| +1.40 | 0.043 | 0.0624 |
| +1.65 | 0.0466 | 0.0685 |
| +1.90 | 0.0468 | 0.0739 |
| +2.15 | 0.0446 | 0.0768 |
| +2.40 | 0.0423 | 0.0783 |
| +2.65 | 0.042 | 0.08 |
| +2.90 | 0.044 | 0.0816 |
| +3.15 | 0.0485 | 0.0817 |
| +3.40 | 0.0556 | 0.0792 |
| +3.65 | 0.0634 | 0.0748 |
| +3.90 | 0.0697 | 0.07 |
| +4.15 | 0.0727 | 0.0653 |
| +4.40 | 0.0723 | 0.0598 |
| +4.65 | 0.0693 | 0.0527 |
| +4.90 | 0.0645 | 0.0444 |
| +5.15 | 0.0581 | 0.0366 |
| +5.40 | 0.0514 | 0.0308 |
| +5.65 | 0.0455 | 0.0277 |
| +5.90 | 0.0407 | 0.0271 |
| +6.15 | 0.0367 | 0.0279 |
| +6.40 | 0.0338 | 0.0294 |
| +6.65 | 0.0326 | 0.0313 |
| +6.90 | 0.0331 | 0.0343 |
| +7.15 | 0.0348 | 0.0386 |
| +7.40 | 0.0365 | 0.0435 |
| +7.65 | 0.0376 | 0.0476 |
| +7.90 | 0.039 | 0.0497 |
| +8.15 | 0.0409 | 0.0499 |
| +8.40 | 0.0426 | 0.0493 |
| +8.65 | 0.0434 | 0.0484 |
| +8.90 | 0.0434 | 0.0469 |
| +9.15 | 0.0431 | 0.0442 |
| +9.40 | 0.0433 | 0.0409 |
| +9.65 | 0.0447 | 0.038 |
| +9.90 | 0.0462 | 0.036 |
| +10.15 | 0.0461 | 0.0348 |
| +10.40 | 0.0445 | 0.0345 |
| +10.65 | 0.043 | 0.0343 |
| +10.90 | 0.0425 | 0.0334 |
| +11.15 | 0.0426 |  |
| +11.40 | 0.043 |  |
| +11.65 | 0.0431 |  |
| +11.90 | 0.0425 |  |

#### Br

The curves' zero, the half height of BeBr2's, lies at 298.39 eV on the scale with the file's constant. The cross-sections are in Mb per atom.

| Energy (eV) | Be2VBr8 (S69) | BeBr2 | VBr3 | Br2 |
| --- | --- | --- | --- | --- |
| -8.10 | 0.0000384 | 0 | 0.0000323 | 0.000389 |
| -7.85 | 0.0000458 | 0 | 0.0000545 | 0.000449 |
| -7.60 | 0.000053 | 0 | 0.0000696 | 0.000523 |
| -7.35 | 0.000061 | 0 | 0.0000833 | 0.000617 |
| -7.10 | 0.0000709 | 0 | 0.0000961 | 0.000739 |
| -6.85 | 0.0000842 | 0 | 0.000109 | 0.000903 |
| -6.60 | 0.000103 | 0 | 0.000122 | 0.00113 |
| -6.35 | 0.000134 | 0 | 0.000139 | 0.00146 |
| -6.10 | 0.000189 | 0 | 0.00016 | 0.00196 |
| -5.85 | 0.000306 | 0 | 0.000189 | 0.00282 |
| -5.60 | 0.000552 | 0 | 0.000227 | 0.00448 |
| -5.35 | 0.000919 | 0.0000763 | 0.000269 | 0.00832 |
| -5.10 | 0.00114 | 0.000107 | 0.000314 | 0.0178 |
| -4.85 | 0.00105 | 0.000131 | 0.000373 | 0.0363 |
| -4.60 | 0.000859 | 0.000151 | 0.000468 | 0.0574 |
| -4.35 | 0.00084 | 0.000177 | 0.000625 | 0.0624 |
| -4.10 | 0.00114 | 0.000216 | 0.000863 | 0.0459 |
| -3.85 | 0.00196 | 0.000257 | 0.00121 | 0.0251 |
| -3.60 | 0.00355 | 0.000304 | 0.00175 | 0.0133 |
| -3.35 | 0.0056 | 0.000354 | 0.00286 | 0.00982 |
| -3.10 | 0.00717 | 0.000413 | 0.00543 | 0.0098 |
| -2.85 | 0.00807 | 0.000483 | 0.0103 | 0.00972 |
| -2.60 | 0.00866 | 0.000568 | 0.0166 | 0.00837 |
| -2.35 | 0.00831 | 0.000672 | 0.0212 | 0.00627 |
| -2.10 | 0.00656 | 0.000807 | 0.0223 | 0.00417 |
| -1.85 | 0.00448 | 0.000984 | 0.0197 | 0.00256 |
| -1.60 | 0.003 | 0.00123 | 0.0148 | 0.0016 |
| -1.35 | 0.00221 | 0.00159 | 0.00981 | 0.00111 |
| -1.10 | 0.00201 | 0.00214 | 0.00616 | 0.000867 |
| -0.85 | 0.00228 | 0.0031 | 0.00378 | 0.00073 |
| -0.60 | 0.00321 | 0.00508 | 0.00241 | 0.000651 |
| -0.35 | 0.00564 | 0.00976 | 0.00177 | 0.000602 |
| -0.10 | 0.0111 | 0.02 | 0.00155 | 0.000577 |
| +0.15 | 0.0196 | 0.0354 | 0.00159 | 0.000571 |
| +0.40 | 0.0262 | 0.0469 | 0.00189 | 0.000581 |
| +0.65 | 0.026 | 0.0455 | 0.00262 | 0.000608 |
| +0.90 | 0.0214 | 0.0357 | 0.0041 | 0.000655 |
| +1.15 | 0.0175 | 0.0282 | 0.00646 | 0.000725 |
| +1.40 | 0.0165 | 0.0266 | 0.00934 | 0.000825 |
| +1.65 | 0.0176 | 0.0283 | 0.0121 | 0.000962 |
| +1.90 | 0.0191 | 0.0293 | 0.0149 | 0.00135 |
| +2.15 | 0.0194 | 0.0281 | 0.0179 | 0.0021 |
| +2.40 | 0.019 | 0.0255 | 0.0207 | 0.00336 |
| +2.65 | 0.0189 | 0.023 | 0.0231 | 0.00529 |
| +2.90 | 0.0198 | 0.0209 | 0.0248 | 0.00781 |
| +3.15 | 0.021 | 0.0195 | 0.0258 | 0.0105 |
| +3.40 | 0.0221 | 0.0187 | 0.0266 | 0.013 |
| +3.65 | 0.0236 | 0.0186 | 0.0279 | 0.0152 |
| +3.90 | 0.0255 | 0.0198 | 0.0298 | 0.0176 |
| +4.15 | 0.0272 | 0.0226 | 0.0313 | 0.0201 |
| +4.40 | 0.0283 | 0.0257 | 0.0314 | 0.0221 |
| +4.65 | 0.0285 | 0.0271 | 0.0304 | 0.0228 |
| +4.90 | 0.0282 | 0.0261 | 0.0294 | 0.0223 |
| +5.15 | 0.0274 | 0.0246 | 0.029 | 0.0218 |
| +5.40 | 0.0268 | 0.0242 | 0.0289 | 0.0214 |
| +5.65 | 0.0264 | 0.0249 | 0.0289 | 0.0212 |
| +5.90 | 0.0259 | 0.0256 | 0.0288 | 0.021 |
| +6.15 | 0.0246 | 0.0252 | 0.0284 | 0.0206 |
| +6.40 | 0.0226 | 0.0235 | 0.0278 | 0.0199 |
| +6.65 | 0.0203 | 0.0208 | 0.0264 | 0.019 |
| +6.90 | 0.0181 | 0.0179 | 0.0239 | 0.0181 |
| +7.15 | 0.0163 | 0.0155 | 0.0208 | 0.0171 |
| +7.40 | 0.015 | 0.0143 | 0.0178 | 0.0164 |
| +7.65 | 0.014 | 0.0139 | 0.0151 | 0.0161 |
| +7.90 | 0.0133 | 0.0138 | 0.0133 | 0.0161 |
| +8.15 | 0.0127 | 0.0134 | 0.0124 | 0.016 |
| +8.40 | 0.0123 | 0.0127 | 0.0118 | 0.0153 |
| +8.65 | 0.0119 | 0.0122 | 0.0114 | 0.0143 |
| +8.90 | 0.0118 | 0.0122 | 0.0108 | 0.0139 |
| +9.15 | 0.012 | 0.0129 | 0.0105 | 0.0143 |
| +9.40 | 0.0125 | 0.0139 | 0.0106 | 0.0149 |
| +9.65 | 0.0131 | 0.015 | 0.0113 | 0.015 |
| +9.90 | 0.0136 | 0.0159 | 0.0123 | 0.0151 |
| +10.15 | 0.0139 | 0.0162 | 0.0133 | 0.0157 |
| +10.40 | 0.014 | 0.0161 | 0.0141 | 0.0164 |
| +10.65 | 0.0139 | 0.0158 | 0.0144 | 0.0168 |
| +10.90 | 0.0137 | 0.0154 | 0.0145 | 0.0166 |
| +11.15 | 0.0136 | 0.0148 | 0.0143 | 0.0161 |
| +11.40 | 0.0136 | 0.0142 | 0.0138 | 0.016 |
| +11.65 | 0.0138 | 0.0141 | 0.0132 | 0.0165 |
| +11.90 | 0.0141 | 0.0143 | 0.0128 | 0.0175 |
| +12.15 | 0.0145 | 0.0147 | 0.0126 | 0.0188 |
| +12.40 | 0.015 | 0.015 | 0.0126 | 0.02 |
| +12.65 | 0.0155 | 0.0154 | 0.0129 | 0.0204 |
| +12.90 | 0.0161 | 0.0159 | 0.0136 | 0.0197 |
| +13.15 | 0.0168 | 0.0166 | 0.0148 | 0.0187 |
| +13.40 | 0.0179 | 0.0176 | 0.0158 | 0.0181 |
| +13.65 | 0.0191 | 0.0191 | 0.0166 | 0.0185 |
| +13.90 |  | 0.0206 | 0.0172 | 0.0195 |
| +14.15 |  | 0.0215 | 0.0179 | 0.0204 |
| +14.40 |  | 0.0215 | 0.0186 | 0.0206 |
| +14.65 |  | 0.021 |  |  |
| +14.90 |  | 0.0208 |  |  |
| +15.15 |  | 0.0209 |  |  |
| +15.40 |  | 0.0213 |  |  |
| +15.65 |  | 0.022 |  |  |
| +15.90 |  | 0.023 |  |  |
| +16.15 |  | 0.0238 |  |  |
| +16.40 |  | 0.0239 |  |  |
| +16.65 |  | 0.0234 |  |  |
| +16.90 |  | 0.0229 |  |  |
| +17.15 |  | 0.0221 |  |  |
| +17.40 |  | 0.0212 |  |  |
| +17.65 |  | 0.0205 |  |  |
| +17.90 |  | 0.0199 |  |  |
| +18.15 |  | 0.0189 |  |  |
| +18.40 |  | 0.0176 |  |  |
| +18.65 |  | 0.0166 |  |  |
| +18.90 |  | 0.0163 |  |  |

| Element | Phase | Fitted shift (eV) | The fit's uncertainty (eV) | Difference of image energies (eV) |
| --- | --- | --- | --- | --- |
| Be | Be2VBr8 (S69) | -0.01 | 0.01 | 0.17 |

| Element | Phase | Reference | Up to five most prominent maxima, in eV (height in Mb) | Misfit to the reference (%) | Shift that aligns them (eV) |
| --- | --- | --- | --- | --- | --- |
| Be | Be2VBr8 (S69) | BeBr2 | +0.4 (28.9), +2.9 (2.63), +10.1 (2.73) | 2.4 | -0.01 ± 0.17 |
| Be | BeBr2 | BeBr2 | +0.4 (28.7), +10.0 (2.67) | the reference |  |
| V | Be2VBr8 (S69) | VBr3 | -5.7 (0.0208), -4.3 (0.0161), +1.8 (0.0471), +4.2 (0.073), +10.0 (0.0464) | 22.1 | shapes differ |
| V | VBr3 | VBr3 | +3.0 (0.082), +8.0 (0.05) | the reference |  |
| Br | Be2VBr8 (S69) | BeBr2 | -2.6 (0.0087), +0.5 (0.027), +4.6 (0.0285) | 28.3 | shapes differ |
| Br | BeBr2 | BeBr2 | +0.5 (0.048), +1.9 (0.0293), +4.6 (0.0271), +10.2 (0.0162), +16.3 (0.0239) | the reference |  |
| Br | VBr3 | BeBr2 | -2.1 (0.0224), +4.3 (0.0315), +10.8 (0.0145) | 44.3 | shapes differ |
| Br | Br2 | BeBr2 | -4.4 (0.0633), +4.6 (0.0228), +12.6 (0.0204) | 71.9 | shapes differ |

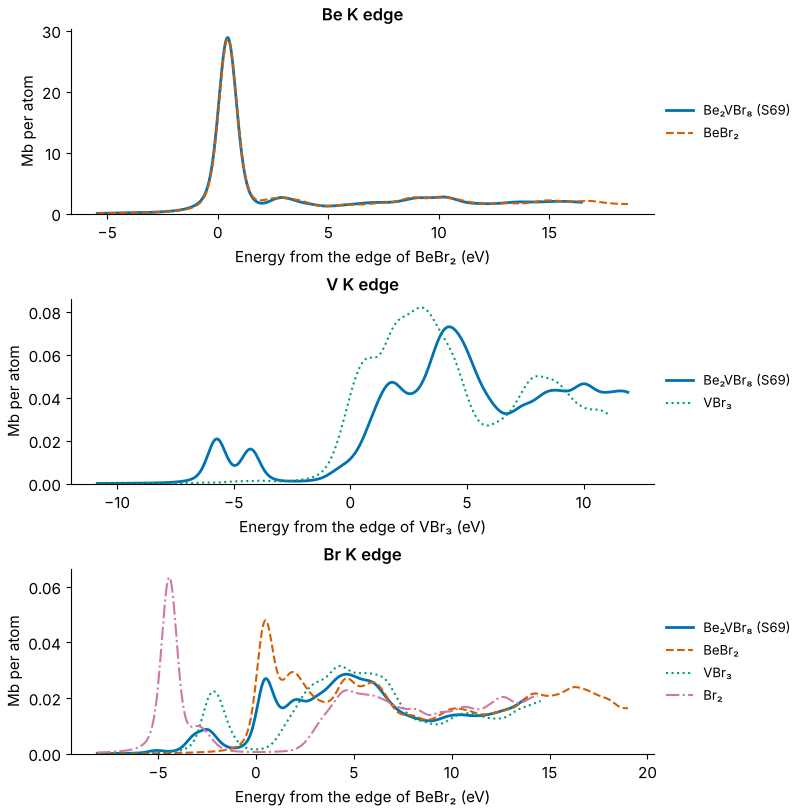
The K edges of a powder of Be2VBr8 (S69) and of its competing phases, with a whole core hole, in r²SCAN+U. Lines are broadened by a Gaussian of 0.7 eV and a Lorentzian of 0.4 eV. The hole's lifetime isn't included, and would blur a heavy element's edge much more.

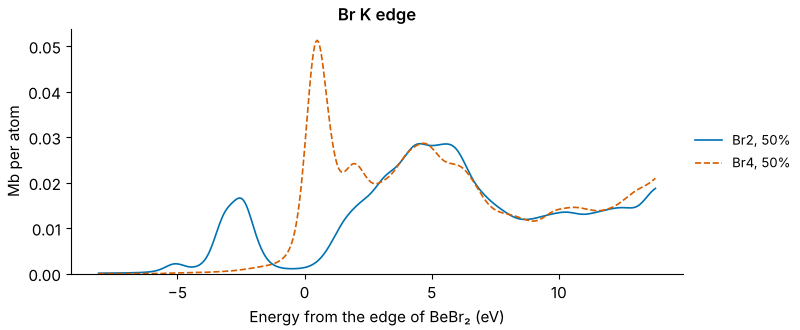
The K edges of single sites of Be2VBr8 (S69), each with the share of the element's atoms that it stands for.

Each is the whole time from the start to the converged result. Like runs can differ several times over from one machine to another.

```
```

## Band edges against the vacuum of Be₂VBr₈, polymorph S69

### Set-up

The slabs are cut from polymorph S69, as DFT relaxed it. All the spins start parallel. No other order or filling of the orbitals was tried in the slabs. U is 1.9 eV on V, as calculated for this crystal. The crystal's cell and atoms were relaxed without U, and are kept. The slabs are those of the surface energies, with the same indices.

A crystal's levels have no zero of their own, so a slab ties them to the vacuum. A thin slab's own levels are moved by its faces and by confinement, so the crystal's edges are carried into it instead, by the potential at the cores of the atoms in its middle. The ionisation energy runs from the valence top to the vacuum, and the electron affinity from the conduction bottom. Both depend on the face, through its dipole.

### The crystal

In r²SCAN+rVV10+U on a 5×4×3 mesh, VASP printed the potential at each atom's core, and the levels at the k-points of the two edges:

```
 average (electrostatic) potential at core
       1 -40.2136       2 -40.2084       3-107.3142       4 -69.6435       5 -69.6488
       6 -69.6434       7 -69.6488       8 -69.5619       9 -69.5785      10 -69.5619
      11 -69.5781

 spin component 1
 k-point     6 :       0.4000    0.2500    0.0000
  band No.  band energies     occupation 
     35      -1.1751      1.00000
     36      -1.0582      1.00000
     37      -0.1269      1.00000
     38       0.9913      0.00000
     39       1.5874      0.00000
     40       1.9750      0.00000

 spin component 1
 k-point    22 :       0.0000    0.5000    0.3333
  band No.  band energies     occupation 
     35      -1.2535      1.00000
     36      -0.9854      1.00000
     37      -0.2869      1.00000
     38       0.7669      0.00000
     39       1.5812      0.00000
     40       1.9772      0.00000
```

The highest filled level is −0.127 eV and the lowest empty one 0.767, on the crystal's own zero. The gap on this mesh is 0.894 eV.

### The (100) face

The slab has 33 atoms in 3 repeats of the crystal, and as cut is 13.3 Å thick. No thicker one was run in DFT.

This is VASP's electrostatic energy of an electron, averaged over planes, on the slab's own zero. Each pair is a height above the slab's middle in Å and the energy in eV.

```
−13.41 3.681; −12.91 3.681; −12.41 3.681; −11.91 3.682; −11.41 3.682; −10.91 3.682; −10.41 3.682; −9.91 3.681; −9.41 3.678; −8.91 3.659; −8.41 3.560; −7.91 3.031; −7.41 0.235; −6.91 −5.094; −6.41 −6.118; −5.91 −3.291; −5.41 −2.950; −4.91 −2.538; −4.41 −5.664; −3.91 −6.132; −3.41 −1.688; −2.91 2.554; −2.41 2.639; −1.91 −1.164; −1.41 −6.074; −0.91 −6.042; −0.41 −2.897; 0.09 −3.062; 0.59 −3.695; 1.09 −6.521; 1.59 −5.060; 2.09 1.003; 2.59 2.883; 3.09 1.862; 3.59 −3.925; 4.09 −6.442; 4.59 −4.336; 5.09 −2.690; 5.59 −2.838; 6.09 −4.397; 6.59 −6.286; 7.09 −3.521; 7.59 1.745; 8.09 3.316; 8.59 3.614; 9.09 3.669; 9.59 3.680; 10.09 3.682; 10.59 3.682; 11.09 3.682; 11.59 3.682; 12.09 3.682; 12.59 3.681; 13.09 3.681; 13.59 3.681
```

The vacuum level, read 1.5 Å from the cell's edge, is 3.681 eV. It changes by 0.001 eV over the next 0.7 Å inward.

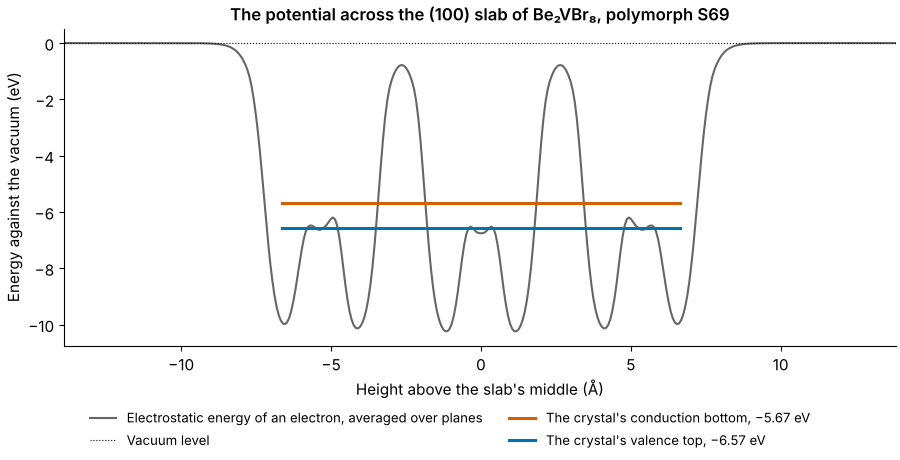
The potential across the (100) slab in r²SCAN+rVV10+U, with the crystal's band edges placed on it.

VASP printed the potential at each atom's core, and the levels at the k-points of the slab's highest filled one and its lowest empty one:

```
 average (electrostatic) potential at core
       1 -42.9744       2 -42.9496       3 -42.9740       4 -42.9679       5 -42.9744
       6 -42.9496       7-110.1585       8-110.0797       9-110.1585      10 -72.3750
      11 -72.3748      12 -72.3069      13 -72.3092      14 -72.3335      15 -72.3158
      16 -72.3987      17 -72.4009      18 -72.4043      19 -72.4082      20 -72.3227
      21 -72.3331      22 -72.3331      23 -72.3226      24 -72.4080      25 -72.4043
      26 -72.4011      27 -72.3987      28 -72.3158      29 -72.3335      30 -72.3092
      31 -72.3069      32 -72.3747      33 -72.3749

 spin component 1
 k-point     3 :       0.5000    0.0000    0.0000
  band No.  band energies     occupation 
    109      -2.9631      1.00000
    110      -2.9539      1.00000
    111      -2.8835      1.00000
    112      -1.7922      0.00000
    113      -1.7858      0.00000
    114      -1.7201      0.00000

 spin component 1
 k-point     1 :       0.0000    0.0000    0.0000
  band No.  band energies     occupation 
    109      -3.2358      1.00000
    110      -3.2208      1.00000
    111      -3.0620      1.00000
    112      -1.9136      0.00000
    113      -1.8657      0.00000
    114      -1.8590      0.00000
```

The potential at each atom's core, in eV, is compared with that at the same site of the crystal. The atoms marked as inner give the shift between the two zeros, and the others show how far the face's influence reaches.

| Atom | Height (Å) | In the slab | In the crystal | Shift | Inner |
| --- | --- | --- | --- | --- | --- |
| Br 10 | −6.83 | −72.375 | −69.644 | −2.731 |  |
| Br 11 | −6.72 | −72.375 | −69.649 | −2.726 |  |
| Br 12 | −6.52 | −72.307 | −69.562 | −2.745 |  |
| Br 13 | −6.45 | −72.309 | −69.578 | −2.731 |  |
| V 7 | −5.38 | −110.159 | −107.314 | −2.844 |  |
| Be 1 | −5.28 | −42.974 | −40.214 | −2.761 |  |
| Be 2 | −5.28 | −42.950 | −40.208 | −2.741 |  |
| Br 14 | −4.12 | −72.334 | −69.579 | −2.755 |  |
| Br 15 | −4.05 | −72.316 | −69.562 | −2.754 |  |
| Br 16 | −4.01 | −72.399 | −69.649 | −2.750 |  |
| Br 17 | −3.94 | −72.401 | −69.643 | −2.757 |  |
| Br 18 | −1.34 | −72.404 | −69.644 | −2.761 | yes |
| Br 19 | −1.28 | −72.408 | −69.649 | −2.759 | yes |
| Br 20 | −1.23 | −72.323 | −69.562 | −2.761 | yes |
| Br 21 | −1.18 | −72.333 | −69.578 | −2.755 | yes |
| V 8 | 0.00 | −110.080 | −107.314 | −2.766 | yes |
| Be 3 | 0.00 | −42.974 | −40.214 | −2.760 | yes |
| Be 4 | 0.00 | −42.968 | −40.208 | −2.760 | yes |
| Br 22 | 1.18 | −72.333 | −69.579 | −2.755 | yes |
| Br 23 | 1.23 | −72.323 | −69.562 | −2.761 | yes |
| Br 24 | 1.28 | −72.408 | −69.649 | −2.759 | yes |
| Br 25 | 1.34 | −72.404 | −69.643 | −2.761 | yes |
| Br 26 | 3.94 | −72.401 | −69.644 | −2.758 |  |
| Br 27 | 4.01 | −72.399 | −69.649 | −2.750 |  |
| Br 28 | 4.05 | −72.316 | −69.562 | −2.754 |  |
| Br 29 | 4.12 | −72.334 | −69.578 | −2.755 |  |
| Be 6 | 5.28 | −42.950 | −40.208 | −2.741 |  |
| Be 5 | 5.28 | −42.974 | −40.214 | −2.761 |  |
| V 9 | 5.38 | −110.159 | −107.314 | −2.844 |  |
| Br 30 | 6.45 | −72.309 | −69.579 | −2.731 |  |
| Br 31 | 6.52 | −72.307 | −69.562 | −2.745 |  |
| Br 32 | 6.72 | −72.375 | −69.649 | −2.726 |  |
| Br 33 | 6.83 | −72.375 | −69.643 | −2.731 |  |

The 11 inner atoms' mean shift is −2.760 eV, with a scatter of 0.003.

So the crystal's valence top lies at −0.127 + (−2.760) = −2.887 eV on the slab's zero. The ionisation energy is 3.681 − (−2.887) = 6.568 eV. The electron affinity is that less the gap, 6.568 − 0.894 = 5.674 eV.

To test the mesh, the slab's starting geometry is run on 4×2×1 and on 6×3×1. The cores' potentials and the planar averages, on each in turn:

```
 average (electrostatic) potential at core
       1 -42.9815       2 -42.9636       3 -42.9783       4 -42.9696       5 -42.9815
       6 -42.9636       7-110.1186       8-110.0806       9-110.1186      10 -72.3585
      11 -72.3632      12 -72.3049      13 -72.3079      14 -72.3479      15 -72.3276
      16 -72.4010      17 -72.3927      18 -72.4045      19 -72.4060      20 -72.3277
      21 -72.3328      22 -72.3328      23 -72.3276      24 -72.4059      25 -72.4046
      26 -72.3927      27 -72.4012      28 -72.3276      29 -72.3479      30 -72.3078
      31 -72.3049      32 -72.3632      33 -72.3585

−12.41 3.681; −10.91 3.684; −9.41 3.685; −7.91 3.218; −6.41 −6.527; −4.91 −2.789; −3.41 −1.674; −1.91 −1.165; −0.41 −2.899; 1.09 −6.523; 2.59 2.884; 4.09 −6.530; 5.59 −2.804; 7.09 −2.945; 8.59 3.641; 10.09 3.686; 11.59 3.682; 13.09 3.680

 average (electrostatic) potential at core
       1 -42.9894       2 -42.9691       3 -42.9788       4 -42.9667       5 -42.9894
       6 -42.9691       7-110.1213       8-110.0830       9-110.1213      10 -72.3626
      11 -72.3685      12 -72.3117      13 -72.3147      14 -72.3528      15 -72.3366
      16 -72.4045      17 -72.3947      18 -72.4094      19 -72.4083      20 -72.3257
      21 -72.3337      22 -72.3337      23 -72.3256      24 -72.4082      25 -72.4095
      26 -72.3947      27 -72.4047      28 -72.3366      29 -72.3528      30 -72.3145
      31 -72.3117      32 -72.3684      33 -72.3627

−12.41 3.688; −10.91 3.689; −9.41 3.686; −7.91 3.215; −6.41 −6.530; −4.91 −2.794; −3.41 −1.681; −1.91 −1.160; −0.41 −2.895; 1.09 −6.534; 2.59 2.879; 4.09 −6.535; 5.59 −2.810; 7.09 −2.949; 8.59 3.639; 10.09 3.689; 11.59 3.689; 13.09 3.688
```

The vacuum level less the inner cores' mean is 3.681 − (−70.452) = 74.133 eV on the first, and 3.688 − (−70.453) = 74.141 on the second.

At each point of the relaxation the driver returned the mean vacuum level and the held cores' mean potential, in eV.

| Point | Vacuum | Cores | Difference |
| --- | --- | --- | --- |
| 1 | 3.681 | −70.452 | 74.133 |
| 2 | 3.681 | −70.451 | 74.132 |

For both energies the error in eV is 0.003 for the inner cores' scatter, 0.001 for the last step of the relaxation and 0.008 for the mesh, which combine as √(0.003² + 0.001² + 0.008²) = 0.009. The slab's highest filled level lies 0.00 eV above the crystal's valence top. Within the atoms' spheres it is 55% V d and 45% Br p, with 9% on the 42% of the atoms that lie within 2.5 Å of the outermost. The slab's lowest empty level lies 0.08 eV above the crystal's conduction bottom. Within the atoms' spheres it is 81% V d and 17% Br p, with 16% on the 42% of the atoms that lie within 2.5 Å of the outermost.

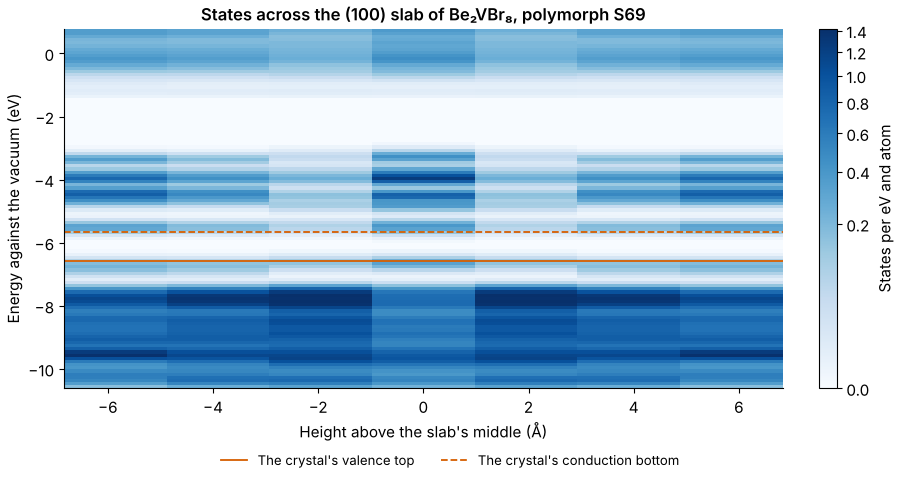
The density of states in slices across the (100) slab in r²SCAN+rVV10+U, counting only what lies within the atoms' spheres, with each atom shared between its two nearest slices. It comes from a 4×2×1 mesh with each level broadened by a Gaussian of 0.1 eV, so edges are blurred and a wide band can show false dips. The colour scale is stretched at its low end, so that faint states show.

These are the states per eV and atom near the edges, by slices of height in Å, for the upper half of the slab. Energies are in eV from the crystal's valence top.

| Energy | −1.0 to 1.0 | 1.0 to 2.9 | 2.9 to 4.9 | 4.9 to 6.8 |
| --- | --- | --- | --- | --- |
| −2.40 | 0.653 | 0.938 | 0.874 | 0.810 |
| −2.20 | 0.628 | 0.931 | 0.805 | 0.681 |
| −2.00 | 0.674 | 1.042 | 0.840 | 0.699 |
| −1.80 | 0.595 | 0.958 | 0.802 | 0.759 |
| −1.60 | 0.478 | 0.855 | 0.625 | 0.575 |
| −1.40 | 0.747 | 1.386 | 1.206 | 0.912 |
| −1.20 | 0.728 | 1.399 | 1.364 | 1.140 |
| −1.00 | 0.640 | 1.271 | 1.001 | 0.751 |
| −0.80 | 0.157 | 0.314 | 0.199 | 0.148 |
| −0.60 | 0.004 | 0.007 | 0.006 | 0.006 |
| −0.40 | 0.010 | 0.006 | 0.057 | 0.084 |
| −0.20 | 0.205 | 0.095 | 0.168 | 0.218 |
| 0.00 | 0.246 | 0.114 | 0.071 | 0.083 |
| 0.20 | 0.014 | 0.007 | 0.002 | 0.002 |
| 0.40 | 0.000 | 0.000 | 0.000 | 0.000 |
| 0.60 | 0.000 | 0.000 | 0.000 | 0.000 |
| 0.80 | 0.030 | 0.005 | 0.009 | 0.015 |
| 1.00 | 0.324 | 0.063 | 0.171 | 0.289 |
| 1.20 | 0.233 | 0.052 | 0.081 | 0.136 |
| 1.40 | 0.009 | 0.002 | 0.001 | 0.002 |
| 1.60 | 0.139 | 0.039 | 0.007 | 0.010 |
| 1.80 | 0.393 | 0.108 | 0.155 | 0.236 |
| 2.00 | 0.771 | 0.146 | 0.388 | 0.654 |
| 2.20 | 0.402 | 0.081 | 0.447 | 0.754 |
| 2.40 | 0.292 | 0.063 | 0.123 | 0.212 |
| 2.60 | 1.257 | 0.256 | 0.450 | 0.769 |
| 2.80 | 0.602 | 0.121 | 0.212 | 0.345 |
| 3.00 | 0.096 | 0.018 | 0.036 | 0.065 |
| 3.20 | 0.325 | 0.038 | 0.184 | 0.349 |

### The (1 0 −1) face

The slab has 33 atoms in 3 repeats of the crystal, and as cut is 13.4 Å thick. No thicker one was run in DFT.

This is VASP's electrostatic energy of an electron, averaged over planes, on the slab's own zero. Each pair is a height above the slab's middle in Å and the energy in eV.

```
−13.47 3.381; −12.97 3.381; −12.47 3.381; −11.97 3.381; −11.47 3.381; −10.97 3.381; −10.47 3.381; −9.97 3.381; −9.47 3.380; −8.97 3.372; −8.47 3.327; −7.97 3.081; −7.47 1.745; −6.97 −0.736; −6.47 −1.575; −5.97 −2.458; −5.47 −4.848; −4.97 −7.587; −4.47 −5.355; −3.97 −2.944; −3.47 −2.065; −2.97 −1.265; −2.47 0.150; −1.97 −1.201; −1.47 −1.972; −0.97 −3.020; −0.47 −5.331; 0.03 −7.584; 0.53 −4.881; 1.03 −2.893; 1.53 −1.875; 2.03 −1.041; 2.53 0.083; 3.03 −1.393; 3.53 −2.190; 4.03 −3.083; 4.53 −5.843; 5.03 −7.486; 5.53 −4.413; 6.03 −2.265; 6.53 −1.523; 7.03 −0.498; 7.53 2.043; 8.03 3.141; 8.53 3.338; 9.03 3.374; 9.53 3.380; 10.03 3.381; 10.53 3.381; 11.03 3.381; 11.53 3.381; 12.03 3.381; 12.53 3.381; 13.03 3.381; 13.53 3.381
```

The vacuum level, read 1.5 Å from the cell's edge, is 3.381 eV. It changes by 0.000 eV over the next 0.7 Å inward.

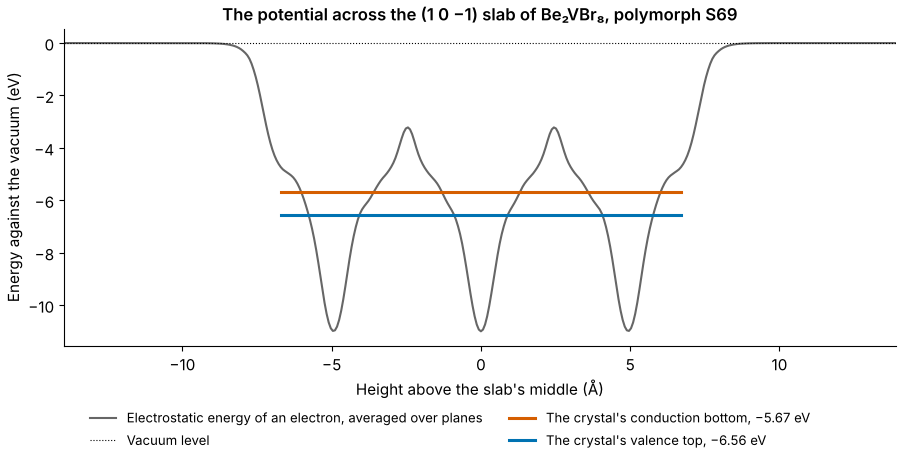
The potential across the (1 0 −1) slab in r²SCAN+rVV10+U, with the crystal's band edges placed on it.

VASP printed the potential at each atom's core, and the levels at the k-points of the slab's highest filled one and its lowest empty one:

```
 average (electrostatic) potential at core
       1 -43.2554       2 -43.2564       3 -43.2717       4 -43.2606       5 -43.2554
       6 -43.2564       7-110.4466       8-110.3698       9-110.4466      10 -72.6532
      11 -72.6072      12 -72.6685      13 -72.6016      14 -72.6031      15 -72.6801
      16 -72.6219      17 -72.6876      18 -72.6897      19 -72.6363      20 -72.6984
      21 -72.6187      22 -72.6187      23 -72.6985      24 -72.6363      25 -72.6897
      26 -72.6876      27 -72.6219      28 -72.6801      29 -72.6031      30 -72.6016
      31 -72.6685      32 -72.6072      33 -72.6532

 spin component 1
 k-point     6 :       0.5000    0.5000    0.0000
  band No.  band energies     occupation 
    109      -3.2727      1.00000
    110      -3.2456      1.00000
    111      -3.1639      1.00000
    112      -2.0680      0.00000
    113      -2.0665      0.00000
    114      -2.0057      0.00000

 spin component 1
 k-point     1 :       0.0000    0.0000    0.0000
  band No.  band energies     occupation 
    109      -3.5102      1.00000
    110      -3.4911      1.00000
    111      -3.3548      1.00000
    112      -2.1966      0.00000
    113      -2.1460      0.00000
    114      -2.1417      0.00000
```

The potential at each atom's core, in eV, is compared with that at the same site of the crystal. The atoms marked as inner give the shift between the two zeros, and the others show how far the face's influence reaches.

| Atom | Height (Å) | In the slab | In the crystal | Shift | Inner |
| --- | --- | --- | --- | --- | --- |
| Br 10 | −6.85 | −72.653 | −69.644 | −3.010 |  |
| Br 11 | −6.56 | −72.607 | −69.578 | −3.029 |  |
| Br 12 | −5.57 | −72.668 | −69.649 | −3.020 |  |
| Br 13 | −5.35 | −72.602 | −69.562 | −3.040 |  |
| V 7 | −4.97 | −110.447 | −107.314 | −3.132 |  |
| Be 2 | −4.91 | −43.256 | −40.208 | −3.048 |  |
| Be 1 | −4.91 | −43.255 | −40.214 | −3.042 |  |
| Br 14 | −4.49 | −72.603 | −69.562 | −3.041 |  |
| Br 15 | −4.26 | −72.680 | −69.649 | −3.031 |  |
| Br 16 | −3.26 | −72.622 | −69.579 | −3.043 |  |
| Br 17 | −3.17 | −72.688 | −69.643 | −3.044 |  |
| Br 18 | −1.79 | −72.690 | −69.644 | −3.046 | yes |
| Br 19 | −1.63 | −72.636 | −69.578 | −3.058 | yes |
| Br 20 | −0.63 | −72.698 | −69.649 | −3.050 | yes |
| Br 21 | −0.47 | −72.619 | −69.562 | −3.057 | yes |
| Be 3 | 0.00 | −43.272 | −40.214 | −3.058 | yes |
| Be 4 | 0.00 | −43.261 | −40.208 | −3.052 | yes |
| V 8 | 0.00 | −110.370 | −107.314 | −3.056 | yes |
| Br 22 | 0.47 | −72.619 | −69.562 | −3.057 | yes |
| Br 23 | 0.63 | −72.698 | −69.649 | −3.050 | yes |
| Br 24 | 1.63 | −72.636 | −69.579 | −3.058 | yes |
| Br 25 | 1.79 | −72.690 | −69.643 | −3.046 | yes |
| Br 26 | 3.17 | −72.688 | −69.644 | −3.044 |  |
| Br 27 | 3.26 | −72.622 | −69.578 | −3.044 |  |
| Br 28 | 4.26 | −72.680 | −69.649 | −3.031 |  |
| Br 29 | 4.49 | −72.603 | −69.562 | −3.041 |  |
| Be 5 | 4.91 | −43.255 | −40.214 | −3.042 |  |
| Be 6 | 4.91 | −43.256 | −40.208 | −3.048 |  |
| V 9 | 4.97 | −110.447 | −107.314 | −3.132 |  |
| Br 30 | 5.35 | −72.602 | −69.562 | −3.040 |  |
| Br 31 | 5.57 | −72.668 | −69.649 | −3.020 |  |
| Br 32 | 6.56 | −72.607 | −69.579 | −3.029 |  |
| Br 33 | 6.85 | −72.653 | −69.643 | −3.010 |  |

The 11 inner atoms' mean shift is −3.053 eV, with a scatter of 0.005.

So the crystal's valence top lies at −0.127 + (−3.053) = −3.180 eV on the slab's zero. The ionisation energy is 3.381 − (−3.180) = 6.561 eV. The electron affinity is that less the gap, 6.561 − 0.894 = 5.667 eV.

At each point of the relaxation the driver returned the mean vacuum level and the held cores' mean potential, in eV.

| Point | Vacuum | Cores | Difference |
| --- | --- | --- | --- |
| 1 | 3.393 | −70.762 | 74.155 |
| 2 | 3.381 | −70.744 | 74.125 |

For both energies the error in eV is 0.005 for the inner cores' scatter, 0.030 for the last step of the relaxation and 0.008 for the mesh, which combine as √(0.005² + 0.030² + 0.008²) = 0.031, with the mesh's taken from (100). The slab's highest filled level lies 0.02 eV above the crystal's valence top. Within the atoms' spheres it is 54% V d and 45% Br p, with 14% on the 48% of the atoms that lie within 2.5 Å of the outermost. The slab's lowest empty level lies 0.09 eV above the crystal's conduction bottom. Within the atoms' spheres it is 82% V d and 17% Br p, with 10% on the 48% of the atoms that lie within 2.5 Å of the outermost.

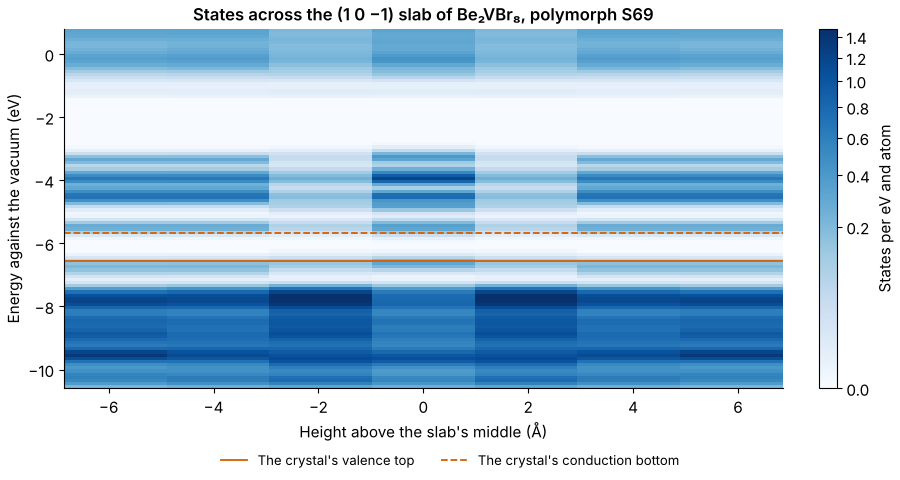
The density of states in slices across the (1 0 −1) slab in r²SCAN+rVV10+U, counting only what lies within the atoms' spheres, with each atom shared between its two nearest slices. It comes from a 4×2×1 mesh with each level broadened by a Gaussian of 0.1 eV, so edges are blurred and a wide band can show false dips. The colour scale is stretched at its low end, so that faint states show.

These are the states per eV and atom near the edges, by slices of height in Å, for the upper half of the slab. Energies are in eV from the crystal's valence top.

| Energy | −1.0 to 1.0 | 1.0 to 2.9 | 2.9 to 4.9 | 4.9 to 6.9 |
| --- | --- | --- | --- | --- |
| −2.38 | 0.674 | 1.017 | 0.787 | 0.921 |
| −2.18 | 0.627 | 1.009 | 0.717 | 0.843 |
| −1.98 | 0.694 | 0.984 | 0.763 | 0.803 |
| −1.78 | 0.644 | 0.936 | 0.692 | 0.759 |
| −1.58 | 0.548 | 0.874 | 0.585 | 0.610 |
| −1.38 | 0.822 | 1.379 | 1.045 | 1.097 |
| −1.18 | 0.791 | 1.480 | 1.156 | 1.203 |
| −0.98 | 0.641 | 1.203 | 0.810 | 0.729 |
| −0.78 | 0.135 | 0.240 | 0.144 | 0.117 |
| −0.58 | 0.002 | 0.003 | 0.004 | 0.004 |
| −0.38 | 0.012 | 0.015 | 0.076 | 0.079 |
| −0.18 | 0.211 | 0.112 | 0.210 | 0.206 |
| 0.02 | 0.211 | 0.096 | 0.076 | 0.069 |
| 0.22 | 0.011 | 0.005 | 0.002 | 0.002 |
| 0.42 | 0.000 | 0.000 | 0.000 | 0.000 |
| 0.62 | 0.000 | 0.000 | 0.000 | 0.000 |
| 0.82 | 0.032 | 0.006 | 0.013 | 0.013 |
| 1.02 | 0.314 | 0.071 | 0.250 | 0.248 |
| 1.22 | 0.200 | 0.048 | 0.122 | 0.120 |
| 1.42 | 0.007 | 0.002 | 0.002 | 0.002 |
| 1.62 | 0.141 | 0.034 | 0.007 | 0.007 |
| 1.82 | 0.371 | 0.105 | 0.195 | 0.196 |
| 2.02 | 0.764 | 0.180 | 0.706 | 0.705 |
| 2.22 | 0.315 | 0.087 | 0.486 | 0.483 |
| 2.42 | 0.292 | 0.070 | 0.248 | 0.247 |
| 2.62 | 1.189 | 0.250 | 0.652 | 0.651 |
| 2.82 | 0.527 | 0.115 | 0.298 | 0.294 |
| 3.02 | 0.083 | 0.016 | 0.065 | 0.064 |
| 3.22 | 0.318 | 0.044 | 0.297 | 0.294 |

### The (001) face

The slab has 33 atoms in 3 repeats of the crystal, and as cut is 27.9 Å thick. No thicker one was run in DFT.

This is VASP's electrostatic energy of an electron, averaged over planes, on the slab's own zero. Each pair is a height above the slab's middle in Å and the energy in eV.

```
−20.74 4.468; −20.24 4.468; −19.74 4.469; −19.24 4.471; −18.74 4.472; −18.24 4.474; −17.74 4.475; −17.24 4.477; −16.74 4.477; −16.24 4.470; −15.74 4.425; −15.24 4.170; −14.74 2.724; −14.24 0.148; −13.74 −0.403; −13.24 −0.891; −12.74 −3.584; −12.24 −6.728; −11.74 −4.495; −11.24 −1.438; −10.74 −0.435; −10.24 −0.309; −9.74 0.955; −9.24 0.112; −8.74 −0.995; −8.24 −2.516; −7.74 −4.099; −7.24 −6.565; −6.74 −4.080; −6.24 −2.520; −5.74 −1.001; −5.24 0.087; −4.74 0.821; −4.24 −0.370; −3.74 −0.626; −3.24 −1.759; −2.74 −4.744; −2.24 −6.504; −1.74 −3.354; −1.24 −1.086; −0.74 −0.575; −0.24 −0.073; 0.26 1.038; 0.76 −0.460; 1.26 −1.645; 1.76 −2.776; 2.26 −5.542; 2.76 −6.043; 3.26 −2.979; 3.76 −1.986; 4.26 −0.637; 4.76 0.842; 5.26 0.132; 5.76 −0.543; 6.26 −0.906; 6.76 −2.817; 7.26 −6.094; 7.76 −5.353; 8.26 −2.184; 8.76 −0.716; 9.26 −0.451; 9.76 0.531; 10.26 0.464; 10.76 −0.725; 11.26 −1.875; 11.76 −3.418; 12.26 −6.912; 12.76 −5.013; 13.26 −2.344; 13.76 −1.006; 14.26 0.107; 14.76 2.923; 15.26 4.186; 15.76 4.410; 16.26 4.450; 16.76 4.456; 17.26 4.456; 17.76 4.454; 18.26 4.453; 18.76 4.451; 19.26 4.450; 19.76 4.448; 20.26 4.448; 20.76 4.447
```

The vacuum level, read 1.5 Å from the cell's edge, is 4.469 eV below the slab and 4.449 above it. It changes by 0.002 eV over the next 0.7 Å inward.

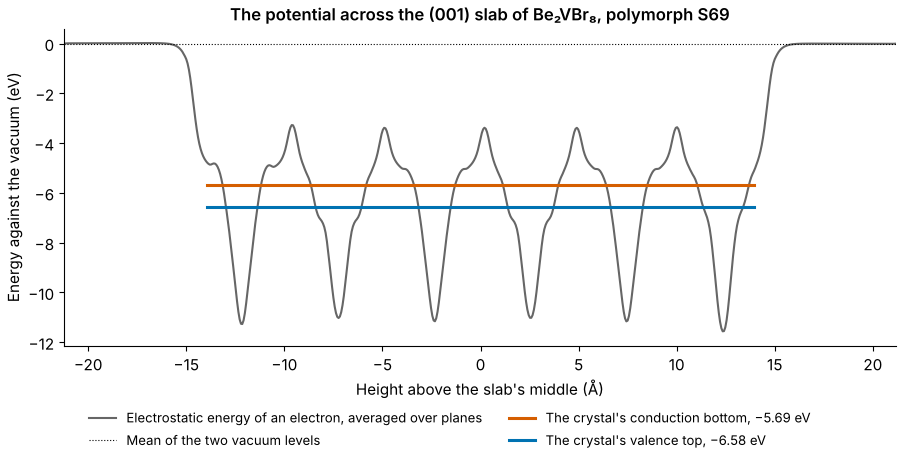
The potential across the (001) slab in r²SCAN+rVV10+U, with the crystal's band edges placed on it.

VASP printed the potential at each atom's core, and the levels at the k-points of the slab's highest filled one and its lowest empty one:

```
 average (electrostatic) potential at core
       1 -42.2029       2 -42.1969       3 -42.2082       4 -42.2015       5 -42.2036
       6 -42.2000       7-109.3176       8-109.3171       9-109.3239      10 -71.5515
      11 -71.5764      12 -71.5979      13 -71.6071      14 -71.5536      15 -71.5729
      16 -71.5588      17 -71.5503      18 -71.6461      19 -71.6398      20 -71.6406
      21 -71.6476      22 -71.5551      23 -71.5736      24 -71.5733      25 -71.5550
      26 -71.6521      27 -71.6430      28 -71.6471      29 -71.6385      30 -71.5631
      31 -71.5588      32 -71.5517      33 -71.5085

 spin component 1
 k-point     7 :      -0.4000    0.2500    0.0000
  band No.  band energies     occupation 
    108      -3.0448      1.00000
    109      -2.1640      1.00000
    110      -2.0834      1.00000
    111      -0.9208      0.00000
    112      -0.9029      0.00000
    113      -0.3374      0.00000

 spin component 2
 k-point     9 :       0.0000    0.5000    0.0000
  band No.  band energies     occupation 
    107      -2.9909      1.00000
    108      -2.9675      1.00000
    109      -2.2601      1.00000
    110      -1.2096      0.00000
    111      -0.3600      0.00000
    112      -0.1886      0.00000
```

The potential at each atom's core, in eV, is compared with that at the same site of the crystal. The atoms marked as inner give the shift between the two zeros, and the others show how far the face's influence reaches.

| Atom | Height (Å) | In the slab | In the crystal | Shift | Inner |
| --- | --- | --- | --- | --- | --- |
| Br 10 | −14.02 | −71.552 | −69.649 | −1.903 |  |
| Br 11 | −12.71 | −71.576 | −69.643 | −1.933 |  |
| V 7 | −12.17 | −109.318 | −107.314 | −2.003 |  |
| Br 12 | −11.64 | −71.598 | −69.644 | −1.954 |  |
| Br 13 | −10.33 | −71.607 | −69.649 | −1.958 |  |
| Br 14 | −8.85 | −71.554 | −69.562 | −1.992 |  |
| Br 15 | −7.78 | −71.573 | −69.579 | −1.994 | yes |
| Be 1 | −7.24 | −42.203 | −40.214 | −1.989 | yes |
| Be 2 | −7.24 | −42.197 | −40.208 | −1.989 | yes |
| Br 16 | −6.70 | −71.559 | −69.578 | −1.981 | yes |
| Br 17 | −5.63 | −71.550 | −69.562 | −1.988 | yes |
| Br 18 | −4.16 | −71.646 | −69.649 | −1.997 | yes |
| Br 19 | −2.90 | −71.640 | −69.643 | −1.996 | yes |
| V 8 | −2.34 | −109.317 | −107.314 | −2.003 | yes |
| Br 20 | −1.79 | −71.641 | −69.644 | −1.997 | yes |
| Br 21 | −0.52 | −71.648 | −69.649 | −1.999 | yes |
| Br 22 | 0.95 | −71.555 | −69.562 | −1.993 | yes |
| Br 23 | 2.01 | −71.574 | −69.579 | −1.995 | yes |
| Be 3 | 2.56 | −42.208 | −40.214 | −1.995 | yes |
| Be 4 | 2.56 | −42.202 | −40.208 | −1.993 | yes |
| Br 24 | 3.10 | −71.573 | −69.578 | −1.995 | yes |
| Br 25 | 4.16 | −71.555 | −69.562 | −1.993 | yes |
| Br 26 | 5.63 | −71.652 | −69.649 | −2.003 | yes |
| Br 27 | 6.90 | −71.643 | −69.643 | −2.000 | yes |
| V 9 | 7.45 | −109.324 | −107.314 | −2.010 | yes |
| Br 28 | 8.01 | −71.647 | −69.644 | −2.004 | yes |
| Br 29 | 9.27 | −71.638 | −69.649 | −1.990 |  |
| Br 30 | 10.75 | −71.563 | −69.562 | −2.001 |  |
| Br 31 | 11.88 | −71.559 | −69.579 | −1.980 |  |
| Be 5 | 12.36 | −42.204 | −40.214 | −1.990 |  |
| Be 6 | 12.37 | −42.200 | −40.208 | −1.992 |  |
| Br 32 | 12.88 | −71.552 | −69.578 | −1.974 |  |
| Br 33 | 14.00 | −71.508 | −69.562 | −1.947 |  |

The 20 inner atoms' mean shift is −1.996 eV, with a scatter of 0.005 about a slope that, if it went on, would drop 0.01 eV from the middle to a side.

So the crystal's valence top lies at −0.127 + (−1.996) = −2.123 eV on the slab's zero. The ionisation energy is 4.459 − (−2.123) = 6.582 eV, as the mean of 6.59 below and 6.57 above. The electron affinity is that less the gap, 6.582 − 0.894 = 5.688 eV.

For both energies the error in eV is 0.005 for the inner cores' scatter, 0.012 for the field inside and 0.008 for the mesh, which combine as √(0.005² + 0.012² + 0.008²) = 0.015, with the mesh's taken from (100). The slab's highest filled level lies 0.04 eV above the crystal's valence top. Within the atoms' spheres it is 52% V d and 47% Br p, with 87% on the 27% of the atoms that lie within 2.5 Å of the outermost. The slab's lowest empty level lies 0.02 eV above the crystal's conduction bottom. Within the atoms' spheres it is 84% V d and 14% Br p, with under 1% on the 27% of the atoms that lie within 2.5 Å of the outermost.

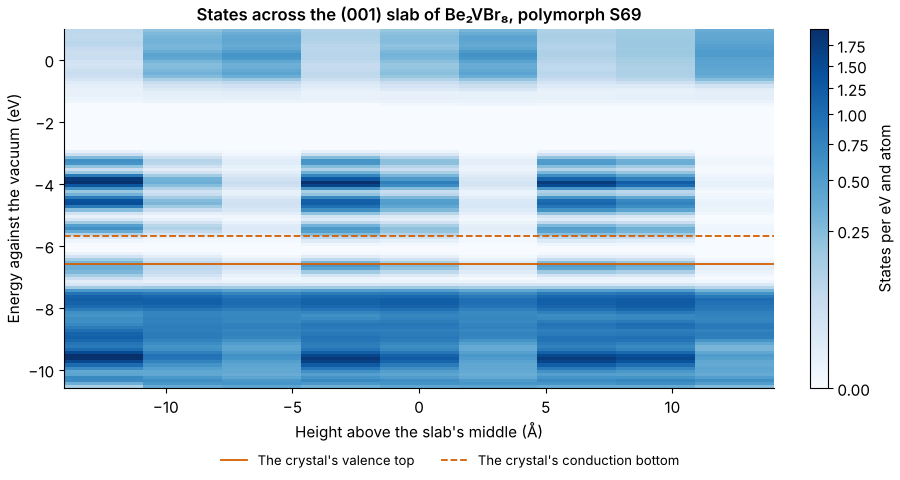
The density of states in slices across the (001) slab in r²SCAN+rVV10+U, counting only what lies within the atoms' spheres, with each atom shared between its two nearest slices. It comes from a 5×4×1 mesh with each level broadened by a Gaussian of 0.1 eV, so edges are blurred and a wide band can show false dips. The colour scale is stretched at its low end, so that faint states show.

These are the states per eV and atom near the edges, by slices of height in Å. Energies are in eV from the crystal's valence top.

| Energy | −14.0 to −10.9 | −10.9 to −7.8 | −7.8 to −4.7 | −4.7 to −1.6 | −1.6 to 1.6 | 1.6 to 4.7 | 4.7 to 7.8 | 7.8 to 10.9 | 10.9 to 14.0 |
| --- | --- | --- | --- | --- | --- | --- | --- | --- | --- |
| −2.36 | 1.179 | 0.828 | 0.729 | 0.930 | 0.873 | 0.739 | 0.941 | 0.967 | 0.800 |
| −2.16 | 0.985 | 0.798 | 0.730 | 0.813 | 0.800 | 0.708 | 0.799 | 0.827 | 0.768 |
| −1.96 | 0.704 | 0.804 | 0.778 | 0.895 | 0.884 | 0.748 | 0.924 | 1.008 | 0.840 |
| −1.76 | 0.644 | 0.783 | 0.724 | 0.660 | 0.759 | 0.720 | 0.684 | 0.710 | 0.738 |
| −1.56 | 0.619 | 0.749 | 0.718 | 0.730 | 0.785 | 0.680 | 0.783 | 0.862 | 0.793 |
| −1.36 | 1.033 | 1.088 | 0.968 | 1.081 | 1.139 | 0.918 | 1.107 | 1.214 | 0.905 |
| −1.16 | 1.208 | 1.185 | 1.018 | 1.157 | 1.195 | 0.976 | 1.198 | 1.245 | 1.001 |
| −0.96 | 0.932 | 0.872 | 0.720 | 0.837 | 0.848 | 0.674 | 0.851 | 0.897 | 0.592 |
| −0.76 | 0.162 | 0.176 | 0.160 | 0.158 | 0.170 | 0.145 | 0.147 | 0.150 | 0.098 |
| −0.56 | 0.008 | 0.003 | 0.002 | 0.002 | 0.002 | 0.002 | 0.001 | 0.001 | 0.001 |
| −0.36 | 0.151 | 0.033 | 0.003 | 0.028 | 0.013 | 0.002 | 0.029 | 0.021 | 0.000 |
| −0.16 | 0.347 | 0.082 | 0.029 | 0.441 | 0.207 | 0.025 | 0.426 | 0.315 | 0.006 |
| 0.04 | 0.300 | 0.074 | 0.019 | 0.307 | 0.143 | 0.014 | 0.257 | 0.190 | 0.003 |
| 0.24 | 0.030 | 0.007 | 0.000 | 0.007 | 0.003 | 0.000 | 0.005 | 0.004 | 0.000 |
| 0.44 | 0.000 | 0.000 | 0.000 | 0.000 | 0.000 | 0.000 | 0.000 | 0.000 | 0.000 |
| 0.64 | 0.000 | 0.000 | 0.000 | 0.001 | 0.000 | 0.000 | 0.001 | 0.001 | 0.000 |
| 0.84 | 0.015 | 0.003 | 0.001 | 0.077 | 0.031 | 0.001 | 0.074 | 0.051 | 0.000 |
| 1.04 | 0.374 | 0.068 | 0.011 | 0.476 | 0.195 | 0.007 | 0.436 | 0.303 | 0.001 |
| 1.24 | 0.482 | 0.089 | 0.010 | 0.320 | 0.133 | 0.005 | 0.275 | 0.193 | 0.001 |
| 1.44 | 0.022 | 0.004 | 0.000 | 0.012 | 0.005 | 0.000 | 0.009 | 0.007 | 0.000 |
| 1.64 | 0.029 | 0.006 | 0.006 | 0.216 | 0.092 | 0.004 | 0.211 | 0.149 | 0.000 |
| 1.84 | 0.863 | 0.166 | 0.029 | 0.963 | 0.407 | 0.018 | 0.906 | 0.639 | 0.002 |
| 2.04 | 1.400 | 0.258 | 0.029 | 1.173 | 0.480 | 0.016 | 1.020 | 0.708 | 0.002 |
| 2.24 | 0.321 | 0.055 | 0.004 | 0.212 | 0.085 | 0.002 | 0.173 | 0.119 | 0.000 |
| 2.44 | 0.602 | 0.108 | 0.015 | 0.602 | 0.248 | 0.009 | 0.579 | 0.404 | 0.001 |
| 2.64 | 1.915 | 0.344 | 0.049 | 1.950 | 0.802 | 0.028 | 1.743 | 1.214 | 0.003 |
| 2.84 | 0.859 | 0.154 | 0.017 | 0.733 | 0.300 | 0.010 | 0.638 | 0.443 | 0.001 |
| 3.04 | 0.048 | 0.008 | 0.002 | 0.118 | 0.048 | 0.001 | 0.104 | 0.071 | 0.000 |
| 3.24 | 0.573 | 0.090 | 0.009 | 0.570 | 0.223 | 0.006 | 0.520 | 0.353 | 0.001 |

### The hybrid's correction

A semilocal functional usually puts a crystal's filled levels too high and its gap too narrow. The effect of the hybrid HSE06 is found on a thin slab of 11 atoms cut on (001) and relaxed in PET-OMat, and on the crystal. Each is run in both functionals at one geometry, cutoff (500 eV) and mesh, so that those errors cancel. The slab gives the move of the valence top against the vacuum, and the crystal the change of the gap. The hybrid has no U.

The thin slab in r²SCAN+rVV10+U, with its cycles, its levels at the two edges and its planar average:

```
       N       E                     dE             d eps       ncg     rms          rms(c)
DAV:   1    -0.138734761028E+03   -0.13873E+03   -0.15192E+00  2010   0.878E+00    0.126E+00
DAV:   2    -0.138706189158E+03    0.28572E-01   -0.12292E-01  2715   0.455E+00    0.683E-01
DAV:   3    -0.138706250264E+03   -0.61106E-04   -0.88806E-03  2625   0.809E-01    0.486E-01
DAV:   4    -0.138705560464E+03    0.68980E-03   -0.23237E-02  2235   0.895E-01    0.235E-01
DAV:   5    -0.138707051353E+03   -0.14909E-02   -0.39905E-03  2370   0.324E-01    0.210E-01
DAV:   6    -0.138707922544E+03   -0.87119E-03   -0.26086E-03  2760   0.279E-01    0.197E-01
DAV:   7    -0.138708716958E+03   -0.79441E-03   -0.28023E-03  2715   0.276E-01    0.197E-01
DAV:   8    -0.138706567004E+03    0.21500E-02   -0.83601E-03  2565   0.467E-01    0.182E-01
DAV:   9    -0.138698731764E+03    0.78352E-02   -0.10071E-01  2775   0.158E+00    0.175E-01
DAV:  10    -0.138700247499E+03   -0.15157E-02   -0.17212E-02  3060   0.715E-01    0.172E-01
DAV:  11    -0.138704020198E+03   -0.37727E-02   -0.35377E-02  2505   0.957E-01    0.186E-01
DAV:  12    -0.138703979934E+03    0.40264E-04   -0.84032E-04  2430   0.188E-01    0.144E-01
DAV:  13    -0.138698699968E+03    0.52800E-02   -0.71178E-02  2685   0.132E+00    0.123E-01
DAV:  14    -0.138701136221E+03   -0.24363E-02   -0.48562E-03  2670   0.419E-01    0.691E-02
DAV:  15    -0.138701122383E+03    0.13837E-04   -0.49070E-03  2805   0.364E-01    0.605E-02
DAV:  16    -0.138700960335E+03    0.16205E-03   -0.54558E-03  2775   0.383E-01    0.662E-02
DAV:  17    -0.138700788579E+03    0.17176E-03   -0.81617E-03  2640   0.462E-01    0.630E-02
DAV:  18    -0.138701278966E+03   -0.49039E-03   -0.85938E-04  2490   0.200E-01    0.250E-02
DAV:  19    -0.138701307104E+03   -0.28138E-04   -0.33418E-04  2520   0.105E-01    0.245E-02
DAV:  20    -0.138701220445E+03    0.86659E-04   -0.34445E-03  2505   0.300E-01    0.344E-02
DAV:  21    -0.138701351239E+03   -0.13079E-03   -0.13466E-03  2760   0.192E-01    0.233E-02
DAV:  22    -0.138701418317E+03   -0.67078E-04   -0.21684E-04  2430   0.875E-02    0.106E-02
DAV:  23    -0.138701456244E+03   -0.37927E-04   -0.42967E-05  2280   0.432E-02    0.375E-03
DAV:  24    -0.138701442691E+03    0.13553E-04   -0.51088E-05  2025   0.408E-02    0.557E-03
DAV:  25    -0.138701448392E+03   -0.57006E-05   -0.21275E-06  1650   0.116E-02    0.442E-03
DAV:  26    -0.138701470302E+03   -0.21911E-04   -0.49390E-06  1620   0.171E-02    0.194E-03
DAV:  27    -0.138701468326E+03    0.19759E-05   -0.28356E-06  1665   0.131E-02
   1 F= -.13870147E+03 E0= -.13870147E+03  d E =-.850453E-12  mag=     1.0000

 spin component 1
 k-point     6 :       0.5000    0.3333    0.0000
  band No.  band energies     occupation 
     35      -4.8754      1.00000
     36      -4.7384      1.00000
     37      -3.8548      1.00000
     38      -2.7013      0.00000
     39      -2.1315      0.00000
     40      -1.7304      0.00000

 spin component 1
 k-point     4 :       0.0000    0.3333    0.0000
  band No.  band energies     occupation 
     35      -4.9099      1.00000
     36      -4.6948      1.00000
     37      -4.0465      1.00000
     38      -2.9000      0.00000
     39      -2.1300      0.00000
     40      -1.7210      0.00000

−10.94 2.758; −10.44 2.758; −9.94 2.758; −9.44 2.758; −8.94 2.758; −8.44 2.758; −7.94 2.758; −7.44 2.758; −6.94 2.756; −6.44 2.748; −5.94 2.700; −5.44 2.440; −4.94 0.947; −4.44 −1.581; −3.94 −2.103; −3.44 −2.630; −2.94 −5.354; −2.44 −8.469; −1.94 −6.169; −1.44 −3.200; −0.94 −2.206; −0.44 −1.985; 0.06 −0.595; 0.56 −1.449; 1.06 −2.520; 1.56 −3.792; 2.06 −5.630; 2.56 −8.738; 3.06 −6.065; 3.56 −3.925; 4.06 −2.547; 4.56 −1.308; 5.06 1.619; 5.56 2.549; 6.06 2.723; 6.56 2.754; 7.06 2.759; 7.56 2.760; 8.06 2.760; 8.56 2.760; 9.06 2.760; 9.56 2.759; 10.06 2.759; 10.56 2.759; 11.06 2.759
```

The crystal in r²SCAN+rVV10+U:

```
       N       E                     dE             d eps       ncg     rms          rms(c)
DAV:   1    -0.139382050749E+03   -0.13938E+03   -0.18557E+00  5355   0.166E+01    0.330E+00
DAV:   2    -0.139120855511E+03    0.26120E+00   -0.50624E-01  6090   0.121E+01    0.789E-01
DAV:   3    -0.139129359958E+03   -0.85044E-02   -0.28088E-02  6330   0.123E+00    0.496E-01
DAV:   4    -0.139128117754E+03    0.12422E-02   -0.14723E-02  5880   0.796E-01    0.255E-01
DAV:   5    -0.139129319313E+03   -0.12016E-02   -0.43758E-03  6300   0.520E-01    0.194E-01
DAV:   6    -0.139130095698E+03   -0.77639E-03   -0.30626E-03  7380   0.294E-01    0.177E-01
DAV:   7    -0.139130646512E+03   -0.55081E-03   -0.17886E-03  6930   0.240E-01    0.177E-01
DAV:   8    -0.139129895772E+03    0.75074E-03   -0.16638E-03  6690   0.213E-01    0.169E-01
DAV:   9    -0.139125849159E+03    0.40466E-02   -0.38526E-02  6690   0.103E+00    0.146E-01
DAV:  10    -0.139123599045E+03    0.22501E-02   -0.38226E-02  7230   0.100E+00    0.140E-01
DAV:  11    -0.139126349062E+03   -0.27500E-02   -0.19562E-03  5835   0.250E-01    0.130E-01
DAV:  12    -0.139127241058E+03   -0.89200E-03   -0.65308E-03  6960   0.485E-01    0.111E-01
DAV:  13    -0.139125492303E+03    0.17488E-02   -0.20137E-02  6600   0.720E-01    0.673E-02
DAV:  14    -0.139125806339E+03   -0.31404E-03   -0.16927E-03  7140   0.250E-01    0.584E-02
DAV:  15    -0.139125061531E+03    0.74481E-03   -0.86162E-03  6795   0.486E-01    0.642E-02
DAV:  16    -0.139125353443E+03   -0.29191E-03   -0.54161E-04  6735   0.144E-01    0.548E-02
DAV:  17    -0.139125360202E+03   -0.67594E-05   -0.21459E-04  6810   0.815E-02    0.516E-02
DAV:  18    -0.139124684816E+03    0.67539E-03   -0.92047E-03  6765   0.496E-01    0.631E-02
DAV:  19    -0.139124588894E+03    0.95922E-04   -0.59236E-03  7080   0.407E-01    0.595E-02
DAV:  20    -0.139124777609E+03   -0.18872E-03   -0.12265E-03  6765   0.198E-01    0.447E-02
DAV:  21    -0.139124480938E+03    0.29667E-03   -0.93531E-03  6825   0.508E-01    0.468E-02
DAV:  22    -0.139124495207E+03   -0.14269E-04   -0.70279E-03  7155   0.445E-01    0.478E-02
DAV:  23    -0.139124643994E+03   -0.14879E-03   -0.34665E-03  6855   0.318E-01    0.415E-02
DAV:  24    -0.139124796349E+03   -0.15236E-03   -0.19986E-04  6660   0.909E-02    0.284E-02
DAV:  25    -0.139124818082E+03   -0.21733E-04   -0.30805E-05  5295   0.322E-02    0.217E-02
DAV:  26    -0.139124806952E+03    0.11130E-04   -0.20759E-03  6795   0.244E-01    0.191E-02
DAV:  27    -0.139124853169E+03   -0.46217E-04   -0.13135E-04  6960   0.758E-02    0.856E-03
DAV:  28    -0.139124854802E+03   -0.16329E-05   -0.11345E-05  4530   0.196E-02
   1 F= -.13912485E+03 E0= -.13912485E+03  d E =-.139560E-65  mag=     1.0000

 spin component 1
 k-point     3 :       0.5000    0.0000    0.0000
  band No.  band energies     occupation 
     35      -1.1382      1.00000
     36      -0.9993      1.00000
     37      -0.1317      1.00000
     38       1.0442      0.00000
     39       1.6171      0.00000
     40       1.9253      0.00000

 spin component 1
 k-point    16 :       0.0000    0.5000    0.5000
  band No.  band energies     occupation 
     35      -1.2836      1.00000
     36      -0.9723      1.00000
     37      -0.3140      1.00000
     38       0.7701      0.00000
     39       1.6004      0.00000
     40       1.9144      0.00000
```

The thin slab in HSE06, with its cycles, its levels at the two edges and its planar average:

```
       N       E                     dE             d eps       ncg     rms          rms(c)
DAV:   1    -0.503273239286E+02   -0.50327E+02   -0.23097E-05  1488   0.448E-02    0.128E-03
DAV:   2    -0.503273240867E+02   -0.15809E-06   -0.61027E-07  1140   0.617E-03    0.165E-03
DAV:   3    -0.503273241001E+02   -0.13422E-07   -0.22006E-07  1152   0.721E-03    0.222E-03
DAV:   4    -0.503273241550E+02   -0.54880E-07   -0.15531E-07  1176   0.413E-03    0.173E-03
DAV:   5    -0.503273241795E+02   -0.24495E-07   -0.13351E-07  1128   0.394E-03
   1 F= -.50327324E+02 E0= -.50327324E+02  d E =-.138041E-30  mag=     1.0000

 spin component 1
 k-point     6 :       0.5000    0.3333    0.0000
  band No.  band energies     occupation 
     35      -5.3615      1.00000
     36      -5.1978      1.00000
     37      -4.3522      1.00000
     38      -2.2837      0.00000
     39      -1.5638      0.00000
     40      -1.4714      0.00000

 spin component 1
 k-point     4 :       0.0000    0.3333    0.0000
  band No.  band energies     occupation 
     35      -5.3624      1.00000
     36      -5.2004      1.00000
     37      -4.7823      1.00000
     38      -2.4398      0.00000
     39      -1.6151      0.00000
     40      -1.5262      0.00000

−10.94 2.760; −10.44 2.760; −9.94 2.760; −9.44 2.760; −8.94 2.760; −8.44 2.760; −7.94 2.760; −7.44 2.760; −6.94 2.758; −6.44 2.749; −5.94 2.699; −5.44 2.432; −4.94 0.929; −4.44 −1.612; −3.94 −2.125; −3.44 −2.633; −2.94 −5.351; −2.44 −8.370; −1.94 −6.161; −1.44 −3.217; −0.94 −2.247; −0.44 −2.049; 0.06 −0.654; 0.56 −1.496; 1.06 −2.547; 1.56 −3.788; 2.06 −5.597; 2.56 −8.685; 3.06 −6.020; 3.56 −3.899; 4.06 −2.541; 4.56 −1.312; 5.06 1.616; 5.56 2.547; 6.06 2.724; 6.56 2.757; 7.06 2.763; 7.56 2.764; 8.06 2.765; 8.56 2.765; 9.06 2.765; 9.56 2.765; 10.06 2.765; 10.56 2.765; 11.06 2.765
```

The crystal in HSE06:

```
       N       E                     dE             d eps       ncg     rms          rms(c)
DAV:   1    -0.504412147146E+02   -0.50441E+02   -0.23761E+00  5750   0.323E+01    0.492E+00
DAV:   2    -0.501867524490E+02    0.25446E+00   -0.10700E+00  5510   0.190E+01    0.202E+00
DAV:   3    -0.503119752146E+02   -0.12522E+00   -0.39993E-01  5710   0.107E+01    0.210E+00
DAV:   4    -0.502973893815E+02    0.14586E-01   -0.39663E-01  5100   0.163E+01    0.178E+00
DAV:   5    -0.502564446515E+02    0.40945E-01   -0.65598E-02  5390   0.484E+00    0.836E-01
DAV:   6    -0.502546197794E+02    0.18249E-02   -0.24987E-02  5720   0.320E+00    0.327E-01
DAV:   7    -0.502618277053E+02   -0.72079E-02   -0.96176E-03  5750   0.157E+00    0.389E-01
DAV:   8    -0.502589429517E+02    0.28848E-02   -0.21600E-03  5710   0.102E+00    0.182E-01
DAV:   9    -0.502598599377E+02   -0.91699E-03   -0.64265E-03  5250   0.159E+00    0.210E-01
DAV:  10    -0.502601330960E+02   -0.27316E-03   -0.79761E-04  5590   0.218E-01    0.234E-01
DAV:  11    -0.502597546732E+02    0.37842E-03   -0.65576E-05  5540   0.114E-01    0.213E-01
DAV:  12    -0.502597151818E+02    0.39491E-04   -0.17260E-05  5340   0.451E-02    0.203E-01
DAV:  13    -0.502600459875E+02   -0.33081E-03   -0.41959E-05  5780   0.126E-01    0.233E-01
DAV:  14    -0.502586934011E+02    0.13526E-02   -0.19840E-03  5370   0.945E-01    0.274E-02
DAV:  15    -0.502598800227E+02   -0.11866E-02   -0.18404E-03  5890   0.725E-01    0.178E-01
DAV:  16    -0.502601236909E+02   -0.24367E-03   -0.24653E-04  6070   0.193E-01    0.227E-01
DAV:  17    -0.502603798151E+02   -0.25612E-03   -0.67807E-05  5650   0.153E-01    0.266E-01
DAV:  18    -0.502595607303E+02    0.81908E-03   -0.14887E-04  5490   0.254E-01    0.208E-01
DAV:  19    -0.502588256861E+02    0.73504E-03   -0.99749E-04  5550   0.621E-01    0.600E-02
DAV:  20    -0.502590962780E+02   -0.27059E-03   -0.25000E-04  6250   0.208E-01    0.267E-02
DAV:  21    -0.502591345472E+02   -0.38269E-04   -0.15159E-05  5800   0.448E-02    0.234E-02
DAV:  22    -0.502591474620E+02   -0.12915E-04   -0.24919E-05  5480   0.974E-02    0.276E-02
DAV:  23    -0.502593457196E+02   -0.19826E-03   -0.54641E-04  5460   0.494E-01    0.963E-02
DAV:  24    -0.502595026443E+02   -0.15692E-03   -0.14805E-04  6100   0.151E-01    0.136E-01
DAV:  25    -0.502591989161E+02    0.30373E-03   -0.74554E-05  5420   0.185E-01    0.952E-02
DAV:  26    -0.502590868798E+02    0.11204E-03   -0.15818E-04  5590   0.237E-01    0.369E-02
DAV:  27    -0.502591242647E+02   -0.37385E-04   -0.43413E-05  6180   0.958E-02    0.118E-02
DAV:  28    -0.502591342007E+02   -0.99360E-05   -0.23764E-06  3700   0.261E-02    0.631E-03
DAV:  29    -0.502591349543E+02   -0.75363E-06   -0.15694E-06  2980   0.162E-02
   1 F= -.50259135E+02 E0= -.50259135E+02  d E =-.116301E-17  mag=     1.0000

 spin component 1
 k-point     3 :       0.5000    0.0000    0.0000
  band No.  band energies     occupation 
     35      -1.5600      1.00000
     36      -1.4483      1.00000
     37      -0.6035      1.00000
     38       1.4537      0.00000
     39       2.1676      0.00000
     40       2.2838      0.00000

 spin component 1
 k-point    16 :       0.0000    0.5000    0.5000
  band No.  band energies     occupation 
     35      -1.7143      1.00000
     36      -1.4466      1.00000
     37      -1.0831      1.00000
     38       1.2545      0.00000
     39       2.1070      0.00000
     40       2.1969      0.00000
```

| eV | r²SCAN+rVV10+U | HSE06 |
| --- | --- | --- |
| Slab (4×3×1): vacuum level | 2.758 | 2.763 |
| Slab: highest filled level | −3.855 | −4.352 |
| Slab: their difference | 6.613 | 7.115 |
| Crystal (4×4×2): highest filled level | −0.132 | −0.604 |
| Crystal: lowest empty level | 0.770 | 1.254 |
| Crystal: gap on that mesh | 0.902 | 1.858 |

HSE06 changes the ionisation energy by 7.115 − 6.613 = +0.502 eV, and the gap by +0.956 eV, to 1.85. The electron affinity therefore changes by −0.454 eV. These changes are applied to every face, which assumes that the thin slab's levels respond as the crystal's do. As a test, the thin slab's own gap goes from 0.955 to 1.912 eV, a change that differs from the crystal's by 0.001 eV. That is taken as the error of the shift, though it tests the gap and not the valence top alone.

### The alignment

| Face | Ionisation energy, r²SCAN+rVV10+U (eV) | Electron affinity (eV) | Ionisation energy, shifted by HSE06 (eV) | Electron affinity (eV) |
| --- | --- | --- | --- | --- |
| (100) | 6.57 | 5.67 | 7.07 | 5.22 |
| (1 0 −1) | 6.56 | 5.67 | 7.06 | 5.21 |
| (001) | 6.58 | 5.69 | 7.08 | 5.23 |

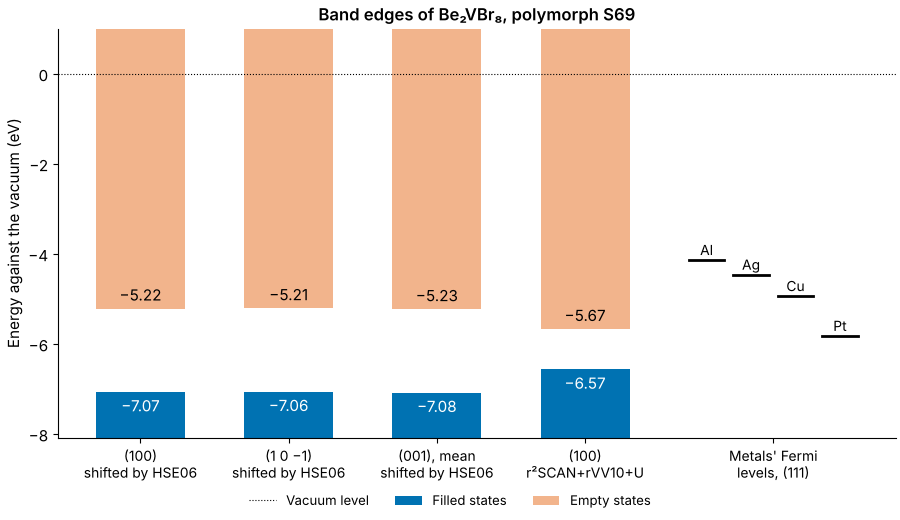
The band edges against the vacuum, face by face, beside the Fermi levels of metals as calculated in r²SCAN+rVV10. A mean is that of a slab's two unlike sides.

In r²SCAN+rVV10+U the (100) slab has no state as much as 0.15 eV inside the crystal's gap, on its k-mesh.

By the Schottky–Mott rule a metal of work function Φ has a barrier of Φ less the affinity for electrons, and of the ionisation energy less Φ for holes. A negative barrier means that carriers spill in. Real interfaces have states of their own, which draw the barriers toward a common value. The metals' work functions come from (111) slabs, calculated in r²SCAN+rVV10 by the same method. For each, the Fermi level and the planar average were:

```
Al, 9 layers, 20×20×1 mesh

 E-fermi :   4.0038     XC(G=0):  -7.6679     alpha+bet : -9.9940

−14.64 8.146; −13.14 8.146; −11.64 8.032; −10.14 3.371; −8.64 −3.695; −7.14 −11.490; −5.64 3.044; −4.14 −6.661; −2.64 −9.401; −1.14 3.188; 0.36 −9.142; 1.86 −6.858; 3.36 3.047; 4.86 −11.383; 6.36 −4.547; 7.86 2.814; 9.36 −13.411; 10.86 7.278; 12.36 8.130; 13.86 8.147; 15.36 8.145
```

So Al has 8.146 − (4.004) = 4.14 eV.

```
Ag, 9 layers, 20×20×1 mesh

 E-fermi :   3.0705     XC(G=0):  -8.9833     alpha+bet : -6.3007

−15.12 7.538; −13.62 7.537; −12.12 7.489; −10.62 5.384; −9.12 −10.134; −7.62 −4.396; −6.12 2.654; −4.62 −13.264; −3.12 0.235; −1.62 −0.237; −0.12 −13.071; 1.38 2.918; 2.88 −5.026; 4.38 −9.917; 5.88 3.656; 7.38 −9.875; 8.88 −4.741; 10.38 3.585; 11.88 7.450; 13.38 7.536; 14.88 7.538
```

So Ag has 7.538 − (3.070) = 4.47 eV.

```
Cu, 10 layers, 22×22×1 mesh

 E-fermi :   1.7365     XC(G=0):  -9.4817     alpha+bet : -7.3724

−14.81 6.679; −13.31 6.674; −11.81 6.627; −10.31 4.255; −8.81 −5.879; −7.31 −8.695; −5.81 −1.137; −4.31 0.255; −2.81 −7.567; −1.31 −7.301; 0.19 0.661; 1.69 −1.623; 3.19 −9.003; 4.69 −5.147; 6.19 1.355; 7.69 −3.765; 9.19 −9.046; 10.69 5.743; 12.19 6.656; 13.69 6.675; 15.19 6.680
```

So Cu has 6.679 − (1.736) = 4.94 eV.

```
Pt, 9 layers, 20×20×1 mesh

 E-fermi :   4.3449     XC(G=0): -10.1580     alpha+bet : -9.2344

−14.69 10.172; −13.19 10.170; −11.69 10.127; −10.19 6.765; −8.69 −10.223; −7.19 −10.721; −5.69 3.965; −4.19 −12.144; −2.69 −10.215; −1.19 3.995; 0.31 −12.902; 1.81 −9.117; 3.31 3.831; 4.81 −13.684; 6.31 −8.427; 7.81 4.113; 9.31 −14.334; 10.81 9.616; 12.31 10.164; 13.81 10.171; 15.31 10.172
```

So Pt has 10.172 − (4.345) = 5.83 eV.

The barriers are those on (100) in the HSE06-shifted levels, whose ionisation energy is 7.07 eV and affinity 5.22 eV. Another face's differ as its edges do.

| Metal | Φ on (111) (eV) | Barrier for electrons (eV) | Barrier for holes (eV) |
| --- | --- | --- | --- |
| Al | 4.14 | −1.08 | 2.93 |
| Ag | 4.47 | −0.75 | 2.60 |
| Cu | 4.94 | −0.28 | 2.13 |
| Pt | 5.83 | 0.61 | 1.24 |

### Result

On (100), the lowest of the faces that give band edges in DFT, the ionisation energy is 7.07 ± 0.01 eV and the electron affinity 5.22 ± 0.01 eV in the HSE06-shifted levels, with a gap of 1.85 eV. The error in eV is 0.003 for the inner cores' scatter, 0.001 for the last step of the relaxation, 0.008 for the mesh and 0.001 for the hybrid's shift, which combine as √(0.003² + 0.001² + 0.008² + 0.001²) = 0.009, and leaves out the functional's own. In r²SCAN+rVV10+U they are 6.57 and 5.67 eV. In the HSE06-shifted levels they are 7.06 and 5.21 eV on (1 0 −1) and 7.08 and 5.23 eV on (001).

By the Schottky–Mott rule, which ignores the interface's own states, the barrier for electrons from Al is none, and that for holes from Pt is 1.24 eV. Water's redox levels weren't simulated, so nothing is claimed about splitting it.

### Limits

The faces are clean and in vacuum. Water, adsorbates or another termination add dipoles, which would move these levels. Spin–orbit coupling is left out, and would move an edge that lies on a heavy element. An edge that lies in a shell with a U moves with that U, whose own error isn't in the bar, and multiplets are left out. (001) is at PET-OMat's geometry, whose error in the dipole isn't in the error bar.

In DFT 1 moment on (001) ended over 0.7 μB from the crystal's, so the levels there may be those of another spin or charge state.

Further known sources of error: the choice of spin order or orbital filling.

## Adsorption of small molecules on Be₂VBr₈, polymorph S69

### Set-up

The slabs are cut from polymorph S69, as DFT relaxed it. Its indices are those of the surface energies.

The adsorption energy is E = E_both − E_slab − E_molecule, which is negative where the molecule binds. It bears on how the crystal takes to air, and on its use as a sensor or a catalyst.

The face is (100), on its best cut. It is in a slab of 66 atoms whose surface cell is 11.09 by 11.04 Å at 90.0°, with one molecule in it. The sites are searched in PET-MAD, an open machine-learned potential trained on r²SCAN, with the D3 dispersion correction added. In each try the molecule is turned at random, lowered at a random place until it touches, and relaxed together with 12 of the slab's atoms. Those over 4 Å under the top are held. So are the magnetic atoms and their nearest neighbours, out to 1.15 times each one's shortest distance, where PET-OMat had relaxed them, since PET-MAD has no spin. Any binding to them is therefore unsure, in either direction. Water is also started split, as OH and H. A molecule counts as split if its own bonds have changed. After each try the molecule is taken away and the face relaxed again. If that lies over 0.05 eV under the clean face, the molecule has also set off a change of the face, and E_slab is the changed face's energy. A try doesn't count if it gains over 6 eV, if it only swaps an H with the slab, or if the molecule or a piece of it ends over 4.5 Å from the slab.

### The search

PET-MAD returned −258.0813 eV for the clean slab, and the following for the molecules alone.

| Molecule | Energy (eV) | Bonds (Å) |
| --- | --- | --- |
| H₂O | −15.3019 | O–H 0.96, O–H 0.96 |
| CO₂ | −24.7570 | C–O 1.16, C–O 1.16 |
| CO | −16.0395 | O–C 1.13 |
| NH₃ | −20.7768 | N–H 1.01, N–H 1.01, N–H 1.01 |

#### H₂O

The contacts are the shortest distance from each of the molecule's elements to the slab, and name the molecule's atom first. The height is its mean above the face's outermost atom.

| Started | Ended | Energy (eV) | E_slab (eV) | Adsorption energy (eV) | Its bonds (Å) | Closest contacts (Å) | Height (Å) | Face's largest move (Å) | Counts |
| --- | --- | --- | --- | --- | --- | --- | --- | --- | --- |
| split | split | −274.2931 | −258.0813 | −0.910 | O–H 0.97 | H–Br 1.44, O–Be 1.57 | −2.05 | 2.57 | yes |
| split | whole | −273.8462 | −258.0813 | −0.463 | O–H 0.96, O–H 1.01 | O–Be 1.60, H–Br 2.00 | −0.40 | 1.70 | yes |
| split | whole | −273.8145 | −258.0813 | −0.431 | O–H 0.96, O–H 1.01 | O–Be 1.61, H–Br 2.00 | −0.50 | 2.00 | yes |
| whole | whole | −273.6089 | −258.0813 | −0.226 | O–H 0.96, O–H 0.96 | H–Br 2.82, O–Br 3.21 | 1.85 | 0.07 | yes |
| whole | whole | −273.6060 | −258.0813 | −0.223 | O–H 0.96, O–H 0.96 | H–Br 2.71, O–Br 3.28 | 1.97 | 0.06 | yes |
| split | whole | −273.6010 | −258.0813 | −0.218 | O–H 0.96, O–H 0.96 | H–Br 2.77, O–Br 3.28 | 2.02 | 0.10 | yes |
| whole | whole | −273.5885 | −258.0813 | −0.205 | O–H 0.96, O–H 0.96 | H–Br 2.69, O–Br 3.25 | 1.98 | 0.08 | yes |
| split | whole | −273.5836 | −258.0813 | −0.200 | O–H 0.96, O–H 0.96 | H–Br 2.75, O–Br 3.26 | 2.06 | 0.07 | yes |
| whole | whole | −273.5819 | −258.0813 | −0.199 | O–H 0.96, O–H 0.96 | H–Br 2.84, O–Br 3.26 | 2.08 | 0.06 | yes, though still falling |
| split | whole | −273.5735 | −258.0813 | −0.190 | O–H 0.96, O–H 0.96 | H–Br 3.01, O–Br 3.23 | 2.09 | 0.06 | yes |
| whole | whole | −273.5590 | −258.0813 | −0.176 | O–H 0.96, O–H 0.96 | H–Br 2.92, O–Br 3.52 | 1.97 | 0.05 | yes |
| whole | whole | −273.5577 | −258.0813 | −0.174 | O–H 0.96, O–H 0.96 | H–Br 3.21, O–Br 3.31 | 2.20 | 0.06 | yes |
| whole | whole | −273.5073 | −258.0813 | −0.124 | O–H 0.96, O–H 0.96 | H–Br 3.11, O–Br 3.50 | 2.63 | 0.07 | yes |
| whole | whole | −273.4948 | −258.0813 | −0.112 | O–H 0.96, O–H 0.96 | H–Br 2.70, O–Br 3.63 | 2.58 | 0.09 | yes |
| split | whole | −273.4875 | −258.0813 | −0.104 | O–H 0.96, O–H 0.96 | H–Br 2.64, O–Br 3.45 | 2.72 | 0.06 | yes |
| whole | whole | −273.4869 | −258.0813 | −0.104 | O–H 0.96, O–H 0.96 | H–Br 2.79, O–Br 3.56 | 2.79 | 0.07 | yes |
| whole | whole | −273.4786 | −258.0813 | −0.095 | O–H 0.96, O–H 0.96 | H–Br 2.71, O–Br 3.57 | 2.60 | 0.16 | yes |
| whole | whole | −273.4786 | −258.0813 | −0.095 | O–H 0.96, O–H 0.96 | H–Br 2.72, O–Br 3.66 | 2.89 | 0.09 | yes |
| whole | whole | −273.4784 | −258.0813 | −0.095 | O–H 0.96, O–H 0.96 | H–Br 3.09, O–Br 3.46 | 2.42 | 0.04 | yes |
| whole | whole | −273.4761 | −258.0813 | −0.093 | O–H 0.96, O–H 0.96 | H–Br 2.91, O–Br 3.51 | 2.66 | 0.02 | yes |
| whole | whole | −273.4448 | −258.0813 | −0.062 | O–H 0.96, O–H 0.96 | H–Br 3.04, O–Br 3.51 | 3.24 | 0.06 | yes |
| split | split | −273.3267 | −258.0813 | 0.057 | O–H 0.96 | O–Be 1.56, H–Br 1.64 | −0.18 | 1.16 | yes |
| split | split | −272.6659 | −258.0813 | 0.717 | O–H 0.95 | O–Be 1.46, H–Br 1.48 | 0.30 | 1.71 | yes |
| split | split | −272.5014 | −258.0813 | 0.882 | O–H 0.95 | O–Be 1.44, H–Br 1.45 | 0.09 | 2.20 | yes |
| split | split | −270.1007 | −258.0813 | 3.283 | O–H 0.97 | H–Br 1.49, O–V 2.35 | 0.54 | 0.14 | yes, though still falling |
| split | split | −269.4799 | −258.0813 | 3.903 | O–H 0.98 | H–Br 1.52, O–Br 2.39 | 0.88 | 0.73 | yes, though still falling |
| split | split | −269.2676 | −258.0813 | 4.116 | O–H 0.97 | H–Br 1.46, O–Br 2.42 | 1.29 | 0.02 | yes |
| split | split | −269.2314 | −258.0813 | 4.152 | O–H 0.97 | H–Br 1.53, O–Br 2.15 | 0.58 | 0.06 | yes |

#### CO₂

| Started | Ended | Energy (eV) | E_slab (eV) | Adsorption energy (eV) | Its bonds (Å) | Closest contacts (Å) | Height (Å) | Face's largest move (Å) | Counts |
| --- | --- | --- | --- | --- | --- | --- | --- | --- | --- |
| whole | whole | −283.2093 | −258.0813 | −0.371 | C–O 1.16, C–O 1.16 | O–Br 3.35, C–Br 3.55 | 2.74 | 0.08 | yes |
| whole | whole | −283.2077 | −258.0813 | −0.369 | C–O 1.16, C–O 1.16 | O–Br 3.47, C–Br 3.59 | 2.76 | 0.09 | yes |
| whole | whole | −283.2032 | −258.0813 | −0.365 | C–O 1.16, C–O 1.16 | O–Br 3.38, C–Br 3.45 | 2.59 | 0.08 | yes |
| whole | whole | −283.2028 | −258.0813 | −0.364 | C–O 1.16, C–O 1.16 | O–Br 3.39, C–Br 3.46 | 2.61 | 0.12 | yes |
| whole | whole | −283.2023 | −258.0813 | −0.364 | C–O 1.16, C–O 1.16 | O–Br 3.43, C–Br 3.52 | 2.66 | 0.08 | yes |
| whole | whole | −283.2009 | −258.0813 | −0.363 | C–O 1.16, C–O 1.16 | C–Br 3.45, O–Br 3.51 | 2.79 | 0.07 | yes |
| whole | whole | −283.1986 | −258.0813 | −0.360 | C–O 1.16, C–O 1.16 | O–Br 3.46, C–Br 3.49 | 2.77 | 0.07 | yes |
| whole | whole | −283.1963 | −258.0813 | −0.358 | C–O 1.16, C–O 1.16 | O–Br 3.40, C–Br 3.63 | 2.90 | 0.06 | yes |
| whole | whole | −283.1804 | −258.0813 | −0.342 | C–O 1.16, C–O 1.16 | C–Br 3.48, O–Br 3.57 | 2.80 | 0.05 | yes |
| whole | whole | −283.1795 | −258.0813 | −0.341 | C–O 1.16, C–O 1.16 | O–Br 3.34, C–Br 3.50 | 2.74 | 0.05 | yes |
| whole | whole | −283.1748 | −258.0813 | −0.336 | C–O 1.16, C–O 1.16 | O–Br 3.45, C–Br 3.58 | 3.12 | 0.11 | yes |
| whole | whole | −283.1482 | −258.0813 | −0.310 | C–O 1.16, C–O 1.16 | O–Br 3.54, C–Br 3.56 | 2.92 | 0.08 | yes |
| whole | whole | −283.1447 | −258.0813 | −0.306 | C–O 1.16, C–O 1.16 | C–Br 3.42, O–Br 3.49 | 2.84 | 0.07 | yes |
| whole | whole | −283.1150 | −258.0813 | −0.277 | C–O 1.16, C–O 1.16 | C–Br 3.45, O–Br 3.56 | 3.41 | 0.03 | yes |

#### CO

| Started | Ended | Energy (eV) | E_slab (eV) | Adsorption energy (eV) | Its bonds (Å) | Closest contacts (Å) | Height (Å) | Face's largest move (Å) | Counts |
| --- | --- | --- | --- | --- | --- | --- | --- | --- | --- |
| whole | whole | −274.3033 | −258.0813 | −0.182 | O–C 1.13 | C–Br 3.52, O–Br 3.62 | 2.55 | 0.06 | yes |
| whole | whole | −274.2959 | −258.0813 | −0.175 | O–C 1.13 | O–Br 3.36, C–Br 3.71 | 2.59 | 0.07 | yes |
| whole | whole | −274.2923 | −258.0813 | −0.171 | O–C 1.13 | O–Br 3.58, C–Br 3.74 | 2.93 | 0.05 | yes |
| whole | whole | −274.2866 | −258.0813 | −0.166 | O–C 1.13 | O–Br 3.51, C–Br 3.62 | 2.64 | 0.05 | yes |
| whole | whole | −274.2779 | −258.0813 | −0.157 | O–C 1.13 | C–Br 3.68, O–Br 3.73 | 2.94 | 0.07 | yes |
| whole | whole | −274.2761 | −258.0813 | −0.155 | O–C 1.13 | C–Br 3.72, O–Br 3.75 | 2.97 | 0.06 | yes |
| whole | whole | −274.2711 | −258.0813 | −0.150 | O–C 1.13 | C–Br 3.56, O–Br 3.59 | 2.66 | 0.06 | yes |
| whole | whole | −274.2690 | −258.0813 | −0.148 | O–C 1.13 | O–Br 3.55, C–Br 3.57 | 2.63 | 0.05 | yes |
| whole | whole | −274.2569 | −258.0813 | −0.136 | O–C 1.13 | O–Br 3.51, C–Br 3.75 | 3.00 | 0.05 | yes |
| whole | whole | −274.2509 | −258.0813 | −0.130 | O–C 1.13 | C–Br 3.59, O–Br 3.60 | 2.87 | 0.04 | yes |
| whole | whole | −274.2482 | −258.0813 | −0.127 | O–C 1.13 | C–Br 3.64, O–Br 3.76 | 3.22 | 0.06 | yes |
| whole | whole | −274.2422 | −258.0813 | −0.121 | O–C 1.13 | O–Br 3.49, C–Br 3.70 | 2.97 | 0.06 | yes |
| whole | whole | −274.2418 | −258.0813 | −0.121 | O–C 1.13 | O–Br 3.60, C–Br 3.62 | 2.99 | 0.08 | yes |
| whole | whole | −274.2294 | −258.0813 | −0.109 | O–C 1.13 | C–Br 3.54, O–Br 3.71 | 3.55 | 0.04 | yes |

#### NH₃

| Started | Ended | Energy (eV) | E_slab (eV) | Adsorption energy (eV) | Its bonds (Å) | Closest contacts (Å) | Height (Å) | Face's largest move (Å) | Counts |
| --- | --- | --- | --- | --- | --- | --- | --- | --- | --- |
| whole | whole | −279.0740 | −258.0813 | −0.216 | N–H 1.01, N–H 1.01, N–H 1.01 | H–Br 2.97, N–Br 3.32 | 2.36 | 0.09 | yes |
| whole | whole | −279.0695 | −258.0813 | −0.211 | N–H 1.01, N–H 1.01, N–H 1.01 | H–Br 3.06, N–Br 3.30 | 2.45 | 0.10 | yes |
| whole | whole | −279.0475 | −258.0813 | −0.189 | N–H 1.01, N–H 1.01, N–H 1.01 | H–Br 3.02, N–Br 3.25 | 2.54 | 0.08 | yes |
| whole | whole | −279.0365 | −258.0813 | −0.178 | N–H 1.01, N–H 1.01, N–H 1.01 | H–Br 2.98, N–Br 3.30 | 2.63 | 0.09 | yes |
| whole | whole | −279.0084 | −258.0813 | −0.150 | N–H 1.01, N–H 1.01, N–H 1.01 | H–Br 3.22, N–Br 3.28 | 2.95 | 0.05 | yes |
| whole | whole | −278.9969 | −258.0813 | −0.139 | N–H 1.01, N–H 1.01, N–H 1.01 | H–Br 3.00, N–Br 3.52 | 2.14 | 0.06 | yes |
| whole | whole | −278.9808 | −258.0813 | −0.123 | N–H 1.01, N–H 1.01, N–H 1.01 | H–Br 3.12, N–Br 3.56 | 2.53 | 0.04 | yes |
| whole | whole | −278.9769 | −258.0813 | −0.119 | N–H 1.01, N–H 1.01, N–H 1.01 | H–Br 3.15, N–Br 3.54 | 2.57 | 0.07 | yes |
| whole | whole | −278.9421 | −258.0813 | −0.084 | N–H 1.01, N–H 1.01, N–H 1.01 | H–Br 3.08, N–Br 4.00 | 3.37 | 0.07 | yes |
| whole | whole | −278.9366 | −258.0813 | −0.078 | N–H 1.01, N–H 1.01, N–H 1.01 | H–Br 3.19, N–Br 3.55 | 3.10 | 0.10 | yes |
| whole | whole | −278.9317 | −258.0813 | −0.074 | N–H 1.01, N–H 1.01, N–H 1.01 | H–Br 3.10, N–Br 3.79 | 3.21 | 0.07 | yes |
| whole | whole | −278.9290 | −258.0813 | −0.071 | N–H 1.01, N–H 1.01, N–H 1.01 | H–Br 3.00, N–Br 3.66 | 2.66 | 0.03 | yes |
| whole | whole | −278.9180 | −258.0813 | −0.060 | N–H 1.01, N–H 1.01, N–H 1.01 | H–Br 3.22, N–Br 3.69 | 3.15 | 0.08 | yes |
| whole | whole | −278.9110 | −258.0813 | −0.053 | N–H 1.01, N–H 1.01, N–H 1.01 | H–Br 2.90, N–Br 3.71 | 3.56 | 0.03 | yes |

For the most strongly bound try, H₂O, split, E = −274.2931 − (−258.0813) − (−15.3019) = −0.910 eV.

### The check in DFT

These lowest tries are run as they are in r²SCAN+rVV10+U, with a dipole correction, a 600 eV cutoff and a 2×2×1 mesh. Forces remain, since DFT relaxes nothing here and the held atoms never moved. All the spins start parallel. No other order or filling of the orbitals was tried in the slabs. U is 1.9 eV on V, as calculated for this crystal. The crystal's cell and atoms were relaxed without U, and are kept. For the clean slab VASP printed:

```
       N       E                     dE             d eps       ncg     rms          rms(c)
DAV:   1    -0.836824186208E+03   -0.83682E+03   -0.17976E+01  8144   0.292E+01    0.160E+01
DAV:   2    -0.833368595082E+03    0.34556E+01   -0.55524E+00  7728   0.417E+01    0.640E+00
DAV:   3    -0.833251125447E+03    0.11747E+00   -0.17069E+00  8384   0.743E+00    0.410E+00
DAV:   4    -0.833297300803E+03   -0.46175E-01   -0.16333E-01  8528   0.275E+00    0.319E+00
DAV:   5    -0.833406650483E+03   -0.10935E+00   -0.26178E-01  8272   0.357E+00    0.138E+00
DAV:   6    -0.833437978799E+03   -0.31328E-01   -0.10183E-01  8456   0.132E+00    0.798E-01
DAV:   7    -0.833453584287E+03   -0.15605E-01   -0.17525E-02  8392   0.883E-01    0.435E-01
DAV:   8    -0.833455716178E+03   -0.21319E-02   -0.10718E-02  8504   0.672E-01    0.225E-01
DAV:   9    -0.833456172208E+03   -0.45603E-03   -0.19559E-03  7992   0.235E-01    0.977E-02
DAV:  10    -0.833456093981E+03    0.78227E-04   -0.55981E-04  5776   0.151E-01    0.564E-02
DAV:  11    -0.833456105620E+03   -0.11639E-04   -0.43502E-04  4632   0.117E-01
   1 F= -.83345611E+03 E0= -.83345611E+03  d E =-.299946E-69  mag=     6.0000

  FREE ENERGIE OF THE ION-ELECTRON SYSTEM (eV)
  ---------------------------------------------------
  free  energy   TOTEN  =      -833.45610562 eV

  energy  without entropy=     -833.45610562  energy(sigma->0) =     -833.45610562

 dipolmoment           0.000000      0.000000      0.035097 electrons x Angstroem
```

With H₂O, split:

```
       N       E                     dE             d eps       ncg     rms          rms(c)
DAV:   1    -0.852454598369E+03   -0.85245E+03   -0.13295E+01  7728   0.302E+01    0.193E+01
DAV:   2    -0.849963977331E+03    0.24906E+01   -0.18702E+01  7856   0.308E+01    0.146E+01
DAV:   3    -0.848969694313E+03    0.99428E+00   -0.67313E+00  8360   0.166E+01    0.538E+00
DAV:   4    -0.849014662797E+03   -0.44968E-01   -0.13211E+00  8824   0.412E+00    0.427E+00
DAV:   5    -0.849145195892E+03   -0.13053E+00   -0.12464E-01  8912   0.246E+00    0.328E+00
DAV:   6    -0.849275039432E+03   -0.12984E+00   -0.12699E-01  8768   0.266E+00    0.171E+00
DAV:   7    -0.849309335333E+03   -0.34296E-01   -0.88675E-02  8920   0.186E+00    0.874E-01
DAV:   8    -0.849321625843E+03   -0.12291E-01   -0.16141E-02  9040   0.681E-01    0.558E-01
DAV:   9    -0.849327112086E+03   -0.54862E-02   -0.19089E-02  8560   0.883E-01    0.340E-01
DAV:  10    -0.849327418897E+03   -0.30681E-03   -0.66487E-03  8352   0.434E-01    0.217E-01
DAV:  11    -0.849327735186E+03   -0.31629E-03   -0.15407E-03  7352   0.237E-01    0.176E-01
DAV:  12    -0.849328064343E+03   -0.32916E-03   -0.13025E-03  6064   0.240E-01    0.138E-01
DAV:  13    -0.849328507343E+03   -0.44300E-03   -0.17494E-03  6968   0.154E-01    0.130E-01
DAV:  14    -0.849328596287E+03   -0.88944E-04   -0.36924E-04  4736   0.926E-02    0.129E-01
DAV:  15    -0.849328392385E+03    0.20390E-03   -0.99180E-05  3384   0.902E-02    0.129E-01
DAV:  16    -0.849327505095E+03    0.88729E-03   -0.14929E-03  5144   0.177E-01    0.134E-01
DAV:  17    -0.849328320061E+03   -0.81497E-03   -0.89033E-04  4056   0.190E-01    0.138E-01
DAV:  18    -0.849325013879E+03    0.33062E-02   -0.18074E-02  6672   0.545E-01    0.102E-01
DAV:  19    -0.849325302588E+03   -0.28871E-03   -0.30182E-03  6896   0.163E-01    0.996E-02
DAV:  20    -0.849325322645E+03   -0.20056E-04   -0.16485E-04  4512   0.859E-02
   1 F= -.84932532E+03 E0= -.84932532E+03  d E =-.150789E-25  mag=     6.0000

  FREE ENERGIE OF THE ION-ELECTRON SYSTEM (eV)
  ---------------------------------------------------
  free  energy   TOTEN  =      -849.32532264 eV

  energy  without entropy=     -849.32532264  energy(sigma->0) =     -849.32532264

 dipolmoment           0.000000      0.000000     -0.178841 electrons x Angstroem

 POSITION                                       TOTAL-FORCE (eV/Angst)
 -----------------------------------------------------------------------------------
      4.19868      1.57281     20.82739        -0.007209     -0.044035      0.005128
      5.89768      2.25160     22.54250        -0.029840     -0.008740      0.014824
      0.05164      8.27934      8.86959        -0.007613     -0.002263     -0.026063
      2.82379      8.27992      8.87284         0.003295     -0.006654     -0.026151
      2.82361     11.03856     14.16278         0.007264      0.001830     -0.012405
      0.05304     11.03856     14.16278        -0.009307      0.001999     -0.009735
      0.06608      2.70218     19.46945        -0.004343      0.024516     -0.004784
      2.92829      2.72935     19.33353         0.075094     -0.002763      0.018191
      5.59427      8.27934      8.86959        -0.005774     -0.002403     -0.025041
      8.36641      8.27992      8.87284         0.003497     -0.005332     -0.026073
      8.36623     11.03856     14.16278         0.006353      0.006257     -0.013589
      5.59567     11.03856     14.16278        -0.004646      0.001393     -0.012492
      5.39654      2.73486     19.29874        -0.036382     -0.027241      0.028715
      8.29347      2.68445     19.44719        -0.009454      0.032201      0.013789
      4.17614      2.02455     19.97367        -0.036297      0.069643     -0.031816
      5.47707      2.75657      8.86192         0.023209      0.013550     -0.064942
      2.70539      5.51625     14.16278        -0.014887     -0.015343     -0.009420
      5.47707      8.27594     19.46363         0.022116     -0.073177      0.010280
     11.01969      2.75657      8.86192         0.026339      0.014285     -0.065019
      8.24802      5.51625     14.16278        -0.006032     -0.020749     -0.020160
     11.01969      8.27594     19.46363         0.000608     -0.056116     -0.012426
      1.22429      1.43375      7.51135        -0.004578     -0.024188     -0.087804
      4.19718      4.15122      7.57762        -0.002979      0.027133     -0.098637
      4.20572      9.44424      7.63156        -0.016971     -0.021249      0.029083
      1.43990      7.06470      7.68101         0.008412      0.015072      0.038840
      1.43759      9.50003     10.05430         0.004689      0.014292      0.000542
      4.21082      7.11335     10.10478        -0.015267     -0.007914     -0.012685
      4.19626      1.37570     10.15873        -0.018012     -0.035135      0.116442
      1.22051      4.07998     10.21002         0.020477      0.007926      0.094791
      3.99730      4.19259     12.82576         0.178450     -0.042923     -0.039496
      1.41961      6.90008     12.87853        -0.176044      0.032416     -0.035185
      1.43863      1.16570     12.93331         0.008002     -0.003170     -0.001914
      4.21047      9.81276     12.98542        -0.012989      0.012783      0.009318
      4.21047      1.21975     15.34013        -0.005789     -0.018223     -0.001166
      1.43863      9.86680     15.39224         0.004696     -0.006076      0.009965
      1.41961      4.13243     15.44702        -0.214333     -0.029658      0.008910
      3.99730      6.83991     15.49979         0.184202      0.070141      0.007827
      1.22050      6.95252     18.11553         0.005319      0.010367     -0.065287
      4.19626      9.65680     18.16682        -0.036635      0.037290     -0.096925
      4.16595      4.02845     18.00998         0.000380      0.023220     -0.025538
      1.43507      1.49377     18.25626        -0.031377     -0.003466     -0.029076
      1.52837      3.84760     20.64943        -0.028884     -0.011704      0.009152
      4.91509      1.40700     23.16042         0.058554      0.022136     -0.028279
      4.19718      6.88128     20.74793        -0.028933      0.003457      0.121336
      1.22430      9.59875     20.81420         0.020160      0.037077      0.135391
      6.76692      1.43375      7.51135        -0.005936     -0.018465     -0.089882
      9.73981      4.15122      7.57762        -0.003155      0.032728     -0.096614
      9.74834      9.44424      7.63156        -0.016099     -0.020891      0.028011
      6.98252      7.06470      7.68101         0.007518      0.014754      0.038627
      6.98021      9.50003     10.05430         0.002983      0.013403     -0.000481
      9.75345      7.11335     10.10478        -0.013383     -0.009157     -0.011502
      9.73888      1.37570     10.15873        -0.018243     -0.040086      0.112262
      6.76314      4.07998     10.21002         0.015828      0.002280      0.099389
      9.53992      4.19259     12.82576         0.190395     -0.015675     -0.055735
      6.96224      6.90008     12.87853        -0.194832      0.010527     -0.052903
      6.98125      1.16570     12.93331         0.000559     -0.007972     -0.002961
      9.75309      9.81276     12.98542        -0.008525      0.018002      0.012838
      9.75309      1.21975     15.34013         0.000941     -0.009564      0.016395
      6.98125      9.86680     15.39224        -0.001868     -0.004636      0.013230
      6.96224      4.13243     15.44702        -0.174158     -0.004162      0.049327
      9.53993      6.83991     15.49979         0.207493      0.008024      0.067970
      6.76313      6.95252     18.11553         0.018859      0.056974     -0.073753
      9.73888      9.65680     18.16682        -0.011646      0.020942     -0.100509
      9.71405      3.90279     18.29563         0.023150     -0.013625     -0.000268
      6.90885      1.50685     18.23323         0.056339     -0.002358     -0.006646
      6.81974      3.84668     20.64608         0.047492     -0.023898      0.007291
      9.70938      1.55437     20.69075        -0.017035     -0.017680      0.008901
      9.73981      6.88128     20.74793        -0.013852     -0.026472      0.125099
      6.76692      9.59875     20.81420         0.010632      0.026540      0.121498
 -----------------------------------------------------------------------------------
    total drift:                                0.082852      0.011314      0.214441
```

For H₂O alone:

```
  FREE ENERGIE OF THE ION-ELECTRON SYSTEM (eV)
  ---------------------------------------------------
  free  energy   TOTEN  =       -15.06444121 eV

  energy  without entropy=      -15.06444121  energy(sigma->0) =      -15.06444121
```

So E = −849.3253 − (−833.4561) − (−15.0644) = −0.805 eV, against PET-MAD's −0.910. The largest force on the molecule's atoms is 0.08 eV/Å.

With H₂O:

```
       N       E                     dE             d eps       ncg     rms          rms(c)
DAV:   1    -0.854602182852E+03   -0.85460E+03   -0.16424E+01  7904   0.342E+01    0.233E+01
DAV:   2    -0.851234701935E+03    0.33675E+01   -0.29544E+01  7440   0.640E+01    0.223E+01
DAV:   3    -0.848520511689E+03    0.27142E+01   -0.12574E+01  8384   0.192E+01    0.530E+00
DAV:   4    -0.848898567823E+03   -0.37806E+00   -0.92385E-01  8576   0.582E+00    0.321E+00
DAV:   5    -0.848971741271E+03   -0.73173E-01   -0.17765E-01  8880   0.283E+00    0.205E+00
DAV:   6    -0.849017780949E+03   -0.46040E-01   -0.12210E-01  8768   0.222E+00    0.104E+00
DAV:   7    -0.849031673504E+03   -0.13893E-01   -0.48565E-02  8800   0.957E-01    0.721E-01
DAV:   8    -0.849043073534E+03   -0.11400E-01   -0.20562E-02  8616   0.795E-01    0.459E-01
DAV:   9    -0.849046980988E+03   -0.39075E-02   -0.14562E-02  8848   0.557E-01    0.396E-01
DAV:  10    -0.849050329319E+03   -0.33483E-02   -0.55762E-03  7416   0.394E-01    0.367E-01
DAV:  11    -0.849056026658E+03   -0.56973E-02   -0.17651E-02  8120   0.598E-01    0.345E-01
DAV:  12    -0.849058172739E+03   -0.21461E-02   -0.47781E-03  7344   0.293E-01    0.340E-01
DAV:  13    -0.849061503897E+03   -0.33312E-02   -0.62722E-03  6064   0.354E-01    0.330E-01
DAV:  14    -0.849071356882E+03   -0.98530E-02   -0.10095E-01  8176   0.142E+00    0.320E-01
DAV:  15    -0.849071577225E+03   -0.22034E-03   -0.93316E-03  8016   0.418E-01    0.301E-01
DAV:  16    -0.849078229959E+03   -0.66527E-02   -0.39975E-02  7616   0.901E-01    0.286E-01
DAV:  17    -0.849082712406E+03   -0.44824E-02   -0.25529E-02  8184   0.643E-01    0.273E-01
DAV:  18    -0.849086309849E+03   -0.35974E-02   -0.17862E-02  7416   0.541E-01    0.263E-01
DAV:  19    -0.849086202908E+03    0.10694E-03   -0.13319E-03  6720   0.132E-01    0.256E-01
DAV:  20    -0.849086857987E+03   -0.65508E-03   -0.81214E-04  4840   0.200E-01    0.230E-01
DAV:  21    -0.849087486902E+03   -0.62891E-03   -0.12440E-02  8072   0.568E-01    0.234E-01
DAV:  22    -0.849084694638E+03    0.27923E-02   -0.10569E-02  7720   0.514E-01    0.223E-01
DAV:  23    -0.849086807265E+03   -0.21126E-02   -0.61568E-03  5848   0.435E-01    0.256E-01
DAV:  24    -0.849087343320E+03   -0.53605E-03   -0.16824E-03  6168   0.167E-01    0.263E-01
DAV:  25    -0.849087180876E+03    0.16244E-03   -0.20609E-04  4088   0.921E-02    0.264E-01
DAV:  26    -0.849087295880E+03   -0.11500E-03   -0.36302E-04  3744   0.114E-01    0.274E-01
DAV:  27    -0.849086528955E+03    0.76692E-03   -0.41203E-04  3920   0.143E-01    0.273E-01
DAV:  28    -0.849086623320E+03   -0.94365E-04   -0.10274E-04  3728   0.561E-02    0.275E-01
DAV:  29    -0.849086640575E+03   -0.17255E-04   -0.32439E-05  3240   0.626E-02
   1 F= -.84908664E+03 E0= -.84908664E+03  d E =-.101730E-37  mag=     6.0000

  FREE ENERGIE OF THE ION-ELECTRON SYSTEM (eV)
  ---------------------------------------------------
  free  energy   TOTEN  =      -849.08664057 eV

  energy  without entropy=     -849.08664057  energy(sigma->0) =     -849.08664057

 dipolmoment           0.000000      0.000000     -0.155188 electrons x Angstroem

 POSITION                                       TOTAL-FORCE (eV/Angst)
 -----------------------------------------------------------------------------------
     10.17312      3.62885     21.91969        -0.017357      0.016524      0.072078
      0.59169      4.01330     21.50743         0.044334      0.034120     -0.000542
      0.05164      8.27934      8.86959        -0.000440     -0.000179     -0.026219
      2.82379      8.27992      8.87284         0.000497     -0.001924     -0.026220
      2.82361     11.03856     14.16278         0.000381      0.004594     -0.002340
      0.05304     11.03856     14.16278        -0.001812     -0.004423     -0.003792
     10.58683      2.80462     19.93499         0.043140      0.021309      0.020477
      2.94207      2.90446     20.21195        -0.009717      0.023880      0.040477
      5.59427      8.27934      8.86959         0.000094      0.000491     -0.026471
      8.36641      8.27992      8.87284        -0.005469     -0.002191     -0.025512
      8.36623     11.03856     14.16278         0.006315     -0.002251     -0.006965
      5.59567     11.03856     14.16278        -0.008679     -0.001292     -0.003072
      5.45584      2.71784     19.44811        -0.011087      0.033141      0.012777
      8.06853      2.68941     19.32294         0.035473      0.014793      0.011280
     10.74613      3.81523     21.16872        -0.028544     -0.050766     -0.015638
      5.47707      2.75657      8.86192         0.018905      0.008935     -0.069916
      2.70539      5.51625     14.16278        -0.002679     -0.011357      0.012084
      5.47707      8.27594     19.46363        -0.059897     -0.060704      0.069572
     11.01969      2.75657      8.86192         0.018293      0.012150     -0.067341
      8.24802      5.51625     14.16278        -0.017102      0.002488     -0.005355
     11.01969      8.27594     19.46363         0.029235      0.010237      0.054335
      1.22429      1.43375      7.51135         0.023120     -0.047467     -0.025156
      4.19718      4.15122      7.57762         0.000381      0.044748     -0.069412
      4.20572      9.44424      7.63156        -0.013784     -0.020306      0.031527
      1.43990      7.06470      7.68101         0.006153      0.011234      0.036040
      1.43759      9.50003     10.05430         0.000384      0.016777     -0.004471
      4.21082      7.11335     10.10478        -0.007324     -0.017586     -0.006420
      4.19626      1.37570     10.15873        -0.018426     -0.059641      0.087261
      1.22051      4.07998     10.21002         0.051176      0.044102      0.045895
      3.99730      4.19259     12.82576         0.083159     -0.098006     -0.084695
      1.41961      6.90008     12.87853        -0.080766      0.091070     -0.069916
      1.43863      1.16570     12.93331         0.005772      0.013169     -0.004504
      4.21047      9.81276     12.98542        -0.005053     -0.000013      0.014203
      4.21047      1.21975     15.34013        -0.046261     -0.000495     -0.025636
      1.43863      9.86680     15.39224         0.006497      0.029781      0.030389
      1.41961      4.13243     15.44702        -0.090978     -0.125279      0.110090
      3.99730      6.83991     15.49979         0.084646      0.069408      0.086560
      1.22050      6.95252     18.11553         0.044783     -0.099114     -0.013561
      4.19626      9.65680     18.16682        -0.059855      0.069454     -0.082791
      3.94865      3.94831     18.51261         0.019164     -0.014198      0.003326
      1.28382      1.84915     19.22817         0.063985     -0.013871     -0.009796
      2.54147      4.09790     21.93185         0.002031     -0.026354     -0.051365
      4.40916      1.37087     20.78335        -0.011611     -0.026558      0.007548
      4.19718      6.88128     20.74793         0.117140      0.177704     -0.010099
      1.22430      9.59875     20.81420        -0.020907     -0.031721      0.037863
      6.76692      1.43375      7.51135        -0.006591     -0.038157     -0.062317
      9.73981      4.15122      7.57762        -0.028486      0.051244     -0.030689
      9.74834      9.44424      7.63156        -0.013032     -0.019509      0.026554
      6.98252      7.06470      7.68101         0.006608      0.011733      0.041091
      6.98021      9.50003     10.05430         0.000770      0.015580     -0.008909
      9.75345      7.11335     10.10478        -0.007030     -0.016723     -0.002158
      9.73888      1.37570     10.15873        -0.050867     -0.069097      0.049890
      6.76314      4.07998     10.21002         0.019386      0.031065      0.083453
      9.53992      4.19259     12.82576         0.081781     -0.101598     -0.080186
      6.96224      6.90008     12.87853        -0.078932      0.089536     -0.067327
      6.98125      1.16570     12.93331         0.009166      0.016227     -0.002038
      9.75309      9.81276     12.98542        -0.012658     -0.001981      0.010952
      9.75309      1.21975     15.34013         0.003319     -0.007123      0.004689
      6.98125      9.86680     15.39224         0.012240     -0.009615     -0.003124
      6.96224      4.13243     15.44702        -0.083312     -0.047203      0.024225
      9.53993      6.83991     15.49979         0.087872      0.074035      0.083201
      6.76313      6.95252     18.11553         0.032550     -0.057692     -0.077524
      9.73888      9.65680     18.16682        -0.016163      0.040964     -0.065414
      9.59262      3.80630     18.25203        -0.034124      0.027501     -0.043628
      6.70950      1.60794     18.04867         0.019663     -0.032215     -0.007354
      6.85572      4.00437     20.57169        -0.002966     -0.000236     -0.006950
      9.15619      1.30134     20.64478        -0.058509     -0.031319     -0.005758
      9.73981      6.88128     20.74793        -0.084366      0.057550      0.040440
      6.76692      9.59875     20.81420         0.016371     -0.017374      0.052304
 -----------------------------------------------------------------------------------
    total drift:                                0.039287      0.034052      0.152049
```

So E = −849.0866 − (−833.4561) − (−15.0644) = −0.566 eV, against PET-MAD's −0.463. The largest force on the molecule's atoms is 0.08 eV/Å.

With CO₂:

```
       N       E                     dE             d eps       ncg     rms          rms(c)
DAV:   1    -0.867922363614E+03   -0.86792E+03   -0.35407E+01  8024   0.443E+01    0.264E+01
DAV:   2    -0.860363593653E+03    0.75588E+01   -0.25224E+01  8144   0.423E+01    0.216E+01
DAV:   3    -0.858492972114E+03    0.18706E+01   -0.13960E+01  8504   0.227E+01    0.101E+01
DAV:   4    -0.858216271322E+03    0.27670E+00   -0.47437E+00  8760   0.786E+00    0.661E+00
DAV:   5    -0.858221438947E+03   -0.51676E-02   -0.72116E-01  8688   0.440E+00    0.395E+00
DAV:   6    -0.858324568793E+03   -0.10313E+00   -0.29744E-01  8904   0.334E+00    0.402E+00
DAV:   7    -0.858409272327E+03   -0.84704E-01   -0.25297E-01  9120   0.204E+00    0.485E+00
DAV:   8    -0.858454138159E+03   -0.44866E-01   -0.29253E-02  8520   0.155E+00    0.434E+00
DAV:   9    -0.858521245699E+03   -0.67108E-01   -0.43195E-02  8640   0.911E-01    0.417E+00
DAV:  10    -0.858805336847E+03   -0.28409E+00   -0.30407E-01  8680   0.478E+00    0.235E+00
DAV:  11    -0.858901109941E+03   -0.95773E-01   -0.29311E-01  8664   0.297E+00    0.135E+00
DAV:  12    -0.858878899682E+03    0.22210E-01   -0.50215E-02  8864   0.188E+00    0.836E-01
DAV:  13    -0.858879117851E+03   -0.21817E-03   -0.58449E-02  8720   0.118E+00    0.591E-01
DAV:  14    -0.858874022060E+03    0.50958E-02   -0.14482E-02  9064   0.706E-01    0.445E-01
DAV:  15    -0.858868391319E+03    0.56307E-02   -0.15351E-02  8856   0.732E-01    0.335E-01
DAV:  16    -0.858869174078E+03   -0.78276E-03   -0.18385E-02  8736   0.557E-01    0.271E-01
DAV:  17    -0.858869773729E+03   -0.59965E-03   -0.40244E-03  9328   0.322E-01    0.278E-01
DAV:  18    -0.858871569682E+03   -0.17960E-02   -0.26910E-03  7480   0.310E-01    0.242E-01
DAV:  19    -0.858874285847E+03   -0.27162E-02   -0.63751E-03  7424   0.374E-01    0.231E-01
DAV:  20    -0.858876574389E+03   -0.22885E-02   -0.58644E-03  7976   0.309E-01    0.226E-01
DAV:  21    -0.858879233344E+03   -0.26590E-02   -0.65476E-03  5960   0.355E-01    0.214E-01
DAV:  22    -0.858882336511E+03   -0.31032E-02   -0.13237E-02  7928   0.424E-01    0.198E-01
DAV:  23    -0.858883347548E+03   -0.10110E-02   -0.27372E-03  6672   0.246E-01    0.197E-01
DAV:  24    -0.858882694582E+03    0.65297E-03   -0.76106E-04  4568   0.148E-01    0.193E-01
DAV:  25    -0.858881687390E+03    0.10072E-02   -0.34040E-03  4920   0.207E-01    0.194E-01
DAV:  26    -0.858881195502E+03    0.49189E-03   -0.18082E-03  6360   0.159E-01    0.190E-01
DAV:  27    -0.858880463774E+03    0.73173E-03   -0.26421E-03  5896   0.220E-01    0.184E-01
DAV:  28    -0.858877531548E+03    0.29322E-02   -0.33371E-02  7992   0.729E-01    0.191E-01
DAV:  29    -0.858879127899E+03   -0.15964E-02   -0.34805E-03  7664   0.167E-01    0.176E-01
DAV:  30    -0.858878632671E+03    0.49523E-03   -0.22053E-03  5376   0.234E-01    0.175E-01
DAV:  31    -0.858877583171E+03    0.10495E-02   -0.23099E-02  8008   0.629E-01    0.183E-01
DAV:  32    -0.858877725801E+03   -0.14263E-03   -0.72255E-03  8096   0.313E-01    0.209E-01
DAV:  33    -0.858878523763E+03   -0.79796E-03   -0.81599E-03  7224   0.434E-01    0.151E-01
DAV:  34    -0.858879084208E+03   -0.56045E-03   -0.46042E-03  6344   0.307E-01    0.139E-01
DAV:  35    -0.858879061221E+03    0.22987E-04   -0.25955E-03  7096   0.216E-01    0.177E-01
DAV:  36    -0.858879576321E+03   -0.51510E-03   -0.13523E-02  7544   0.498E-01    0.203E-01
DAV:  37    -0.858880416739E+03   -0.84042E-03   -0.28935E-03  7032   0.185E-01    0.219E-01
DAV:  38    -0.858880577227E+03   -0.16049E-03   -0.29063E-04  4992   0.855E-02    0.221E-01
DAV:  39    -0.858880998631E+03   -0.42140E-03   -0.56618E-04  4592   0.111E-01    0.219E-01
DAV:  40    -0.858882573393E+03   -0.15748E-02   -0.30377E-02  7648   0.734E-01    0.293E-01
DAV:  41    -0.858883434402E+03   -0.86101E-03   -0.31662E-03  7024   0.154E-01    0.273E-01
DAV:  42    -0.858883944502E+03   -0.51010E-03   -0.89668E-04  4832   0.167E-01    0.294E-01
DAV:  43    -0.858883124598E+03    0.81990E-03   -0.49740E-03  5944   0.403E-01    0.180E-01
DAV:  44    -0.858885192575E+03   -0.20680E-02   -0.44720E-03  5584   0.334E-01    0.171E-01
DAV:  45    -0.858885850687E+03   -0.65811E-03   -0.18324E-03  6456   0.157E-01    0.173E-01
DAV:  46    -0.858887890392E+03   -0.20397E-02   -0.17392E-02  7560   0.551E-01    0.263E-01
DAV:  47    -0.858885969222E+03    0.19212E-02   -0.75608E-03  7152   0.423E-01    0.195E-01
DAV:  48    -0.858886956551E+03   -0.98733E-03   -0.17473E-03  5120   0.215E-01    0.263E-01
DAV:  49    -0.858887602970E+03   -0.64642E-03   -0.11101E-02  7736   0.449E-01    0.391E-01
DAV:  50    -0.858887671836E+03   -0.68865E-04   -0.10318E-03  6208   0.105E-01    0.391E-01
DAV:  51    -0.858887824788E+03   -0.15295E-03   -0.21251E-04  3968   0.111E-01    0.351E-01
DAV:  52    -0.858888165202E+03   -0.34041E-03   -0.26131E-04  3848   0.765E-02    0.334E-01
DAV:  53    -0.858888117240E+03    0.47962E-04   -0.14743E-04  4032   0.798E-02
   1 F= -.85888812E+03 E0= -.85888812E+03  d E =-.103558E-11  mag=     6.0000

  FREE ENERGIE OF THE ION-ELECTRON SYSTEM (eV)
  ---------------------------------------------------
  free  energy   TOTEN  =      -858.88811724 eV

  energy  without entropy=     -858.88811724  energy(sigma->0) =     -858.88811724

 dipolmoment           0.000000      0.000000     -0.012985 electrons x Angstroem

 POSITION                                       TOTAL-FORCE (eV/Angst)
 -----------------------------------------------------------------------------------
      0.05164      8.27934      8.86959        -0.000606      0.000744     -0.027006
      2.82379      8.27992      8.87284         0.003258     -0.001507     -0.026502
      2.82361     11.03856     14.16278         0.004536      0.001399     -0.006160
      0.05304     11.03856     14.16278        -0.004690      0.000026     -0.004407
     11.06433      2.75814     19.46388        -0.021724      0.024065      0.003168
      2.75041      2.76937     19.45433         0.002392      0.014353     -0.001117
      5.59427      8.27934      8.86959        -0.001017      0.000839     -0.026823
      8.36641      8.27992      8.87284        -0.005466     -0.001216     -0.026494
      8.36623     11.03856     14.16278        -0.000200     -0.003835     -0.000874
      5.59567     11.03856     14.16278         0.000812     -0.006691      0.000248
      5.53006      2.75708     19.47040        -0.016404      0.033802     -0.002942
      8.29490      2.75620     19.47148         0.011935      0.032914      0.005507
      3.38145      3.52613     23.55514         0.012314      0.000010     -0.041893
      2.91007      2.62437     24.10911        -0.090552     -0.157024      0.078519
      3.85390      4.43142     23.00351         0.096741      0.136694     -0.051278
      5.47707      2.75657      8.86192         0.019426      0.009187     -0.068354
      2.70539      5.51625     14.16278        -0.000196      0.003716     -0.001464
      5.47707      8.27594     19.46363        -0.039431     -0.047484      0.114545
     11.01969      2.75657      8.86192         0.017805      0.009735     -0.068297
      8.24802      5.51625     14.16278        -0.004560     -0.000133     -0.008688
     11.01969      8.27594     19.46363         0.020467     -0.005119      0.067326
      1.22429      1.43375      7.51135        -0.002845     -0.041078     -0.072430
      4.19718      4.15122      7.57762        -0.002665      0.024105     -0.096217
      4.20572      9.44424      7.63156        -0.017961     -0.027306      0.035524
      1.43990      7.06470      7.68101         0.009760      0.017763      0.041984
      1.43759      9.50003     10.05430         0.003742      0.016635     -0.006701
      4.21082      7.11335     10.10478        -0.012009     -0.010107     -0.007520
      4.19626      1.37570     10.15873        -0.016865     -0.034924      0.113424
      1.22051      4.07998     10.21002         0.025928      0.035349      0.095231
      3.99730      4.19259     12.82576         0.085461     -0.102562     -0.081988
      1.41961      6.90008     12.87853        -0.077520      0.093925     -0.067677
      1.43863      1.16570     12.93331         0.006208      0.006976      0.000803
      4.21047      9.81276     12.98542        -0.011830      0.007357      0.014836
      4.21047      1.21975     15.34013        -0.005253      0.004205      0.005971
      1.43863      9.86680     15.39224         0.006020     -0.000863      0.011897
      1.41961      4.13243     15.44702        -0.086448     -0.099396      0.070240
      3.99730      6.83991     15.49979         0.085070      0.080884      0.066827
      1.22050      6.95252     18.11553         0.021336      0.012048     -0.105885
      4.19626      9.65680     18.16682        -0.067737      0.092816     -0.052628
      4.14802      3.94007     18.24158         0.006779     -0.021014     -0.001918
      1.36820      1.55025     18.27111        -0.007160     -0.014432      0.001271
      1.36359      3.98141     20.64826         0.026648     -0.021640     -0.029726
      4.12462      1.58092     20.68221         0.011581     -0.020519      0.020621
      4.19718      6.88128     20.74793         0.008386      0.011539     -0.011411
      1.22430      9.59875     20.81420        -0.010081      0.000504      0.091714
      6.76692      1.43375      7.51135        -0.004159     -0.012670     -0.086089
      9.73981      4.15122      7.57762        -0.003133      0.050815     -0.080932
      9.74834      9.44424      7.63156        -0.015316     -0.025736      0.033173
      6.98252      7.06470      7.68101         0.011425      0.018906      0.044248
      6.98021      9.50003     10.05430         0.005321      0.015615     -0.009854
      9.75345      7.11335     10.10478        -0.007940     -0.011230     -0.006138
      9.73888      1.37570     10.15873        -0.021912     -0.064433      0.098998
      6.76314      4.07998     10.21002         0.018535      0.003949      0.105363
      9.53992      4.19259     12.82576         0.089629     -0.100382     -0.077192
      6.96224      6.90008     12.87853        -0.080055      0.092759     -0.066726
      6.98125      1.16570     12.93331         0.003424      0.011017     -0.004284
      9.75309      9.81276     12.98542        -0.007032      0.006954      0.014172
      9.75309      1.21975     15.34013        -0.002025      0.001896      0.004409
      6.98125      9.86680     15.39224         0.007501      0.008041      0.002964
      6.96224      4.13243     15.44702        -0.090718     -0.102561      0.073004
      9.53993      6.83991     15.49979         0.091871      0.086823      0.077213
      6.76313      6.95252     18.11553         0.062673     -0.059914     -0.044113
      9.73888      9.65680     18.16682        -0.029655      0.037928     -0.111921
      9.67801      3.93840     18.24260         0.005817     -0.030911     -0.003931
      6.91251      1.53365     18.28630        -0.005017      0.008940     -0.006353
      6.91095      3.96844     20.66490        -0.021599     -0.037561     -0.029532
      9.68277      1.60030     20.70927         0.001429     -0.016064     -0.018146
      9.73981      6.88128     20.74793        -0.019784      0.001795      0.121676
      6.76692      9.59875     20.81420         0.027332      0.061286      0.026735
 -----------------------------------------------------------------------------------
    total drift:                                0.009855     -0.006860      0.084956
```

For CO₂ alone:

```
  FREE ENERGIE OF THE ION-ELECTRON SYSTEM (eV)
  ---------------------------------------------------
  free  energy   TOTEN  =       -25.19075556 eV

  energy  without entropy=      -25.19075556  energy(sigma->0) =      -25.19075556
```

So E = −858.8881 − (−833.4561) − (−25.1908) = −0.241 eV, against PET-MAD's −0.371. The largest force on the molecule's atoms is 0.20 eV/Å.

With NH₃:

```
       N       E                     dE             d eps       ncg     rms          rms(c)
DAV:   1    -0.855591650038E+03   -0.85559E+03   -0.10964E+01  7880   0.245E+01    0.826E+00
DAV:   2    -0.853873801310E+03    0.17178E+01   -0.23191E+00  8408   0.171E+01    0.163E+00
DAV:   3    -0.853963026908E+03   -0.89226E-01   -0.46957E-01  8448   0.256E+00    0.137E+00
DAV:   4    -0.853952432045E+03    0.10595E-01   -0.51848E-02  8680   0.110E+00    0.958E-01
DAV:   5    -0.853943760096E+03    0.86719E-02   -0.62024E-02  8344   0.113E+00    0.438E-01
DAV:   6    -0.853947555958E+03   -0.37959E-02   -0.36595E-02  8696   0.674E-01    0.305E-01
DAV:   7    -0.853947478471E+03    0.77486E-04   -0.29404E-03  8904   0.329E-01    0.223E-01
DAV:   8    -0.853947139835E+03    0.33864E-03   -0.19194E-03  7264   0.337E-01    0.164E-01
DAV:   9    -0.853947817429E+03   -0.67759E-03   -0.55287E-03  8240   0.394E-01    0.129E-01
DAV:  10    -0.853948443816E+03   -0.62639E-03   -0.35929E-03  8600   0.236E-01    0.118E-01
DAV:  11    -0.853949024727E+03   -0.58091E-03   -0.63578E-04  5696   0.173E-01    0.941E-02
DAV:  12    -0.853950233059E+03   -0.12083E-02   -0.34605E-03  6728   0.414E-01    0.654E-02
DAV:  13    -0.853950939316E+03   -0.70626E-03   -0.34213E-03  7992   0.171E-01    0.517E-02
DAV:  14    -0.853951090433E+03   -0.15112E-03   -0.17662E-04  4264   0.111E-01    0.392E-02
DAV:  15    -0.853951275283E+03   -0.18485E-03   -0.50225E-04  4576   0.133E-01    0.247E-02
DAV:  16    -0.853951333217E+03   -0.57934E-04   -0.54228E-04  5216   0.111E-01
   1 F= -.85395133E+03 E0= -.85395133E+03  d E =-.321329E-40  mag=     6.0000

  FREE ENERGIE OF THE ION-ELECTRON SYSTEM (eV)
  ---------------------------------------------------
  free  energy   TOTEN  =      -853.95133322 eV

  energy  without entropy=     -853.95133322  energy(sigma->0) =     -853.95133322

 dipolmoment           0.000000      0.000000     -0.215615 electrons x Angstroem

 POSITION                                       TOTAL-FORCE (eV/Angst)
 -----------------------------------------------------------------------------------
      1.02040      6.53481     22.50167        -0.062679     -0.017847     -0.001982
      1.81673      5.35171     23.29305        -0.037498     -0.014882      0.014974
      1.81015      6.87090     23.88675        -0.004650      0.036881      0.042692
      0.05164      8.27934      8.86959         0.001522      0.001553     -0.030929
      2.82379      8.27992      8.87284        -0.003095     -0.000640     -0.030371
      2.82361     11.03856     14.16278         0.004553      0.001807     -0.007388
      0.05304     11.03856     14.16278         0.000032     -0.004577     -0.009982
     11.07772      2.71709     19.41146         0.010208      0.031087      0.034039
      2.77373      2.72997     19.42298        -0.002615      0.014368      0.017879
      5.59427      8.27934      8.86959         0.001637      0.001562     -0.030856
      8.36641      8.27992      8.87284        -0.003371     -0.000605     -0.030348
      8.36623     11.03856     14.16278        -0.007568     -0.004186     -0.009455
      5.59567     11.03856     14.16278        -0.001404     -0.001823     -0.003439
      5.53974      2.72838     19.45570        -0.009258      0.034536      0.010015
      8.30747      2.73573     19.44435        -0.011398      0.011385      0.002346
      1.85765      6.32946     23.03324         0.093698      0.016431     -0.035045
      5.47707      2.75657      8.86192         0.018608      0.012532     -0.072709
      2.70539      5.51625     14.16278         0.007486      0.008613     -0.013625
      5.47707      8.27594     19.46363        -0.118153     -0.144351      0.179457
     11.01969      2.75657      8.86192         0.018482      0.011955     -0.072704
      8.24802      5.51625     14.16278        -0.009039     -0.000241     -0.008194
     11.01969      8.27594     19.46363         0.095044      0.042110     -0.068470
      1.22429      1.43375      7.51135         0.021274     -0.048999     -0.023596
      4.19718      4.15122      7.57762        -0.026470      0.053986     -0.030062
      4.20572      9.44424      7.63156        -0.013296     -0.032240      0.037570
      1.43990      7.06470      7.68101         0.006923      0.025389      0.046265
      1.43759      9.50003     10.05430         0.001102      0.008276     -0.009584
      4.21082      7.11335     10.10478        -0.006689     -0.008935     -0.007035
      4.19626      1.37570     10.15873        -0.049229     -0.072192      0.052865
      1.22051      4.07998     10.21002         0.051871      0.048834      0.050194
      3.99730      4.19259     12.82576         0.080718     -0.097844     -0.075360
      1.41961      6.90008     12.87853        -0.078299      0.091289     -0.066120
      1.43863      1.16570     12.93331         0.008392      0.003174      0.009034
      4.21047      9.81276     12.98542        -0.009335      0.007649      0.017777
      4.21047      1.21975     15.34013        -0.001037     -0.005775     -0.008730
      1.43863      9.86680     15.39224         0.007812     -0.002496     -0.004635
      1.41961      4.13243     15.44702        -0.091751     -0.103119      0.077118
      3.99730      6.83991     15.49979         0.081642      0.080246      0.074754
      1.22050      6.95252     18.11553         0.022555     -0.019468     -0.005647
      4.19626      9.65680     18.16682        -0.096474      0.116907     -0.093932
      4.16844      3.89628     18.20686        -0.007619     -0.000398      0.009616
      1.39287      1.50280     18.24348        -0.027774     -0.026354     -0.002039
      1.37215      3.95000     20.58810         0.004591      0.006988     -0.031853
      4.13818      1.59078     20.70334         0.008704     -0.002134     -0.045857
      4.19718      6.88128     20.74793         0.044530      0.048486     -0.036081
      1.22430      9.59875     20.81420         0.009266      0.031421      0.035945
      6.76692      1.43375      7.51135         0.021538     -0.049095     -0.023528
      9.73981      4.15122      7.57762        -0.026153      0.053882     -0.030141
      9.74834      9.44424      7.63156        -0.013210     -0.032242      0.037579
      6.98252      7.06470      7.68101         0.006989      0.025591      0.046258
      6.98021      9.50003     10.05430         0.001108      0.008198     -0.009738
      9.75345      7.11335     10.10478        -0.006574     -0.008931     -0.007163
      9.73888      1.37570     10.15873        -0.049028     -0.072152      0.052829
      6.76314      4.07998     10.21002         0.051877      0.048802      0.049877
      9.53992      4.19259     12.82576         0.082608     -0.099073     -0.077051
      6.96224      6.90008     12.87853        -0.077749      0.090726     -0.065883
      6.98125      1.16570     12.93331         0.010822      0.004321      0.007052
      9.75309      9.81276     12.98542        -0.007235      0.009198      0.018246
      9.75309      1.21975     15.34013        -0.001554     -0.005285     -0.002947
      6.98125      9.86680     15.39224         0.011844      0.003398     -0.001572
      6.96224      4.13243     15.44702        -0.089182     -0.102656      0.068825
      9.53993      6.83991     15.49979         0.089375      0.084789      0.073053
      6.76313      6.95252     18.11553         0.094286     -0.085710     -0.089530
      9.73888      9.65680     18.16682        -0.044623      0.060123     -0.020674
      9.68933      3.89199     18.19503         0.021501     -0.000446     -0.002257
      6.92169      1.50058     18.28192         0.000802     -0.014600     -0.026864
      6.92729      3.96001     20.62582         0.015168     -0.022675     -0.007390
      9.69839      1.58176     20.68257        -0.000260     -0.011060     -0.010412
      9.73981      6.88128     20.74793        -0.086204     -0.111980      0.097331
      6.76692      9.59875     20.81420         0.071906      0.088519      0.077586
 -----------------------------------------------------------------------------------
    total drift:                                0.006836     -0.004726      0.239472
```

For NH₃ alone:

```
  FREE ENERGIE OF THE ION-ELECTRON SYSTEM (eV)
  ---------------------------------------------------
  free  energy   TOTEN  =       -20.19720939 eV

  energy  without entropy=      -20.19720939  energy(sigma->0) =      -20.19720939
```

So E = −853.9513 − (−833.4561) − (−20.1972) = −0.298 eV, against PET-MAD's −0.216. The largest force on the molecule's atoms is 0.10 eV/Å.

### Result

| Molecule | PET-MAD (eV) | DFT at that geometry, where checked (eV) | Closest contacts (Å) |
| --- | --- | --- | --- |
| H₂O, split | −0.91 | −0.80 | H–Br 1.44, O–Be 1.57 |
| H₂O | −0.46 | −0.57 | O–Be 1.60, H–Br 2.00 |
| CO₂ | −0.37 | −0.24 | O–Br 3.35, C–Br 3.55 |
| NH₃ | −0.22 | −0.30 | H–Br 2.97, N–Br 3.32 |
| CO | −0.18 |  | C–Br 3.52, O–Br 3.62 |

DFT differs from PET-MAD by +0.11, −0.10, +0.13 and −0.08 eV. The largest in size, 0.13 eV, is taken as PET-MAD's error bar for the molecules that were checked.

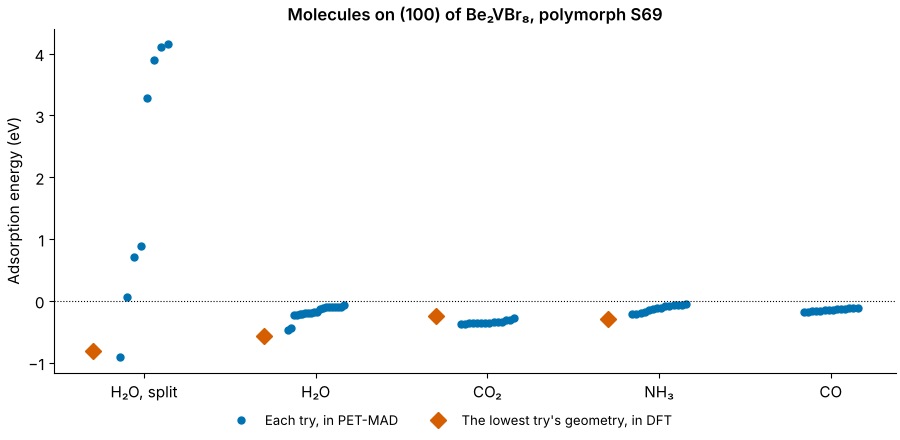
The adsorption energy at the end of each try that counts. Below zero the molecule is bound.

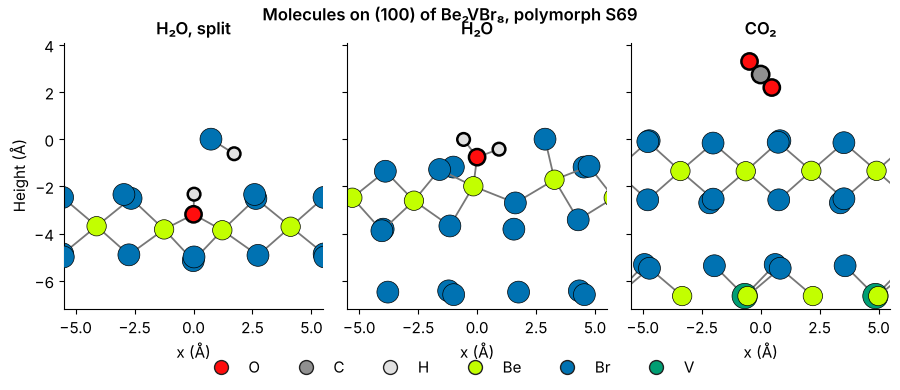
The geometries of the most strongly bound molecules in PET-MAD, seen along y, with a slice of the slab 7.2 Å deep. The molecule's atoms have heavy outlines and are drawn in front, and heights are from the face's outermost atom, which can lie outside the slice.

### Limits

These are static energies at 0 K for one molecule in each cell, with no zero-point energy or entropy. No barrier to splitting was calculated, and a search from random starts can miss the lowest site. Molecules with a spin, such as O₂, were left out, as PET-MAD has none. CO₂ was only started straight, and its lowest try stayed nearly so. Bent and bonded to the face, it might bind far more strongly. Under H₂O, split, an atom of the face moves 2.6 Å. Under H₂O an atom of the face moves 1.7 Å.
